# Simulated properties of K3RbV8Ag3AuO24, polymorph F1 (part 2 of 3)

The nominal charges in K3RbV8Ag3AuO24 are K +1, Rb +1, V +5, Ag +1, Au +1 and O -2. A structure search gave the polymorphs and their orderings their names. “The learned potential” is the interatomic potential of that search. PET-MAD and PET-OMat are open learned potentials, and are named wherever they're used. Our DFT code, like VASP, is a plane-wave DFT code. These logs supplement a report on the compound, whose other calculations supply the inputs that aren't derived here.

## NMR shieldings of K3RbV8Ag3AuO24, polymorph F1

A magnetic field drives currents in the electrons, whose own field at a nucleus is −σB. The shielding tensor σ has principal values σ₁₁ ≤ σ₂₂ ≤ σ₃₃. Their mean is the isotropic shielding, which places a line under fast spinning. The span σ₃₃ − σ₁₁ and the skew, 3(mean − σ₂₂)/span, give the shape of a powder's line at rest. A spectrum shows shifts and not shieldings, δ = σ(reference) − σ, so each reference here is calculated too.

VASP finds the currents by linear response with gauge-including projectors (GIPAW), at a cutoff of 600 eV and with scalar relativity. It has that response neither for hybrids nor with the kinetic-energy density, so the functional is r²SCAN-L, the form of r²SCAN that takes the density's Laplacian in its place, on the structures as r²SCAN+rVV10 relaxed them. Its gaps are too narrow, which tends to stretch the differences between sites. The k-meshes are moved off Γ, which makes them converge faster, and each crystal is run on two. Their difference is the error bar, which leaves out the functional's error, vibrations and spin–orbit coupling. That last omission matters at and beside Au.

VASP lists each atom's tensor without and with the field of the sample's own magnetisation. The first is used here, and that field is added for a sphere from the valence electrons' susceptibility, since spherical cores add nothing to another nucleus's isotropic shielding. VASP has two approximations to that susceptibility, and this is the one called vGv, whereas its own second column takes pGv. The tensors are then averaged over the crystal's symmetry, of which VASP may use only a part.

Ordering of polymorph F1: F1-1, C2, 40 atoms, standing for orderings with 91% of the polymorph's weight at 300 K. Taken as metals: Au. Rb has a softer PAW file than is usual for shieldings, and ± leaves out any error from that.

For reference, KV2AgO6, RbV3O8, RbVO3, KVO3, AgAuO2 and Au are relaxed in the same way and put through the same calculation. They made up the lowest mixture of competing phases at 0 K in the learned potential of the structure search. DFT may favour another mixture, so a sample that split could hold other phases, with other spectra.

### K3RbV8Ag3AuO24, polymorph F1, ordering F1-1

Within 0.02 Å its space group is C2, and its cell of 40 atoms has these vectors in Å, which fix x, y and z: a₁ = (5.3456, -4.9254, 0.0000); a₂ = (5.3456, 4.9254, 0.0000); a₃ = (-2.2736, 0.0000, 11.2773). Each atom's number in VASP's tables for this cell (a supercell has its own), its site and its fractional coordinates are:

```
  1 O1    0.65628 0.63390 0.63212
  2 O2    0.35423 0.34036 0.11600
  3 O2    0.65964 0.64577 0.88400
  4 O3    0.35596 0.31614 0.86232
  5 O4    0.76107 0.95686 0.78085
  6 O5    0.20138 0.04635 0.95681
  7 O5    0.95365 0.79862 0.04319
  8 O6    0.04279 0.19791 0.70160
  9 O7    0.08548 0.56757 0.76489
 10 O8    0.95327 0.42391 0.99825
 11 O8    0.57609 0.04673 0.00175
 12 O9    0.39836 0.86833 0.74367
 13 O3    0.68386 0.64404 0.13768
 14 O10   0.32910 0.35764 0.61466
 15 O9    0.13167 0.60164 0.25633
 16 O11   0.89698 0.41436 0.48760
 17 O6    0.80209 0.95721 0.29840
 18 O12   0.21785 0.04345 0.45113
 19 O10   0.64236 0.67090 0.38534
 20 O1    0.36610 0.34373 0.36788
 21 O4    0.04314 0.23893 0.21915
 22 O12   0.95655 0.78215 0.54887
 23 O11   0.58564 0.10302 0.51240
 24 O7    0.43243 0.91452 0.23511
 25 K1    0.69562 0.30475 0.73285
 26 K1    0.69526 0.30438 0.26715
 27 K2    0.30164 0.69836 0.50000
 28 V1    0.61767 0.78913 0.76470
 29 V2    0.37200 0.18245 0.98290
 30 V2    0.81755 0.62800 0.01710
 31 V3    0.19337 0.36226 0.73415
 32 V3    0.63774 0.80663 0.26585
 33 V4    0.37490 0.20160 0.48413
 34 V4    0.79840 0.62510 0.51587
 35 V1    0.21087 0.38233 0.23530
 36 Rb1   0.31418 0.68582 0.00000
 37 Ag1   0.07579 0.89503 0.76088
 38 Ag1   0.10497 0.92421 0.23912
 39 Ag2   0.91060 0.08940 0.50000
 40 Au1   0.77804 0.22196 0.00000
```

| Site | Atoms in the cell | Neighbours (within 1.2 times either atom's nearest, as they are or scaled by covalent radii, with no atom but hydrogen between; a cation among anions lists only those) |
| --- | --- | --- |
| O1 | 2 | 2 V at 1.80–1.80 Å; 2 K at 2.78–2.84 Å |
| O2 | 2 | 2 V at 1.79–1.82 Å; 1 K at 2.83 Å; 1 Rb at 2.99 Å |
| O3 | 2 | 2 V at 1.79–1.80 Å; 1 Rb at 2.93 Å; 1 K at 3.05 Å |
| O4 | 2 | 1 V at 1.64 Å; 1 Ag at 2.33 Å; 1 K at 2.66 Å |
| O5 | 2 | 1 V at 1.62 Å; 1 Ag at 2.44 Å; 1 Rb at 2.77 Å |
| O6 | 2 | 1 V at 1.65 Å; 2 Ag at 2.38–2.42 Å; 1 K at 2.64 Å |
| O7 | 2 | 1 V at 1.64 Å; 1 Ag at 2.38 Å; 1 Rb at 3.01 Å |
| O8 | 2 | 1 V at 1.72 Å; 1 Au at 2.02 Å |
| O9 | 2 | 1 V at 1.65 Å; 1 Ag at 2.37 Å; 1 K at 2.91 Å |
| O10 | 2 | 2 V at 1.80 Å; 2 K at 2.83–2.95 Å |
| O11 | 2 | 1 V at 1.65 Å; 1 Ag at 2.38 Å; 1 K at 2.78 Å |
| O12 | 2 | 1 V at 1.65 Å; 2 Ag at 2.37–2.51 Å; 1 K at 2.65 Å |
| K1 | 2 | 7 O at 2.64–3.05 Å |
| K2 | 1 | 8 O at 2.65–2.95 Å |
| V1 | 2 | 4 O at 1.64–1.82 Å |
| V2 | 2 | 4 O at 1.62–1.79 Å |
| V3 | 2 | 4 O at 1.64–1.80 Å |
| V4 | 2 | 4 O at 1.65–1.80 Å |
| Rb1 | 1 | 8 O at 2.77–3.01 Å |
| Ag1 | 2 | 6 O at 2.33–2.51 Å |
| Ag2 | 1 | 6 O at 2.37–2.42 Å |
| Au1 | 1 | 2 O at 2.02 Å |

The main mesh makes the crystal repeat after at least 21.4 Å, with 24 k-points. On it r²SCAN-L's least direct gap is 1.91 eV. VASP's susceptibility, in 10⁻⁶ cm³ per mole of cells, and its tensors, in ppm, are:

```
Approximate magnetic susceptibility, vGv (10^-6 cm^3/mole)
     1       -174.559474         -0.000000          1.288967
     2         -0.000000       -146.105676         -0.000000
     3          1.421375         -0.000000       -184.957226

CSA tensor (J. Mason, Solid State Nucl. Magn. Reson. 2, 285 (1993))
  for chemical shielding  (including the isotropic core contribution)
  BDIR labels direction of applied magnetic field (i.e. B0)
  For BDIR==1, B0 along x-axis, etc.
  Induced field listed along cartesian directions for each BDIR
 ------------------------------------------------------------------------------------------
                 EXCLUDING G=0 CONTRIBUTION              INCLUDING G=0 CONTRIBUTION
 ------------------------------------------------------------------------------------------
  ion  BDIR            X           Y           Z                X           Y           Z
          (   iso_shield        span        skew ) (   iso_shield        span        skew )
 ------------------------------------------------------------------------------------------
    1     1    -426.7651    -32.4604    -87.3041        -421.4168    -32.4604    -87.3171
          2      -6.2424   -299.3473     35.1626          -6.2424   -294.7081     35.1626
          3     -90.6559     83.2949   -103.5669         -90.6684     83.2949    -98.1788
          (    -276.5598    385.5165      0.3044 ) (    -271.4346    385.5153      0.3078 )
    2     1    -480.7944      7.5714    -40.5701        -475.4461      7.5714    -40.5831
          2      -0.9658   -285.0484     47.6766          -0.9658   -280.4092     47.6766
          3     -41.1040     76.5143   -119.6686         -41.1165     76.5143   -114.2805
          (    -295.1705    390.6449      0.0706 ) (    -290.0453    390.6204      0.0738 )
    3     1    -480.7944     -7.5714    -40.5701        -475.4461     -7.5714    -40.5831
          2       0.9658   -285.0484    -47.6766           0.9658   -280.4092    -47.6766
          3     -41.1040    -76.5143   -119.6686         -41.1165    -76.5143   -114.2805
          (    -295.1705    390.6449      0.0706 ) (    -290.0453    390.6204      0.0738 )
    4     1    -437.6260     51.1128   -107.3484        -432.2777     51.1128   -107.3614
          2      37.6466   -321.6818    -91.4903          37.6466   -317.0427    -91.4903
          3     -94.1878    -82.5140   -164.8340         -94.2003    -82.5140   -159.4458
          (    -308.0473    381.4803      0.4116 ) (    -302.9221    381.4253      0.4145 )
    5     1      38.5833    117.3219     69.6168          43.9316    117.3219     69.6038
          2       6.9970  -1160.5018     70.8750           6.9970  -1155.8626     70.8750
          3      75.5389     81.9747   -564.0395          75.5264     81.9747   -558.6513
          (    -561.9860   1223.7978      0.0071 ) (    -556.8608   1224.4901      0.0064 )
    6     1      27.5013   -146.1950    145.7983          32.8496   -146.1950    145.7853
          2    -136.0386  -1104.2507      4.9726        -136.0386  -1099.6115      4.9726
          3     146.7225    -17.1626   -859.7299         146.7100    -17.1626   -854.3418
          (    -645.4931   1189.9380      0.5966 ) (    -640.3679   1190.6207      0.5956 )
    7     1      27.5013    146.1950    145.7983          32.8496    146.1950    145.7853
          2     136.0386  -1104.2507     -4.9726         136.0386  -1099.6115     -4.9726
          3     146.7225     17.1626   -859.7299         146.7100     17.1626   -854.3418
          (    -645.4931   1189.9380      0.5966 ) (    -640.3679   1190.6207      0.5956 )
    8     1      54.5234     28.8052    125.4093          59.8717     28.8052    125.3963
          2     101.4912  -1034.0339    -48.3400         101.4912  -1029.3947    -48.3400
          3     142.5080    -56.9161   -514.9671         142.4955    -56.9161   -509.5789
          (    -498.1592   1131.9305      0.1012 ) (    -493.0340   1132.6204      0.1005 )
    9     1    -974.3619    297.0172     -0.7679        -969.0136    297.0172     -0.7809
          2     267.5273   -115.2327    133.7234         267.5273   -110.5935    133.7234
          3      -0.0696    150.1654   -598.3335          -0.0821    150.1654   -592.9454
          (    -562.6427   1062.7242      0.1774 ) (    -557.5175   1062.1671      0.1768 )
   10     1    -941.6647     87.8749    -39.5073        -936.3164     87.8749    -39.5203
          2     169.5204     94.6765     39.2114         169.5204     99.3157     39.2114
          3     -61.3615     32.1731   -198.0230         -61.3740     32.1731   -192.6349
          (    -348.3371   1074.4920     -0.4227 ) (    -343.2119   1073.8113     -0.4237 )
   11     1    -941.6647    -87.8749    -39.5073        -936.3164    -87.8749    -39.5203
          2    -169.5204     94.6765    -39.2114        -169.5204     99.3157    -39.2114
          3     -61.3615    -32.1731   -198.0230         -61.3740    -32.1731   -192.6349
          (    -348.3371   1074.4920     -0.4227 ) (    -343.2119   1073.8113     -0.4237 )
   12     1    -874.3977   -429.9376     35.9852        -869.0494   -429.9376     35.9722
          2    -381.2742   -235.7943    -78.9729        -381.2742   -231.1551    -78.9729
          3      30.9133   -100.9520   -579.6292          30.9008   -100.9520   -574.2411
          (    -563.2737   1048.9748      0.0931 ) (    -558.1485   1048.5526      0.0925 )
   13     1    -437.6260    -51.1128   -107.3484        -432.2777    -51.1128   -107.3614
          2     -37.6466   -321.6818     91.4903         -37.6466   -317.0427     91.4903
          3     -94.1878     82.5140   -164.8340         -94.2003     82.5140   -159.4458
          (    -308.0473    381.4803      0.4116 ) (    -302.9221    381.4253      0.4145 )
   14     1    -399.4249    -45.0384    -93.3236        -394.0766    -45.0384    -93.3366
          2     -26.2569   -336.7005     62.2777         -26.2569   -332.0613     62.2777
          3     -91.6487    106.4929   -109.2098         -91.6612    106.4929   -103.8216
          (    -281.7784    375.0340      0.6597 ) (    -276.6532    375.0282      0.6629 )
   15     1    -874.3977    429.9376     35.9852        -869.0494    429.9376     35.9722
          2     381.2742   -235.7943     78.9729         381.2742   -231.1551     78.9729
          3      30.9133    100.9520   -579.6292          30.9008    100.9520   -574.2411
          (    -563.2737   1048.9748      0.0931 ) (    -558.1485   1048.5526      0.0925 )
   16     1    -917.3817    334.5608      0.2388        -912.0334    334.5608      0.2258
          2     298.9147   -149.7437    121.4920         298.9147   -145.1045    121.4920
          3      -1.9903    144.1920   -579.9813          -2.0028    144.1920   -574.5931
          (    -549.0355   1027.3419      0.1563 ) (    -543.9103   1026.8268      0.1556 )
   17     1      54.5234    -28.8052    125.4093          59.8717    -28.8052    125.3963
          2    -101.4912  -1034.0339     48.3400        -101.4912  -1029.3947     48.3400
          3     142.5080     56.9161   -514.9671         142.4955     56.9161   -509.5789
          (    -498.1592   1131.9305      0.1012 ) (    -493.0340   1132.6204      0.1005 )
   18     1      44.8876     13.2149    129.5521          50.2359     13.2149    129.5390
          2     -56.7090  -1040.1075     43.9557         -56.7090  -1035.4683     43.9557
          3     140.3970     57.2941   -517.5966         140.3846     57.2941   -512.2085
          (    -504.2722   1121.7839      0.1020 ) (    -499.1470   1122.4805      0.1012 )
   19     1    -399.4249     45.0384    -93.3236        -394.0766     45.0384    -93.3366
          2      26.2569   -336.7005    -62.2777          26.2569   -332.0613    -62.2777
          3     -91.6487   -106.4929   -109.2098         -91.6612   -106.4929   -103.8216
          (    -281.7784    375.0340      0.6597 ) (    -276.6532    375.0282      0.6629 )
   20     1    -426.7651     32.4604    -87.3041        -421.4168     32.4604    -87.3171
          2       6.2424   -299.3473    -35.1626           6.2424   -294.7081    -35.1626
          3     -90.6559    -83.2949   -103.5669         -90.6684    -83.2949    -98.1788
          (    -276.5598    385.5165      0.3044 ) (    -271.4346    385.5153      0.3078 )
   21     1      38.5833   -117.3219     69.6168          43.9316   -117.3219     69.6038
          2      -6.9970  -1160.5018    -70.8750          -6.9970  -1155.8626    -70.8750
          3      75.5389    -81.9747   -564.0395          75.5264    -81.9747   -558.6513
          (    -561.9860   1223.7978      0.0071 ) (    -556.8608   1224.4901      0.0064 )
   22     1      44.8876    -13.2149    129.5521          50.2359    -13.2149    129.5390
          2      56.7090  -1040.1075    -43.9557          56.7090  -1035.4683    -43.9557
          3     140.3970    -57.2941   -517.5966         140.3846    -57.2941   -512.2085
          (    -504.2722   1121.7839      0.1020 ) (    -499.1470   1122.4805      0.1012 )
   23     1    -917.3817   -334.5608      0.2388        -912.0334   -334.5608      0.2258
          2    -298.9147   -149.7437   -121.4920        -298.9147   -145.1045   -121.4920
          3      -1.9903   -144.1920   -579.9813          -2.0028   -144.1920   -574.5931
          (    -549.0355   1027.3419      0.1563 ) (    -543.9103   1026.8268      0.1556 )
   24     1    -974.3619   -297.0172     -0.7679        -969.0136   -297.0172     -0.7809
          2    -267.5273   -115.2327   -133.7234        -267.5273   -110.5935   -133.7234
          3      -0.0696   -150.1654   -598.3335          -0.0821   -150.1654   -592.9454
          (    -562.6427   1062.7242      0.1774 ) (    -557.5175   1062.1671      0.1768 )
   25     1    1234.5633      6.5939    -14.1283        1239.9115      6.5939    -14.1413
          2       7.0478   1213.2591    -11.5860           7.0478   1217.8982    -11.5860
          3      -7.6294     -9.9221   1228.8320          -7.6419     -9.9221   1234.2202
          (    1225.5514     39.5434      0.2924 ) (    1230.6766     40.0613      0.2753 )
   26     1    1234.5633     -6.5939    -14.1283        1239.9115     -6.5939    -14.1413
          2      -7.0478   1213.2591     11.5860          -7.0478   1217.8982     11.5860
          3      -7.6294      9.9221   1228.8320          -7.6419      9.9221   1234.2202
          (    1225.5514     39.5434      0.2924 ) (    1230.6766     40.0613      0.2753 )
   27     1    1267.2369      0.0000     -4.5729        1272.5851      0.0000     -4.5859
          2       0.0000   1242.7051      0.0000           0.0000   1247.3442      0.0000
          3      -8.2423      0.0000   1232.1830          -8.2547      0.0000   1237.5711
          (    1247.3750     37.3230      0.3754 ) (    1252.5002     37.2943      0.4147 )
   28     1   -1255.2982   -119.0935     26.3455       -1249.9499   -119.0935     26.3325
          2     -66.8930  -1523.4789    -18.1572         -66.8930  -1518.8398    -18.1572
          3      -7.2630    -11.8538  -1441.5477          -7.2755    -11.8538  -1436.1595
          (   -1406.7749    328.3959      0.3147 ) (   -1401.6497    328.9722      0.3118 )
   29     1   -1452.6187   -132.1644      1.3650       -1447.2705   -132.1644      1.3520
          2     -55.1572  -1476.8308    -50.6904         -55.1572  -1472.1917    -50.6904
          3      51.6264    -59.7051  -1440.8746          51.6139    -59.7051  -1435.4865
          (   -1456.7747    226.0418      0.1401 ) (   -1451.6495    226.2027      0.1368 )
   30     1   -1452.6187    132.1644      1.3650       -1447.2705    132.1644      1.3520
          2      55.1572  -1476.8308     50.6904          55.1572  -1472.1917     50.6904
          3      51.6264     59.7051  -1440.8746          51.6139     59.7051  -1435.4865
          (   -1456.7747    226.0418      0.1401 ) (   -1451.6495    226.2027      0.1368 )
   31     1   -1346.6943     98.1658     32.8531       -1341.3460     98.1658     32.8401
          2      79.2037  -1537.6365     60.2422          79.2037  -1532.9973     60.2422
          3      25.9644     64.9272  -1457.2087          25.9519     64.9272  -1451.8205
          (   -1447.1798    295.1944      0.0846 ) (   -1442.0546    295.6412      0.0821 )
   32     1   -1346.6943    -98.1658     32.8531       -1341.3460    -98.1658     32.8401
          2     -79.2037  -1537.6365    -60.2422         -79.2037  -1532.9973    -60.2422
          3      25.9644    -64.9272  -1457.2087          25.9519    -64.9272  -1451.8205
          (   -1447.1798    295.1944      0.0846 ) (   -1442.0546    295.6412      0.0821 )
   33     1   -1319.1292   -112.0781     47.6035       -1313.7809   -112.0781     47.5905
          2     -51.9728  -1554.1951    -34.7872         -51.9728  -1549.5559    -34.7872
          3      30.4837    -35.7899  -1461.3683          30.4712    -35.7899  -1455.9801
          (   -1444.8975    303.6105      0.2475 ) (   -1439.7723    304.1745      0.2445 )
   34     1   -1319.1292    112.0781     47.6035       -1313.7809    112.0781     47.5905
          2      51.9728  -1554.1951     34.7872          51.9728  -1549.5559     34.7872
          3      30.4837     35.7899  -1461.3683          30.4712     35.7899  -1455.9801
          (   -1444.8975    303.6105      0.2475 ) (   -1439.7723    304.1745      0.2445 )
   35     1   -1255.2982    119.0935     26.3455       -1249.9499    119.0935     26.3325
          2      66.8930  -1523.4789     18.1572          66.8930  -1518.8398     18.1572
          3      -7.2630     11.8538  -1441.5477          -7.2755     11.8538  -1436.1595
          (   -1406.7749    328.3959      0.3147 ) (   -1401.6497    328.9722      0.3118 )
   36     1    3301.6147     -0.0000    -27.5180        3306.9630     -0.0000    -27.5310
          2      -0.0000   3219.5906      0.0000          -0.0000   3224.2297      0.0000
          3       2.4964      0.0000   3264.5204           2.4839      0.0000   3269.9086
          (    3261.9086     85.8492      0.0424 ) (    3267.0338     86.5689      0.0333 )
   37     1    3303.7107    -35.3792    -18.6557        3309.0590    -35.3792    -18.6687
          2      74.0893   4013.7641    -23.4197          74.0893   4018.4032    -23.4197
          3    -223.0586     18.1560   3503.8050        -223.0711     18.1560   3509.1931
          (    3607.0933    767.8499      0.1824 ) (    3612.2185    767.1445      0.1815 )
   38     1    3303.7107     35.3792    -18.6557        3309.0590     35.3792    -18.6687
          2     -74.0893   4013.7641     23.4197         -74.0893   4018.4032     23.4197
          3    -223.0586    -18.1560   3503.8050        -223.0711    -18.1560   3509.1931
          (    3607.0933    767.8499      0.1824 ) (    3612.2185    767.1445      0.1815 )
   39     1    3337.4626     -0.0000    -50.4934        3342.8109     -0.0000    -50.5064
          2      -0.0000   3988.6998      0.0000          -0.0000   3993.3390      0.0000
          3    -231.7395      0.0000   3508.0319        -231.7520      0.0000   3513.4200
          (    3611.3981    730.8384      0.0976 ) (    3616.5233    730.1305      0.0966 )
   40     1    8829.7153     -0.0000     30.2899        8835.0636     -0.0000     30.2769
          2      -0.0000   4947.0104     -0.0000          -0.0000   4951.6496     -0.0000
          3     -50.5233     -0.0000   5252.8754         -50.5358     -0.0000   5258.2636
          (    6343.2004   3882.7335      0.8425 ) (    6348.3256   3883.4427      0.8421 )
```

The susceptibility's mean is -168.5. For a cell of 593.8 Å³ that is -0.471×10⁻⁶ by volume, so the sample's own field adds −(8π/3) × (-0.471) = 3.95 ppm. Atom 1's tensor without that term has the diagonal -426.77, -299.35, -103.57, whose mean is -276.56. With the term, and averaged over like atoms, O1 has -272.61 ppm. Like atoms differ by at most 0.00 ppm before they are averaged.

| Site | σ₁₁ | σ₂₂ | σ₃₃ | Isotropic |
| --- | --- | --- | --- | --- |
| O1 | -445.7 | -312.2 | -60.0 | -272.6 |
| O2 | -481.8 | -300.9 | -91.0 | -291.2 |
| O3 | -468.5 | -356.8 | -86.9 | -304.1 |
| O4 | -1169.0 | -560.5 | 55.4 | -558.0 |
| O5 | -1118.7 | -877.8 | 71.9 | -641.5 |
| O6 | -1041.6 | -532.0 | 91.0 | -494.2 |
| O7 | -1058.6 | -621.2 | 3.7 | -558.7 |
| O8 | -957.2 | -192.6 | 116.6 | -344.4 |
| O9 | -1067.5 | -591.5 | -18.9 | -559.3 |
| O10 | -424.0 | -360.7 | -48.8 | -277.8 |
| O11 | -1031.9 | -598.2 | -5.1 | -545.1 |
| O12 | -1042.7 | -538.1 | 79.8 | -500.3 |
| K1 | 1211.3 | 1225.8 | 1251.4 | 1229.5 |
| K2 | 1235.4 | 1246.1 | 1272.5 | 1251.3 |
| V1 | -1550.3 | -1436.9 | -1221.3 | -1402.8 |
| V2 | -1560.8 | -1463.1 | -1334.6 | -1452.8 |
| V3 | -1587.0 | -1451.2 | -1291.4 | -1443.2 |
| V4 | -1580.7 | -1465.6 | -1276.5 | -1440.9 |
| Rb1 | 3223.0 | 3265.0 | 3309.6 | 3265.9 |
| Ag1 | 3250.6 | 3564.7 | 4017.8 | 3611.0 |
| Ag2 | 3262.0 | 3591.9 | 3992.1 | 3615.3 |
| Au1 | 4950.4 | 5257.2 | 8833.8 | 6347.1 |

The coarser mesh makes the crystal repeat after at least 19.7 Å, with 16 k-points. On it r²SCAN-L's least direct gap is 1.92 eV. VASP's susceptibility, in 10⁻⁶ cm³ per mole of cells, and its tensors, in ppm, are:

```
Approximate magnetic susceptibility, vGv (10^-6 cm^3/mole)
     1       -173.812565         -0.000000          0.858493
     2         -0.000000       -145.303620         -0.000000
     3          0.824835         -0.000000       -182.835501

CSA tensor (J. Mason, Solid State Nucl. Magn. Reson. 2, 285 (1993))
  for chemical shielding  (including the isotropic core contribution)
  BDIR labels direction of applied magnetic field (i.e. B0)
  For BDIR==1, B0 along x-axis, etc.
  Induced field listed along cartesian directions for each BDIR
 ------------------------------------------------------------------------------------------
                 EXCLUDING G=0 CONTRIBUTION              INCLUDING G=0 CONTRIBUTION
 ------------------------------------------------------------------------------------------
  ion  BDIR            X           Y           Z                X           Y           Z
          (   iso_shield        span        skew ) (   iso_shield        span        skew )
 ------------------------------------------------------------------------------------------
    1     1    -426.7883    -32.4961    -87.3675        -421.4467    -32.4961    -87.3725
          2      -6.2218   -299.2944     35.2305          -6.2218   -294.6634     35.2305
          3     -90.6720     83.2473   -103.6945         -90.6701     83.2473    -98.3322
          (    -276.5924    385.4794      0.3039 ) (    -271.4807    385.4519      0.3073 )
    2     1    -480.8718      7.5280    -40.5621        -475.5303      7.5280    -40.5670
          2      -0.9464   -285.2093     47.8147          -0.9464   -280.5782     47.8147
          3     -41.0569     76.6458   -119.7232         -41.0550     76.6458   -114.3609
          (    -295.2681    390.7255      0.0716 ) (    -290.1565    390.6791      0.0747 )
    3     1    -480.8718     -7.5280    -40.5621        -475.5303     -7.5280    -40.5670
          2       0.9464   -285.2093    -47.8147           0.9464   -280.5782    -47.8147
          3     -41.0569    -76.6458   -119.7232         -41.0550    -76.6458   -114.3609
          (    -295.2681    390.7255      0.0716 ) (    -290.1565    390.6791      0.0747 )
    4     1    -437.6781     51.1207   -107.4245        -432.3365     51.1207   -107.4295
          2      37.7090   -321.7150    -91.5532          37.7090   -317.0839    -91.5532
          3     -94.1909    -82.4961   -164.9507         -94.1891    -82.4961   -159.5884
          (    -308.1146    381.5107      0.4115 ) (    -303.0029    381.4305      0.4145 )
    5     1      38.6671    117.3254     69.7259          44.0087    117.3254     69.7209
          2       6.7708  -1160.3968     70.8239           6.7708  -1155.7658     70.8239
          3      75.5861     82.0073   -564.2474          75.5880     82.0073   -558.8851
          (    -561.9924   1223.7702      0.0076 ) (    -556.8807   1224.4665      0.0070 )
    6     1      27.6121   -146.2431    145.8694          32.9537   -146.2431    145.8644
          2    -136.1218  -1104.4639      5.0828        -136.1218  -1099.8328      5.0828
          3     146.8224    -17.1086   -860.0434         146.8243    -17.1086   -854.6811
          (    -645.6317   1190.3060      0.5968 ) (    -640.5201   1190.9932      0.5959 )
    7     1      27.6121    146.2431    145.8694          32.9537    146.2431    145.8644
          2     136.1218  -1104.4639     -5.0828         136.1218  -1099.8328     -5.0828
          3     146.8224     17.1086   -860.0434         146.8243     17.1086   -854.6811
          (    -645.6317   1190.3060      0.5968 ) (    -640.5201   1190.9932      0.5959 )
    8     1      54.5715     28.8025    125.4457          59.9131     28.8025    125.4408
          2     101.6366  -1033.9158    -48.1786         101.6366  -1029.2848    -48.1786
          3     142.4690    -56.7977   -515.0285         142.4708    -56.7977   -509.6662
          (    -498.1242   1131.8453      0.1015 ) (    -493.0126   1132.5408      0.1008 )
    9     1    -974.1809    297.2285     -0.7922        -968.8394    297.2285     -0.7971
          2     267.4384   -115.3666    133.8153         267.4384   -110.7356    133.8153
          3       0.0224    150.2444   -598.4728           0.0243    150.2444   -593.1106
          (    -562.6735   1062.5667      0.1778 ) (    -557.5618   1062.0072      0.1773 )
   10     1    -941.5445     87.9350    -39.4555        -936.2029     87.9350    -39.4605
          2     169.4843     94.8007     39.1589         169.4843     99.4318     39.1589
          3     -61.2638     32.1559   -198.0713         -61.2619     32.1559   -192.7091
          (    -348.2717   1074.4849     -0.4224 ) (    -343.1601   1073.8013     -0.4234 )
   11     1    -941.5445    -87.9350    -39.4555        -936.2029    -87.9350    -39.4605
          2    -169.4843     94.8007    -39.1589        -169.4843     99.4318    -39.1589
          3     -61.2638    -32.1559   -198.0713         -61.2619    -32.1559   -192.7091
          (    -348.2717   1074.4849     -0.4224 ) (    -343.1601   1073.8013     -0.4234 )
   12     1    -874.2907   -430.1511     36.0779        -868.9491   -430.1511     36.0729
          2    -381.1855   -235.9308    -78.9430        -381.1855   -231.2997    -78.9430
          3      30.9612   -101.0110   -579.9480          30.9631   -101.0110   -574.5857
          (    -563.3898   1048.9270      0.0937 ) (    -558.2782   1048.5047      0.0931 )
   13     1    -437.6781    -51.1207   -107.4245        -432.3365    -51.1207   -107.4295
          2     -37.7090   -321.7150     91.5532         -37.7090   -317.0839     91.5532
          3     -94.1909     82.4961   -164.9507         -94.1891     82.4961   -159.5884
          (    -308.1146    381.5107      0.4115 ) (    -303.0029    381.4305      0.4145 )
   14     1    -399.5198    -45.0715    -93.2716        -394.1782    -45.0715    -93.2766
          2     -26.3391   -336.7143     62.3241         -26.3391   -332.0833     62.3241
          3     -91.5841    106.4540   -109.2733         -91.5823    106.4540   -103.9110
          (    -281.8358    375.0370      0.6593 ) (    -276.7242    375.0057      0.6626 )
   15     1    -874.2907    430.1511     36.0779        -868.9491    430.1511     36.0729
          2     381.1855   -235.9308     78.9430         381.1855   -231.2997     78.9430
          3      30.9612    101.0110   -579.9480          30.9631    101.0110   -574.5857
          (    -563.3898   1048.9270      0.0937 ) (    -558.2782   1048.5047      0.0931 )
   16     1    -917.2786    334.8097      0.3536        -911.9370    334.8097      0.3486
          2     298.8684   -149.8970    121.5819         298.8684   -145.2659    121.5819
          3      -1.9061    144.3182   -580.3601          -1.9042    144.3182   -574.9978
          (    -549.1786   1027.3089      0.1571 ) (    -544.0669   1026.7916      0.1565 )
   17     1      54.5715    -28.8025    125.4457          59.9131    -28.8025    125.4408
          2    -101.6366  -1033.9158     48.1786        -101.6366  -1029.2848     48.1786
          3     142.4690     56.7977   -515.0285         142.4708     56.7977   -509.6662
          (    -498.1242   1131.8453      0.1015 ) (    -493.0126   1132.5408      0.1008 )
   18     1      44.8341     13.1811    129.5650          50.1757     13.1811    129.5600
          2     -57.0130  -1039.9572     43.8524         -57.0130  -1035.3261     43.8524
          3     140.2768     57.1803   -517.7317         140.2787     57.1803   -512.3694
          (    -504.2849   1121.5480      0.1023 ) (    -499.1733   1122.2502      0.1016 )
   19     1    -399.5198     45.0715    -93.2716        -394.1782     45.0715    -93.2766
          2      26.3391   -336.7143    -62.3241          26.3391   -332.0833    -62.3241
          3     -91.5841   -106.4540   -109.2733         -91.5823   -106.4540   -103.9110
          (    -281.8358    375.0370      0.6593 ) (    -276.7242    375.0057      0.6626 )
   20     1    -426.7883     32.4961    -87.3675        -421.4467     32.4961    -87.3725
          2       6.2218   -299.2944    -35.2305           6.2218   -294.6634    -35.2305
          3     -90.6720    -83.2473   -103.6945         -90.6701    -83.2473    -98.3322
          (    -276.5924    385.4794      0.3039 ) (    -271.4807    385.4519      0.3073 )
   21     1      38.6671   -117.3254     69.7259          44.0087   -117.3254     69.7209
          2      -6.7708  -1160.3968    -70.8239          -6.7708  -1155.7658    -70.8239
          3      75.5861    -82.0073   -564.2474          75.5880    -82.0073   -558.8851
          (    -561.9924   1223.7702      0.0076 ) (    -556.8807   1224.4665      0.0070 )
   22     1      44.8341    -13.1811    129.5650          50.1757    -13.1811    129.5600
          2      57.0130  -1039.9572    -43.8524          57.0130  -1035.3261    -43.8524
          3     140.2768    -57.1803   -517.7317         140.2787    -57.1803   -512.3694
          (    -504.2849   1121.5480      0.1023 ) (    -499.1733   1122.2502      0.1016 )
   23     1    -917.2786   -334.8097      0.3536        -911.9370   -334.8097      0.3486
          2    -298.8684   -149.8970   -121.5819        -298.8684   -145.2659   -121.5819
          3      -1.9061   -144.3182   -580.3601          -1.9042   -144.3182   -574.9978
          (    -549.1786   1027.3089      0.1571 ) (    -544.0669   1026.7916      0.1565 )
   24     1    -974.1809   -297.2285     -0.7922        -968.8394   -297.2285     -0.7971
          2    -267.4384   -115.3666   -133.8153        -267.4384   -110.7356   -133.8153
          3       0.0224   -150.2444   -598.4728           0.0243   -150.2444   -593.1106
          (    -562.6735   1062.5667      0.1778 ) (    -557.5618   1062.0072      0.1773 )
   25     1    1234.6188      6.6011    -14.1351        1239.9604      6.6011    -14.1401
          2       7.0330   1213.3192    -11.5947           7.0330   1217.9502    -11.5947
          3      -7.6536     -9.9159   1228.8565          -7.6517     -9.9159   1234.2188
          (    1225.5982     39.5462      0.2937 ) (    1230.7098     40.0515      0.2760 )
   26     1    1234.6188     -6.6011    -14.1351        1239.9604     -6.6011    -14.1401
          2      -7.0330   1213.3192     11.5947          -7.0330   1217.9502     11.5947
          3      -7.6536      9.9159   1228.8565          -7.6517      9.9159   1234.2188
          (    1225.5982     39.5462      0.2937 ) (    1230.7098     40.0515      0.2760 )
   27     1    1267.2710      0.0000     -4.5772        1272.6125      0.0000     -4.5822
          2       0.0000   1242.7535      0.0000           0.0000   1247.3846      0.0000
          3      -8.2519      0.0000   1232.1897          -8.2500      0.0000   1237.5520
          (    1247.4047     37.3535      0.3736 ) (    1252.5164     37.3351      0.4124 )
   28     1   -1255.2985   -119.5063     26.4881       -1249.9570   -119.5063     26.4832
          2     -67.2406  -1523.9627    -18.1984         -67.2406  -1519.3316    -18.1984
          3      -7.1309    -11.7941  -1441.6109          -7.1290    -11.7941  -1436.2486
          (   -1406.9574    329.2250      0.3131 ) (   -1401.8457    329.8029      0.3103 )
   29     1   -1452.8919   -132.5510      1.5700       -1447.5504   -132.5510      1.5651
          2     -55.5874  -1477.3419    -50.8777         -55.5874  -1472.7108    -50.8777
          3      51.6582    -59.6750  -1441.1143          51.6601    -59.6750  -1435.7520
          (   -1457.1160    226.9021      0.1392 ) (   -1452.0044    227.0639      0.1361 )
   30     1   -1452.8919    132.5510      1.5700       -1447.5504    132.5510      1.5651
          2      55.5874  -1477.3419     50.8777          55.5874  -1472.7108     50.8777
          3      51.6582     59.6750  -1441.1143          51.6601     59.6750  -1435.7520
          (   -1457.1160    226.9021      0.1392 ) (   -1452.0044    227.0639      0.1361 )
   31     1   -1346.5889     98.4944     32.8158       -1341.2473     98.4944     32.8109
          2      79.4632  -1538.2123     60.5645          79.4632  -1533.5813     60.5645
          3      25.9645     64.8922  -1457.4060          25.9664     64.8922  -1452.0437
          (   -1447.4024    296.1067      0.0835 ) (   -1442.2907    296.5588      0.0813 )
   32     1   -1346.5889    -98.4944     32.8158       -1341.2473    -98.4944     32.8109
          2     -79.4632  -1538.2123    -60.5645         -79.4632  -1533.5813    -60.5645
          3      25.9645    -64.8922  -1457.4060          25.9664    -64.8922  -1452.0437
          (   -1447.4024    296.1067      0.0835 ) (   -1442.2907    296.5588      0.0813 )
   33     1   -1319.2313   -112.7457     47.7645       -1313.8898   -112.7457     47.7595
          2     -52.3345  -1554.9626    -34.9785         -52.3345  -1550.3316    -34.9785
          3      30.5634    -35.6846  -1461.7227          30.5652    -35.6846  -1456.3604
          (   -1445.3055    304.7505      0.2468 ) (   -1440.1939    305.3189      0.2439 )
   34     1   -1319.2313    112.7457     47.7645       -1313.8898    112.7457     47.7595
          2      52.3345  -1554.9626     34.9785          52.3345  -1550.3316     34.9785
          3      30.5634     35.6846  -1461.7227          30.5652     35.6846  -1456.3604
          (   -1445.3055    304.7505      0.2468 ) (   -1440.1939    305.3189      0.2439 )
   35     1   -1255.2985    119.5063     26.4881       -1249.9570    119.5063     26.4832
          2      67.2406  -1523.9627     18.1984          67.2406  -1519.3316     18.1984
          3      -7.1309     11.7941  -1441.6109          -7.1290     11.7941  -1436.2486
          (   -1406.9574    329.2250      0.3131 ) (   -1401.8457    329.8029      0.3103 )
   36     1    3301.5427     -0.0000    -27.5829        3306.8843     -0.0000    -27.5878
          2      -0.0000   3219.4099      0.0000          -0.0000   3224.0410      0.0000
          3       2.4515      0.0000   3264.3447           2.4534      0.0000   3269.7070
          (    3261.7658     85.9797      0.0442 ) (    3266.8774     86.6929      0.0353 )
   37     1    3304.9819    -35.2958    -18.6041        3310.3235    -35.2958    -18.6090
          2      74.1073   4015.1675    -23.8643          74.1073   4019.7986    -23.8643
          3    -223.8226     17.9721   3505.0106        -223.8207     17.9721   3510.3729
          (    3608.3867    768.2752      0.1816 ) (    3613.4983    767.5632      0.1808 )
   38     1    3304.9819     35.2958    -18.6041        3310.3235     35.2958    -18.6090
          2     -74.1073   4015.1675     23.8643         -74.1073   4019.7986     23.8643
          3    -223.8226    -17.9721   3505.0106        -223.8207    -17.9721   3510.3729
          (    3608.3867    768.2752      0.1816 ) (    3613.4983    767.5632      0.1808 )
   39     1    3338.8212     -0.0000    -50.2484        3344.1628     -0.0000    -50.2534
          2      -0.0000   3990.2864      0.0000          -0.0000   3994.9174      0.0000
          3    -232.4355      0.0000   3509.1261        -232.4337      0.0000   3514.4884
          (    3612.7446    731.3233      0.0975 ) (    3617.8562    730.6091      0.0965 )
   40     1    8830.0855     -0.0000     30.2712        8835.4271     -0.0000     30.2663
          2      -0.0000   4949.7538     -0.0000          -0.0000   4954.3849     -0.0000
          3     -50.5790     -0.0000   5259.0683         -50.5772     -0.0000   5264.4306
          (    6346.3025   3880.3606      0.8406 ) (    6351.4142   3881.0711      0.8402 )
```

The susceptibility's mean is -167.3. For a cell of 593.8 Å³ that is -0.468×10⁻⁶ by volume, so the sample's own field adds −(8π/3) × (-0.468) = 3.92 ppm. Atom 1's tensor without that term has the diagonal -426.79, -299.29, -103.69, whose mean is -276.59. With the term, and averaged over like atoms, O1 has -272.67 ppm. Like atoms differ by at most 0.00 ppm before they are averaged.

| Site | σ₁₁ | σ₂₂ | σ₃₃ | Isotropic |
| --- | --- | --- | --- | --- |
| O1 | -445.7 | -312.2 | -60.1 | -272.7 |
| O2 | -481.9 | -301.1 | -91.0 | -291.3 |
| O3 | -468.6 | -356.9 | -87.0 | -304.2 |
| O4 | -1168.9 | -560.8 | 55.5 | -558.1 |
| O5 | -1119.0 | -878.2 | 72.0 | -641.7 |
| O6 | -1041.5 | -532.2 | 91.0 | -494.2 |
| O7 | -1058.5 | -621.4 | 3.6 | -558.8 |
| O8 | -957.1 | -192.7 | 116.7 | -344.4 |
| O9 | -1067.5 | -591.9 | -19.0 | -559.5 |
| O10 | -424.1 | -360.8 | -48.9 | -277.9 |
| O11 | -1031.9 | -598.7 | -5.1 | -545.3 |
| O12 | -1042.5 | -538.3 | 79.7 | -500.4 |
| K1 | 1211.3 | 1225.8 | 1251.4 | 1229.5 |
| K2 | 1235.3 | 1246.2 | 1272.5 | 1251.3 |
| V1 | -1550.9 | -1437.0 | -1221.2 | -1403.0 |
| V2 | -1561.6 | -1463.4 | -1334.5 | -1453.2 |
| V3 | -1587.8 | -1451.4 | -1291.2 | -1443.5 |
| V4 | -1581.7 | -1466.1 | -1276.4 | -1441.4 |
| Rb1 | 3222.8 | 3264.8 | 3309.5 | 3265.7 |
| Ag1 | 3251.6 | 3566.1 | 4019.2 | 3612.3 |
| Ag2 | 3263.1 | 3593.2 | 3993.7 | 3616.7 |
| Au1 | 4953.2 | 5263.3 | 8834.2 | 6350.2 |

| Site | Atoms | Isotropic shielding (ppm) | Span (ppm) | Skew |
| --- | --- | --- | --- | --- |
| O1 | 2 | -272.6 ± 0.1 | 385.7 ± 0.1 | +0.31 |
| O2 | 2 | -291.2 ± 0.1 | 390.8 ± <0.1 | +0.07 |
| O3 | 2 | -304.1 ± 0.1 | 381.6 ± <0.1 | +0.41 |
| O4 | 2 | -558.0 ± <0.1 | 1224.4 ± <0.1 | +0.01 |
| O5 | 2 | -641.5 ± 0.2 | 1190.6 ± 0.4 | +0.60 |
| O6 | 2 | -494.2 ± <0.1 | 1132.6 ± 0.1 | +0.10 |
| O7 | 2 | -558.7 ± 0.1 | 1062.2 ± 0.2 | +0.18 |
| O8 | 2 | -344.4 ± <0.1 | 1073.9 ± <0.1 | -0.42 |
| O9 | 2 | -559.3 ± 0.1 | 1048.6 ± <0.1 | +0.09 |
| O10 | 2 | -277.8 ± 0.1 | 375.2 ± <0.1 | +0.66 |
| O11 | 2 | -545.1 ± 0.2 | 1026.9 ± <0.1 | +0.16 |
| O12 | 2 | -500.3 ± <0.1 | 1122.4 ± 0.2 | +0.10 |
| K1 | 2 | 1229.5 ± <0.1 | 40.1 ± <0.1 | +0.28 |
| K2 | 1 | 1251.3 ± <0.1 | 37.1 ± 0.1 | +0.42 |
| V1 | 2 | -1402.8 ± 0.2 | 328.9 ± 0.8 | +0.31 |
| V2 | 2 | -1452.8 ± 0.4 | 226.2 ± 0.9 | +0.14 |
| V3 | 2 | -1443.2 ± 0.3 | 295.6 ± 0.9 | +0.08 |
| V4 | 2 | -1440.9 ± 0.4 | 304.1 ± 1.1 | +0.24 |
| Rb1 | 1 | 3265.9 ± 0.2 | 86.6 ± 0.1 | +0.03 |
| Ag1 | 2 | 3611.0 ± 1.3 | 767.2 ± 0.4 | +0.18 |
| Ag2 | 1 | 3615.3 ± 1.3 | 730.1 ± 0.5 | +0.10 |
| Au1 | 1 | 6347.1 ± 3.1 | 3883.4 ± 2.4 | +0.84 |

### KV2AgO6, a competing phase

Within 0.02 Å its space group is C2/c, and its cell of 20 atoms has these vectors in Å, which fix x, y and z: a₁ = (-1.3227, 0.0000, 5.5898); a₂ = (5.3112, -4.9307, 0.0000); a₃ = (5.3112, 4.9307, 0.0000). Each atom's number in VASP's tables for this cell (a supercell has its own), its site and its fractional coordinates are:

```
  1 O1    0.98489 0.86601 0.83326
  2 O1    0.01511 0.13399 0.16674
  3 O1    0.51511 0.16674 0.13399
  4 O1    0.48489 0.83326 0.86601
  5 O2    0.84109 0.28531 0.45696
  6 O2    0.15891 0.71469 0.54304
  7 O2    0.65891 0.54304 0.71469
  8 O2    0.34109 0.45696 0.28531
  9 O3    0.71028 0.91390 0.39856
 10 O3    0.28972 0.08610 0.60144
 11 O3    0.78972 0.60144 0.08610
 12 O3    0.21028 0.39856 0.91390
 13 K1    0.75000 0.19702 0.80298
 14 K1    0.25000 0.80299 0.19702
 15 V1    0.77423 0.12358 0.29875
 16 V1    0.22577 0.87642 0.70125
 17 V1    0.72577 0.70125 0.87642
 18 V1    0.27423 0.29875 0.12358
 19 Ag1   0.75000 0.59545 0.40455
 20 Ag1   0.25000 0.40455 0.59545
```

| Site | Atoms in the cell | Neighbours (within 1.2 times either atom's nearest, as they are or scaled by covalent radii, with no atom but hydrogen between; a cation among anions lists only those) |
| --- | --- | --- |
| O1 | 4 | 2 V at 1.80 Å; 2 K at 2.86–2.92 Å |
| O2 | 4 | 1 V at 1.65 Å; 2 Ag at 2.38–2.43 Å; 1 K at 2.66 Å |
| O3 | 4 | 1 V at 1.64 Å; 1 Ag at 2.35 Å; 1 K at 2.81 Å |
| K1 | 2 | 8 O at 2.66–2.92 Å |
| V1 | 4 | 4 O at 1.64–1.80 Å |
| Ag1 | 2 | 6 O at 2.35–2.43 Å |

The main mesh makes the crystal repeat after at least 29.6 Å, with 108 k-points. On it r²SCAN-L's least direct gap is 2.06 eV. VASP's susceptibility, in 10⁻⁶ cm³ per mole of cells, and its tensors, in ppm, are:

```
Approximate magnetic susceptibility, vGv (10^-6 cm^3/mole)
     1        -83.262451          0.000000          0.770846
     2          0.000000        -62.238542          0.000000
     3          0.355331          0.000000        -84.776533

CSA tensor (J. Mason, Solid State Nucl. Magn. Reson. 2, 285 (1993))
  for chemical shielding  (including the isotropic core contribution)
  BDIR labels direction of applied magnetic field (i.e. B0)
  For BDIR==1, B0 along x-axis, etc.
  Induced field listed along cartesian directions for each BDIR
 ------------------------------------------------------------------------------------------
                 EXCLUDING G=0 CONTRIBUTION              INCLUDING G=0 CONTRIBUTION
 ------------------------------------------------------------------------------------------
  ion  BDIR            X           Y           Z                X           Y           Z
          (   iso_shield        span        skew ) (   iso_shield        span        skew )
 ------------------------------------------------------------------------------------------
    1     1    -395.6739     44.5626    -99.9986        -390.8550     44.5626   -100.0193
          2      29.1998   -333.3142    -67.8250          29.1998   -329.3672    -67.8250
          3     -96.3899   -113.2569   -115.5571         -96.3899   -113.2569   -110.7190
          (    -281.5151    376.6874      0.6730 ) (    -276.9804    376.6319      0.6769 )
    2     1    -395.6739     44.5626    -99.9986        -390.8550     44.5626   -100.0193
          2      29.1998   -333.3142    -67.8250          29.1998   -329.3672    -67.8250
          3     -96.3899   -113.2569   -115.5571         -96.3899   -113.2569   -110.7190
          (    -281.5151    376.6874      0.6730 ) (    -276.9804    376.6319      0.6769 )
    3     1    -395.6739    -44.5626    -99.9986        -390.8550    -44.5626   -100.0193
          2     -29.1998   -333.3142     67.8250         -29.1998   -329.3672     67.8250
          3     -96.3899    113.2569   -115.5571         -96.3899    113.2569   -110.7190
          (    -281.5151    376.6874      0.6730 ) (    -276.9804    376.6319      0.6769 )
    4     1    -395.6739    -44.5626    -99.9986        -390.8550    -44.5626   -100.0193
          2     -29.1998   -333.3142     67.8250         -29.1998   -329.3672     67.8250
          3     -96.3899    113.2569   -115.5571         -96.3899    113.2569   -110.7190
          (    -281.5151    376.6874      0.6730 ) (    -276.9804    376.6319      0.6769 )
    5     1      56.2582      0.3306    124.0588          61.0771      0.3306    124.0381
          2     -74.3105  -1028.8234     54.7392         -74.3105  -1024.8765     54.7392
          3     138.9706     56.5359   -508.4222         138.9707     56.5359   -503.5841
          (    -493.6625   1123.0234      0.0965 ) (    -489.1278   1123.8774      0.0956 )
    6     1      56.2582      0.3306    124.0588          61.0771      0.3306    124.0381
          2     -74.3105  -1028.8234     54.7392         -74.3105  -1024.8765     54.7392
          3     138.9706     56.5359   -508.4222         138.9707     56.5359   -503.5841
          (    -493.6625   1123.0234      0.0965 ) (    -489.1278   1123.8774      0.0956 )
    7     1      56.2582     -0.3306    124.0588          61.0771     -0.3306    124.0381
          2      74.3105  -1028.8234    -54.7392          74.3105  -1024.8765    -54.7392
          3     138.9706    -56.5359   -508.4222         138.9707    -56.5359   -503.5841
          (    -493.6625   1123.0234      0.0965 ) (    -489.1278   1123.8774      0.0956 )
    8     1      56.2582     -0.3306    124.0588          61.0771     -0.3306    124.0381
          2      74.3105  -1028.8234    -54.7392          74.3105  -1024.8765    -54.7392
          3     138.9706    -56.5359   -508.4222         138.9707    -56.5359   -503.5841
          (    -493.6625   1123.0234      0.0965 ) (    -489.1278   1123.8774      0.0956 )
    9     1    -926.7886   -311.1191      7.4643        -921.9696   -311.1191      7.4436
          2    -282.1033   -127.8952   -141.4181        -282.1033   -123.9483   -141.4181
          3      -2.4465   -158.6685   -581.0035          -2.4465   -158.6685   -576.1654
          (    -545.2291   1034.8463      0.1920 ) (    -540.6944   1034.1942      0.1913 )
   10     1    -926.7886   -311.1191      7.4643        -921.9696   -311.1191      7.4436
          2    -282.1033   -127.8952   -141.4181        -282.1033   -123.9483   -141.4181
          3      -2.4465   -158.6685   -581.0035          -2.4465   -158.6685   -576.1654
          (    -545.2291   1034.8463      0.1920 ) (    -540.6944   1034.1942      0.1913 )
   11     1    -926.7886    311.1191      7.4643        -921.9696    311.1191      7.4436
          2     282.1033   -127.8952    141.4181         282.1033   -123.9483    141.4181
          3      -2.4465    158.6685   -581.0035          -2.4465    158.6685   -576.1654
          (    -545.2291   1034.8463      0.1920 ) (    -540.6944   1034.1942      0.1913 )
   12     1    -926.7886    311.1191      7.4643        -921.9696    311.1191      7.4436
          2     282.1033   -127.8952    141.4181         282.1033   -123.9483    141.4181
          3      -2.4465    158.6685   -581.0035          -2.4465    158.6685   -576.1654
          (    -545.2291   1034.8463      0.1920 ) (    -540.6944   1034.1942      0.1913 )
   13     1    1262.3530      0.0000    -10.8880        1267.1720      0.0000    -10.9087
          2       0.0000   1230.4026      0.0000           0.0000   1234.3495      0.0000
          3      -6.6675      0.0000   1234.6604          -6.6675      0.0000   1239.4986
          (    1242.4720     34.4983      0.9009 ) (    1247.0067     35.3774      0.8533 )
   14     1    1262.3530      0.0000    -10.8880        1267.1720      0.0000    -10.9087
          2       0.0000   1230.4026      0.0000           0.0000   1234.3495      0.0000
          3      -6.6675      0.0000   1234.6604          -6.6675      0.0000   1239.4986
          (    1242.4720     34.4983      0.9009 ) (    1247.0067     35.3774      0.8533 )
   15     1   -1345.7974    -96.7633     40.9658       -1340.9784    -96.7633     40.9451
          2     -56.3368  -1564.8145    -37.3418         -56.3368  -1560.8675    -37.3418
          3      32.4864    -43.7768  -1462.5453          32.4864    -43.7768  -1457.7072
          (   -1457.7191    287.9673      0.1382 ) (   -1453.1844    288.6513      0.1348 )
   16     1   -1345.7974    -96.7633     40.9658       -1340.9784    -96.7633     40.9451
          2     -56.3368  -1564.8145    -37.3418         -56.3368  -1560.8675    -37.3418
          3      32.4864    -43.7768  -1462.5453          32.4864    -43.7768  -1457.7072
          (   -1457.7191    287.9673      0.1382 ) (   -1453.1844    288.6513      0.1348 )
   17     1   -1345.7974     96.7633     40.9658       -1340.9784     96.7633     40.9451
          2      56.3368  -1564.8145     37.3418          56.3368  -1560.8675     37.3418
          3      32.4864     43.7768  -1462.5453          32.4864     43.7768  -1457.7072
          (   -1457.7191    287.9673      0.1382 ) (   -1453.1844    288.6513      0.1348 )
   18     1   -1345.7974     96.7633     40.9658       -1340.9784     96.7633     40.9451
          2      56.3368  -1564.8145     37.3418          56.3368  -1560.8675     37.3418
          3      32.4864     43.7768  -1462.5453          32.4864     43.7768  -1457.7072
          (   -1457.7191    287.9673      0.1382 ) (   -1453.1844    288.6513      0.1348 )
   19     1    3347.6059      0.0000    -46.7996        3352.4249      0.0000    -46.8203
          2       0.0000   3924.6055      0.0000           0.0000   3928.5525      0.0000
          3    -232.8288      0.0000   3469.3452        -232.8288      0.0000   3474.1833
          (    3580.5189    668.6197      0.0877 ) (    3585.0535    667.7514      0.0865 )
   20     1    3347.6059      0.0000    -46.7996        3352.4249      0.0000    -46.8203
          2       0.0000   3924.6055      0.0000           0.0000   3928.5525      0.0000
          3    -232.8288      0.0000   3469.3452        -232.8288      0.0000   3474.1833
          (    3580.5189    668.6197      0.0877 ) (    3585.0535    667.7514      0.0865 )
```

The susceptibility's mean is -76.8. For a cell of 292.8 Å³ that is -0.435×10⁻⁶ by volume, so the sample's own field adds −(8π/3) × (-0.435) = 3.65 ppm. Atom 1's tensor without that term has the diagonal -395.67, -333.31, -115.56, whose mean is -281.52. With the term, and averaged over like atoms, O1 has -277.87 ppm. Like atoms differ by at most 0.00 ppm before they are averaged.

| Site | σ₁₁ | σ₂₂ | σ₃₃ | Isotropic |
| --- | --- | --- | --- | --- |
| O1 | -423.7 | -362.9 | -47.0 | -277.9 |
| O2 | -1034.1 | -525.8 | 89.9 | -490.0 |
| O3 | -1025.7 | -607.4 | 8.4 | -541.6 |
| K1 | 1233.4 | 1236.1 | 1268.9 | 1246.1 |
| V1 | -1592.0 | -1467.0 | -1303.3 | -1454.1 |
| Ag1 | 3259.9 | 3565.0 | 3927.6 | 3584.2 |

The coarser mesh makes the crystal repeat after at least 21.2 Å, with 48 k-points. On it r²SCAN-L's least direct gap is 2.06 eV. VASP's susceptibility, in 10⁻⁶ cm³ per mole of cells, and its tensors, in ppm, are:

```
Approximate magnetic susceptibility, vGv (10^-6 cm^3/mole)
     1        -78.628511         -0.000000         -1.357324
     2         -0.000000        -57.448776         -0.000000
     3         -1.098107         -0.000000        -80.087974

CSA tensor (J. Mason, Solid State Nucl. Magn. Reson. 2, 285 (1993))
  for chemical shielding  (including the isotropic core contribution)
  BDIR labels direction of applied magnetic field (i.e. B0)
  For BDIR==1, B0 along x-axis, etc.
  Induced field listed along cartesian directions for each BDIR
 ------------------------------------------------------------------------------------------
                 EXCLUDING G=0 CONTRIBUTION              INCLUDING G=0 CONTRIBUTION
 ------------------------------------------------------------------------------------------
  ion  BDIR            X           Y           Z                X           Y           Z
          (   iso_shield        span        skew ) (   iso_shield        span        skew )
 ------------------------------------------------------------------------------------------
    1     1    -395.6543     44.5493   -100.0026        -390.9287     44.5493    -99.9658
          2      29.2071   -333.3397    -67.8401          29.2071   -329.4882    -67.8401
          3     -96.3855   -113.2878   -115.5664         -96.3601   -113.2878   -110.7909
          (    -281.5202    376.6725      0.6733 ) (    -277.0693    376.5966      0.6773 )
    2     1    -395.6543     44.5493   -100.0026        -390.9287     44.5493    -99.9658
          2      29.2071   -333.3397    -67.8401          29.2071   -329.4882    -67.8401
          3     -96.3855   -113.2878   -115.5664         -96.3601   -113.2878   -110.7909
          (    -281.5202    376.6725      0.6733 ) (    -277.0693    376.5966      0.6773 )
    3     1    -395.6543    -44.5493   -100.0026        -390.9287    -44.5493    -99.9658
          2     -29.2071   -333.3397     67.8401         -29.2071   -329.4882     67.8401
          3     -96.3855    113.2878   -115.5664         -96.3601    113.2878   -110.7909
          (    -281.5202    376.6725      0.6733 ) (    -277.0693    376.5966      0.6773 )
    4     1    -395.6543    -44.5493   -100.0026        -390.9287    -44.5493    -99.9658
          2     -29.2071   -333.3397     67.8401         -29.2071   -329.4882     67.8401
          3     -96.3855    113.2878   -115.5664         -96.3601    113.2878   -110.7909
          (    -281.5202    376.6725      0.6733 ) (    -277.0693    376.5966      0.6773 )
    5     1      56.2666      0.3380    124.0303          60.9922      0.3380    124.0671
          2     -74.3068  -1028.8571     54.7515         -74.3068  -1025.0055     54.7515
          3     138.9565     56.5308   -508.4674         138.9819     56.5308   -503.6919
          (    -493.6860   1123.0539      0.0965 ) (    -489.2351   1123.9287      0.0956 )
    6     1      56.2666      0.3380    124.0303          60.9922      0.3380    124.0671
          2     -74.3068  -1028.8571     54.7515         -74.3068  -1025.0055     54.7515
          3     138.9565     56.5308   -508.4674         138.9819     56.5308   -503.6919
          (    -493.6860   1123.0539      0.0965 ) (    -489.2351   1123.9287      0.0956 )
    7     1      56.2666     -0.3380    124.0303          60.9922     -0.3380    124.0671
          2      74.3068  -1028.8571    -54.7515          74.3068  -1025.0055    -54.7515
          3     138.9565    -56.5308   -508.4674         138.9819    -56.5308   -503.6919
          (    -493.6860   1123.0539      0.0965 ) (    -489.2351   1123.9287      0.0956 )
    8     1      56.2666     -0.3380    124.0303          60.9922     -0.3380    124.0671
          2      74.3068  -1028.8571    -54.7515          74.3068  -1025.0055    -54.7515
          3     138.9565    -56.5308   -508.4674         138.9819    -56.5308   -503.6919
          (    -493.6860   1123.0539      0.0965 ) (    -489.2351   1123.9287      0.0956 )
    9     1    -926.8025   -311.0908      7.4275        -922.0768   -311.0908      7.4644
          2    -282.1248   -127.8719   -141.4238        -282.1248   -124.0203   -141.4238
          3      -2.4508   -158.6609   -581.0354          -2.4254   -158.6609   -576.2600
          (    -545.2366   1034.8701      0.1920 ) (    -540.7857   1034.2156      0.1913 )
   10     1    -926.8025   -311.0908      7.4275        -922.0768   -311.0908      7.4644
          2    -282.1248   -127.8719   -141.4238        -282.1248   -124.0203   -141.4238
          3      -2.4508   -158.6609   -581.0354          -2.4254   -158.6609   -576.2600
          (    -545.2366   1034.8701      0.1920 ) (    -540.7857   1034.2156      0.1913 )
   11     1    -926.8025    311.0908      7.4275        -922.0768    311.0908      7.4644
          2     282.1248   -127.8719    141.4238         282.1248   -124.0203    141.4238
          3      -2.4508    158.6609   -581.0354          -2.4254    158.6609   -576.2600
          (    -545.2366   1034.8701      0.1920 ) (    -540.7857   1034.2156      0.1913 )
   12     1    -926.8025    311.0908      7.4275        -922.0768    311.0908      7.4644
          2     282.1248   -127.8719    141.4238         282.1248   -124.0203    141.4238
          3      -2.4508    158.6609   -581.0354          -2.4254    158.6609   -576.2600
          (    -545.2366   1034.8701      0.1920 ) (    -540.7857   1034.2156      0.1913 )
   13     1    1262.3516      0.0000    -10.8942        1267.0772      0.0000    -10.8574
          2       0.0000   1230.4020     -0.0000           0.0000   1234.2536     -0.0000
          3      -6.6651      0.0000   1234.6700          -6.6396      0.0000   1239.4454
          (    1242.4745     34.4993      0.9004 ) (    1246.9254     35.3605      0.8498 )
   14     1    1262.3516      0.0000    -10.8942        1267.0772      0.0000    -10.8574
          2       0.0000   1230.4020     -0.0000           0.0000   1234.2536     -0.0000
          3      -6.6651      0.0000   1234.6700          -6.6396      0.0000   1239.4454
          (    1242.4745     34.4993      0.9004 ) (    1246.9254     35.3605      0.8498 )
   15     1   -1345.7607    -96.7567     40.9397       -1341.0350    -96.7567     40.9765
          2     -56.3274  -1564.6772    -37.3156         -56.3274  -1560.8256    -37.3156
          3      32.5379    -43.8210  -1462.5601          32.5633    -43.8210  -1457.7846
          (   -1457.6660    287.8883      0.1390 ) (   -1453.2151    288.5925      0.1357 )
   16     1   -1345.7607    -96.7567     40.9397       -1341.0350    -96.7567     40.9765
          2     -56.3274  -1564.6772    -37.3156         -56.3274  -1560.8256    -37.3156
          3      32.5379    -43.8210  -1462.5601          32.5633    -43.8210  -1457.7846
          (   -1457.6660    287.8883      0.1390 ) (   -1453.2151    288.5925      0.1357 )
   17     1   -1345.7607     96.7567     40.9397       -1341.0350     96.7567     40.9765
          2      56.3274  -1564.6772     37.3156          56.3274  -1560.8256     37.3156
          3      32.5379     43.8210  -1462.5601          32.5633     43.8210  -1457.7846
          (   -1457.6660    287.8883      0.1390 ) (   -1453.2151    288.5925      0.1357 )
   18     1   -1345.7607     96.7567     40.9397       -1341.0350     96.7567     40.9765
          2      56.3274  -1564.6772     37.3156          56.3274  -1560.8256     37.3156
          3      32.5379     43.8210  -1462.5601          32.5633     43.8210  -1457.7846
          (   -1457.6660    287.8883      0.1390 ) (   -1453.2151    288.5925      0.1357 )
   19     1    3347.6495     -0.0000    -46.8508        3352.3751     -0.0000    -46.8139
          2      -0.0000   3924.7851     -0.0000          -0.0000   3928.6367     -0.0000
          3    -232.8217      0.0000   3469.4621        -232.7963      0.0000   3474.2375
          (    3580.6322    668.7540      0.0877 ) (    3585.0831    667.8364      0.0866 )
   20     1    3347.6495     -0.0000    -46.8508        3352.3751     -0.0000    -46.8139
          2      -0.0000   3924.7851     -0.0000          -0.0000   3928.6367     -0.0000
          3    -232.8217      0.0000   3469.4621        -232.7963      0.0000   3474.2375
          (    3580.6322    668.7540      0.0877 ) (    3585.0831    667.8364      0.0866 )
```

The susceptibility's mean is -72.1. For a cell of 292.8 Å³ that is -0.409×10⁻⁶ by volume, so the sample's own field adds −(8π/3) × (-0.409) = 3.42 ppm. Atom 1's tensor without that term has the diagonal -395.65, -333.34, -115.57, whose mean is -281.52. With the term, and averaged over like atoms, O1 has -278.10 ppm. Like atoms differ by at most 0.00 ppm before they are averaged.

| Site | σ₁₁ | σ₂₂ | σ₃₃ | Isotropic |
| --- | --- | --- | --- | --- |
| O1 | -423.8 | -363.2 | -47.3 | -278.1 |
| O2 | -1034.4 | -526.1 | 89.7 | -490.3 |
| O3 | -1025.9 | -607.7 | 8.2 | -541.8 |
| K1 | 1233.1 | 1236.0 | 1268.6 | 1245.9 |
| V1 | -1592.1 | -1467.3 | -1303.4 | -1454.2 |
| Ag1 | 3259.8 | 3564.8 | 3927.5 | 3584.1 |

| Site | Atoms | Isotropic shielding (ppm) | Span (ppm) | Skew |
| --- | --- | --- | --- | --- |
| O1 | 4 | -277.9 ± 0.2 | 376.7 ± 0.1 | +0.68 |
| O2 | 4 | -490.0 ± 0.2 | 1124.0 ± 0.1 | +0.10 |
| O3 | 4 | -541.6 ± 0.2 | 1034.1 ± <0.1 | +0.19 |
| K1 | 2 | 1246.1 ± 0.2 | 35.5 ± <0.1 | +0.84 |
| V1 | 4 | -1454.1 ± 0.2 | 288.7 ± <0.1 | +0.13 |
| Ag1 | 2 | 3584.2 ± 0.1 | 667.6 ± <0.1 | +0.09 |

### RbV3O8, a competing phase

Within 0.02 Å its space group is P21/m, and its cell of 24 atoms has these vectors in Å, which fix x, y and z: a₁ = (-4.9728, 0.0000, 0.0000); a₂ = (0.8311, 0.0000, -7.7266); a₃ = (0.0000, -8.3280, 0.0000). Each atom's number in VASP's tables for this cell (a supercell has its own), its site and its fractional coordinates are:

```
  1 O1    0.39096 0.76620 0.40205
  2 O1    0.60904 0.23380 0.90205
  3 O1    0.60904 0.23380 0.59795
  4 O1    0.39096 0.76620 0.09795
  5 O2    0.06312 0.33052 0.43262
  6 O2    0.93688 0.66948 0.93262
  7 O2    0.93688 0.66948 0.56738
  8 O2    0.06312 0.33052 0.06738
  9 O3    0.36905 0.06745 0.25000
 10 O3    0.63095 0.93255 0.75000
 11 O4    0.92061 0.74256 0.25000
 12 O4    0.07939 0.25745 0.75000
 13 O5    0.81439 0.99422 0.08733
 14 O5    0.18561 0.00578 0.58733
 15 O5    0.18561 0.00578 0.91267
 16 O5    0.81439 0.99422 0.41267
 17 V1    0.06401 0.81487 0.44657
 18 V1    0.93599 0.18513 0.94657
 19 V1    0.93599 0.18513 0.55343
 20 V1    0.06401 0.81487 0.05343
 21 V2    0.42648 0.07697 0.75000
 22 V2    0.57352 0.92303 0.25000
 23 Rb1   0.44308 0.56660 0.75000
 24 Rb1   0.55692 0.43341 0.25000
```

| Site | Atoms in the cell | Neighbours (within 1.2 times either atom's nearest, as they are or scaled by covalent radii, with no atom but hydrogen between; a cation among anions lists only those) |
| --- | --- | --- |
| O1 | 4 | 2 V at 1.75–1.92 Å; 2 Rb at 3.07–3.31 Å |
| O2 | 4 | 1 V at 1.59 Å; 2 Rb at 2.93–3.12 Å |
| O3 | 2 | 1 V at 1.59 Å; 1 Rb at 2.90 Å |
| O4 | 2 | 2 V at 1.85 Å; 1 Rb at 2.85 Å |
| O5 | 4 | 3 V at 1.85–1.98 Å |
| V1 | 4 | 5 O at 1.59–1.98 Å |
| V2 | 2 | 5 O at 1.59–1.92 Å |
| Rb1 | 2 | 10 O at 2.85–3.31 Å |

The main mesh makes the crystal repeat after at least 23.3 Å, with 45 k-points. On it r²SCAN-L's least direct gap is 2.30 eV. VASP's susceptibility, in 10⁻⁶ cm³ per mole of cells, and its tensors, in ppm, are:

```
Approximate magnetic susceptibility, vGv (10^-6 cm^3/mole)
     1        -74.532391          0.000000        -10.608664
     2          0.000000        -83.782417          0.000000
     3         -8.802082          0.000000        -81.934227

CSA tensor (J. Mason, Solid State Nucl. Magn. Reson. 2, 285 (1993))
  for chemical shielding  (including the isotropic core contribution)
  BDIR labels direction of applied magnetic field (i.e. B0)
  For BDIR==1, B0 along x-axis, etc.
  Induced field listed along cartesian directions for each BDIR
 ------------------------------------------------------------------------------------------
                 EXCLUDING G=0 CONTRIBUTION              INCLUDING G=0 CONTRIBUTION
 ------------------------------------------------------------------------------------------
  ion  BDIR            X           Y           Z                X           Y           Z
          (   iso_shield        span        skew ) (   iso_shield        span        skew )
 ------------------------------------------------------------------------------------------
    1     1    -316.6353     -1.1243     28.9393        -312.7426     -1.1243     29.3052
          2      59.3021   -508.9270    293.7012          59.3021   -504.6371    293.7012
          3     -31.1556    333.6366   -741.7479         -30.9148    333.6366   -737.4619
          (    -522.4367    683.4097     -0.8450 ) (    -518.2805    683.4438     -0.8435 )
    2     1    -316.6353      1.1243     28.9393        -312.7426      1.1243     29.3052
          2     -59.3021   -508.9270   -293.7012         -59.3021   -504.6371   -293.7012
          3     -31.1556   -333.6366   -741.7479         -30.9148   -333.6366   -737.4619
          (    -522.4367    683.4097     -0.8450 ) (    -518.2805    683.4438     -0.8435 )
    3     1    -316.6353     -1.1243     28.9393        -312.7426     -1.1243     29.3052
          2      59.3021   -508.9270    293.7012          59.3021   -504.6371    293.7012
          3     -31.1556    333.6366   -741.7479         -30.9148    333.6366   -737.4619
          (    -522.4367    683.4097     -0.8450 ) (    -518.2805    683.4438     -0.8435 )
    4     1    -316.6353      1.1243     28.9393        -312.7426      1.1243     29.3052
          2     -59.3021   -508.9270   -293.7012         -59.3021   -504.6371   -293.7012
          3     -31.1556   -333.6366   -741.7479         -30.9148   -333.6366   -737.4619
          (    -522.4367    683.4097     -0.8450 ) (    -518.2805    683.4438     -0.8435 )
    5     1   -1076.3648   -235.6056    330.4849       -1072.4721   -235.6056    330.8508
          2    -236.1482   -565.4693   -501.0503        -236.1482   -561.1794   -501.0503
          3     343.5622   -512.1766   -488.8933         343.8030   -512.1766   -484.6073
          (    -710.2425   1349.7713      0.6906 ) (    -706.0863   1350.4232      0.6898 )
    6     1   -1076.3648    235.6056    330.4849       -1072.4721    235.6056    330.8508
          2     236.1482   -565.4693    501.0503         236.1482   -561.1794    501.0503
          3     343.5622    512.1766   -488.8933         343.8030    512.1766   -484.6073
          (    -710.2425   1349.7713      0.6906 ) (    -706.0863   1350.4232      0.6898 )
    7     1   -1076.3648   -235.6056    330.4849       -1072.4721   -235.6056    330.8508
          2    -236.1482   -565.4693   -501.0503        -236.1482   -561.1794   -501.0503
          3     343.5622   -512.1766   -488.8933         343.8030   -512.1766   -484.6073
          (    -710.2425   1349.7713      0.6906 ) (    -706.0863   1350.4232      0.6898 )
    8     1   -1076.3648    235.6056    330.4849       -1072.4721    235.6056    330.8508
          2     236.1482   -565.4693    501.0503         236.1482   -561.1794    501.0503
          3     343.5622    512.1766   -488.8933         343.8030    512.1766   -484.6073
          (    -710.2425   1349.7713      0.6906 ) (    -706.0863   1350.4232      0.6898 )
    9     1    -523.3450      0.0000   -692.2953        -519.4522      0.0000   -691.9294
          2      -0.0000  -1178.7518      0.0000          -0.0000  -1174.4619      0.0000
          3    -704.9845     -0.0000   -558.8815        -704.7437     -0.0000   -554.5955
          (    -753.6594   1397.7316      0.9124 ) (    -749.5032   1397.1152      0.9125 )
   10     1    -523.3450      0.0000   -692.2953        -519.4522      0.0000   -691.9294
          2      -0.0000  -1178.7518      0.0000          -0.0000  -1174.4619      0.0000
          3    -704.9845     -0.0000   -558.8815        -704.7437     -0.0000   -554.5955
          (    -753.6594   1397.7316      0.9124 ) (    -749.5032   1397.1152      0.9125 )
   11     1    -331.9530      0.0000    -86.0766        -328.0602      0.0000    -85.7108
          2       0.0000   -208.1929      0.0000           0.0000   -203.9030      0.0000
          3    -193.2385     -0.0000   -428.7032        -192.9977     -0.0000   -424.4172
          (    -322.9497    319.9337     -0.8479 ) (    -318.7935    319.7832     -0.8443 )
   12     1    -331.9530      0.0000    -86.0766        -328.0602      0.0000    -85.7108
          2       0.0000   -208.1929      0.0000           0.0000   -203.9030      0.0000
          3    -193.2385     -0.0000   -428.7032        -192.9977     -0.0000   -424.4172
          (    -322.9497    319.9337     -0.8479 ) (    -318.7935    319.7832     -0.8443 )
   13     1    -170.3507    -22.9389    146.1204        -166.4579    -22.9389    146.4863
          2      11.2361   -146.3997     46.4670          11.2361   -142.1098     46.4670
          3     174.0673     50.5301   -357.1987         174.3081     50.5301   -352.9127
          (    -224.6497    382.6331     -0.6230 ) (    -220.4935    382.9697     -0.6232 )
   14     1    -170.3507     22.9389    146.1204        -166.4579     22.9389    146.4863
          2     -11.2361   -146.3997    -46.4670         -11.2361   -142.1098    -46.4670
          3     174.0673    -50.5301   -357.1987         174.3081    -50.5301   -352.9127
          (    -224.6497    382.6331     -0.6230 ) (    -220.4935    382.9697     -0.6232 )
   15     1    -170.3507    -22.9389    146.1204        -166.4579    -22.9389    146.4863
          2      11.2361   -146.3997     46.4670          11.2361   -142.1098     46.4670
          3     174.0673     50.5301   -357.1987         174.3081     50.5301   -352.9127
          (    -224.6497    382.6331     -0.6230 ) (    -220.4935    382.9697     -0.6232 )
   16     1    -170.3507     22.9389    146.1204        -166.4579     22.9389    146.4863
          2     -11.2361   -146.3997    -46.4670         -11.2361   -142.1098    -46.4670
          3     174.0673    -50.5301   -357.1987         174.3081    -50.5301   -352.9127
          (    -224.6497    382.6331     -0.6230 ) (    -220.4935    382.9697     -0.6232 )
   17     1   -1373.9063   -207.3503    156.1295       -1370.0135   -207.3503    156.4953
          2    -220.4549  -1272.8974   -186.5629        -220.4549  -1268.6076   -186.5629
          3     154.2613   -198.1997  -1422.3614         154.5021   -198.1997  -1418.0754
          (   -1356.3884    588.4768      0.9508 ) (   -1352.2322    588.8037      0.9504 )
   18     1   -1373.9063    207.3503    156.1295       -1370.0135    207.3503    156.4953
          2     220.4549  -1272.8974    186.5629         220.4549  -1268.6076    186.5629
          3     154.2613    198.1997  -1422.3614         154.5021    198.1997  -1418.0754
          (   -1356.3884    588.4768      0.9508 ) (   -1352.2322    588.8037      0.9504 )
   19     1   -1373.9063   -207.3503    156.1295       -1370.0135   -207.3503    156.4953
          2    -220.4549  -1272.8974   -186.5629        -220.4549  -1268.6076   -186.5629
          3     154.2613   -198.1997  -1422.3614         154.5021   -198.1997  -1418.0754
          (   -1356.3884    588.4768      0.9508 ) (   -1352.2322    588.8037      0.9504 )
   20     1   -1373.9063    207.3503    156.1295       -1370.0135    207.3503    156.4953
          2     220.4549  -1272.8974    186.5629         220.4549  -1268.6076    186.5629
          3     154.2613    198.1997  -1422.3614         154.5021    198.1997  -1418.0754
          (   -1356.3884    588.4768      0.9508 ) (   -1352.2322    588.8037      0.9504 )
   21     1   -1302.9155      0.0000   -232.5545       -1299.0228      0.0000   -232.1886
          2       0.0000  -1504.8998     -0.0000           0.0000  -1500.6099     -0.0000
          3    -238.3154      0.0000  -1338.4310        -238.0746      0.0000  -1334.1449
          (   -1382.0821    472.2074      0.7803 ) (   -1377.9259    471.5730      0.7805 )
   22     1   -1302.9155      0.0000   -232.5545       -1299.0228      0.0000   -232.1886
          2       0.0000  -1504.8998     -0.0000           0.0000  -1500.6099     -0.0000
          3    -238.3154      0.0000  -1338.4310        -238.0746      0.0000  -1334.1449
          (   -1382.0821    472.2074      0.7803 ) (   -1377.9259    471.5730      0.7805 )
   23     1    3293.0642      0.0000    -19.1281        3296.9570      0.0000    -18.7622
          2       0.0000   3236.5286     -0.0000           0.0000   3240.8185     -0.0000
          3     -17.6085      0.0000   3312.3843         -17.3677      0.0000   3316.6703
          (    3280.6590     86.9492     -0.0453 ) (    3284.8153     86.5742     -0.0492 )
   24     1    3293.0642      0.0000    -19.1281        3296.9570      0.0000    -18.7622
          2       0.0000   3236.5286     -0.0000           0.0000   3240.8185     -0.0000
          3     -17.6085      0.0000   3312.3843         -17.3677      0.0000   3316.6703
          (    3280.6590     86.9492     -0.0453 ) (    3284.8153     86.5742     -0.0492 )
```

The susceptibility's mean is -80.1. For a cell of 320.0 Å³ that is -0.416×10⁻⁶ by volume, so the sample's own field adds −(8π/3) × (-0.416) = 3.48 ppm. Atom 1's tensor without that term has the diagonal -316.64, -508.93, -741.75, whose mean is -522.44. With the term, and averaged over like atoms, O1 has -518.96 ppm. Like atoms differ by at most 0.00 ppm before they are averaged.

| Site | σ₁₁ | σ₂₂ | σ₃₃ | Isotropic |
| --- | --- | --- | --- | --- |
| O1 | -956.8 | -326.8 | -273.3 | -519.0 |
| O2 | -1226.8 | -1017.2 | 123.8 | -706.8 |
| O3 | -1236.2 | -1175.1 | 160.7 | -750.2 |
| O4 | -524.3 | -229.6 | -204.6 | -319.5 |
| O5 | -452.6 | -141.6 | -69.4 | -221.2 |
| V1 | -1554.2 | -1539.4 | -965.2 | -1352.9 |
| V2 | -1552.9 | -1501.3 | -1081.6 | -1378.6 |
| Rb1 | 3240.2 | 3285.7 | 3326.6 | 3284.1 |

The coarser mesh makes the crystal repeat after at least 16.7 Å, with 24 k-points. On it r²SCAN-L's least direct gap is 2.34 eV. VASP's susceptibility, in 10⁻⁶ cm³ per mole of cells, and its tensors, in ppm, are:

```
Approximate magnetic susceptibility, vGv (10^-6 cm^3/mole)
     1        -66.459678          0.000000        -11.709567
     2          0.000000        -73.031572          0.000000
     3         -9.361314          0.000000        -69.516973

CSA tensor (J. Mason, Solid State Nucl. Magn. Reson. 2, 285 (1993))
  for chemical shielding  (including the isotropic core contribution)
  BDIR labels direction of applied magnetic field (i.e. B0)
  For BDIR==1, B0 along x-axis, etc.
  Induced field listed along cartesian directions for each BDIR
 ------------------------------------------------------------------------------------------
                 EXCLUDING G=0 CONTRIBUTION              INCLUDING G=0 CONTRIBUTION
 ------------------------------------------------------------------------------------------
  ion  BDIR            X           Y           Z                X           Y           Z
          (   iso_shield        span        skew ) (   iso_shield        span        skew )
 ------------------------------------------------------------------------------------------
    1     1    -315.8833     -1.7891     29.4781        -312.1751     -1.7891     29.8776
          2      59.1046   -508.7640    293.7142          59.1046   -504.7910    293.7142
          3     -31.0023    333.8618   -741.9232         -30.7489    333.8618   -738.0130
          (    -522.1902    683.7332     -0.8466 ) (    -518.3264    683.8382     -0.8453 )
    2     1    -315.8833      1.7891     29.4781        -312.1751      1.7891     29.8776
          2     -59.1046   -508.7640   -293.7142         -59.1046   -504.7910   -293.7142
          3     -31.0023   -333.8618   -741.9232         -30.7489   -333.8618   -738.0130
          (    -522.1902    683.7332     -0.8466 ) (    -518.3264    683.8382     -0.8453 )
    3     1    -315.8833     -1.7891     29.4781        -312.1751     -1.7891     29.8776
          2      59.1046   -508.7640    293.7142          59.1046   -504.7910    293.7142
          3     -31.0023    333.8618   -741.9232         -30.7489    333.8618   -738.0130
          (    -522.1902    683.7332     -0.8466 ) (    -518.3264    683.8382     -0.8453 )
    4     1    -315.8833      1.7891     29.4781        -312.1751      1.7891     29.8776
          2     -59.1046   -508.7640   -293.7142         -59.1046   -504.7910   -293.7142
          3     -31.0023   -333.8618   -741.9232         -30.7489   -333.8618   -738.0130
          (    -522.1902    683.7332     -0.8466 ) (    -518.3264    683.8382     -0.8453 )
    5     1   -1076.5508   -236.3533    331.9754       -1072.8426   -236.3533    332.3750
          2    -236.1271   -565.5051   -501.1207        -236.1271   -561.5321   -501.1207
          3     343.7156   -512.0068   -489.3960         343.9690   -512.0068   -485.4858
          (    -710.4840   1350.8250      0.6897 ) (    -706.6202   1351.3887      0.6890 )
    6     1   -1076.5508    236.3533    331.9754       -1072.8426    236.3533    332.3750
          2     236.1271   -565.5051    501.1207         236.1271   -561.5321    501.1207
          3     343.7156    512.0068   -489.3960         343.9690    512.0068   -485.4858
          (    -710.4840   1350.8250      0.6897 ) (    -706.6202   1351.3887      0.6890 )
    7     1   -1076.5508   -236.3533    331.9754       -1072.8426   -236.3533    332.3750
          2    -236.1271   -565.5051   -501.1207        -236.1271   -561.5321   -501.1207
          3     343.7156   -512.0068   -489.3960         343.9690   -512.0068   -485.4858
          (    -710.4840   1350.8250      0.6897 ) (    -706.6202   1351.3887      0.6890 )
    8     1   -1076.5508    236.3533    331.9754       -1072.8426    236.3533    332.3750
          2     236.1271   -565.5051    501.1207         236.1271   -561.5321    501.1207
          3     343.7156    512.0068   -489.3960         343.9690    512.0068   -485.4858
          (    -710.4840   1350.8250      0.6897 ) (    -706.6202   1351.3887      0.6890 )
    9     1    -523.2900      0.0000   -692.2225        -519.5818      0.0000   -691.8229
          2       0.0000  -1178.3644      0.0000           0.0000  -1174.3913      0.0000
          3    -705.2707      0.0000   -558.0777        -705.0172      0.0000   -554.1676
          (    -753.2440   1397.9261      0.9123 ) (    -749.3802   1397.2682      0.9125 )
   10     1    -523.2900      0.0000   -692.2225        -519.5818      0.0000   -691.8229
          2       0.0000  -1178.3644      0.0000           0.0000  -1174.3913      0.0000
          3    -705.2707      0.0000   -558.0777        -705.0172      0.0000   -554.1676
          (    -753.2440   1397.9261      0.9123 ) (    -749.3802   1397.2682      0.9125 )
   11     1    -332.5716      0.0000    -86.8007        -328.8634      0.0000    -86.4011
          2       0.0000   -208.2001     -0.0000           0.0000   -204.2271     -0.0000
          3    -191.9903      0.0000   -427.1505        -191.7369      0.0000   -423.2403
          (    -322.6407    318.8594     -0.8466 ) (    -318.7769    318.6816     -0.8433 )
   12     1    -332.5716      0.0000    -86.8007        -328.8634      0.0000    -86.4011
          2       0.0000   -208.2001      0.0000           0.0000   -204.2271      0.0000
          3    -191.9903      0.0000   -427.1505        -191.7369      0.0000   -423.2403
          (    -322.6407    318.8594     -0.8466 ) (    -318.7769    318.6816     -0.8433 )
   13     1    -170.4256    -22.9977    146.4529        -166.7174    -22.9977    146.8525
          2      11.1081   -146.3240     46.4966          11.1081   -142.3509     46.4966
          3     175.2789     50.0940   -358.2561         175.5323     50.0940   -354.3459
          (    -225.0019    384.2728     -0.6240 ) (    -221.1381    384.7337     -0.6240 )
   14     1    -170.4256     22.9977    146.4529        -166.7174     22.9977    146.8525
          2     -11.1081   -146.3240    -46.4966         -11.1081   -142.3509    -46.4966
          3     175.2789    -50.0940   -358.2561         175.5323    -50.0940   -354.3459
          (    -225.0019    384.2728     -0.6240 ) (    -221.1381    384.7337     -0.6240 )
   15     1    -170.4256    -22.9977    146.4529        -166.7174    -22.9977    146.8525
          2      11.1081   -146.3240     46.4966          11.1081   -142.3509     46.4966
          3     175.2789     50.0940   -358.2561         175.5323     50.0940   -354.3459
          (    -225.0019    384.2728     -0.6240 ) (    -221.1381    384.7337     -0.6240 )
   16     1    -170.4256     22.9977    146.4529        -166.7174     22.9977    146.8525
          2     -11.1081   -146.3240    -46.4966         -11.1081   -142.3509    -46.4966
          3     175.2789    -50.0940   -358.2561         175.5323    -50.0940   -354.3459
          (    -225.0019    384.2728     -0.6240 ) (    -221.1381    384.7337     -0.6240 )
   17     1   -1374.4085   -207.4483    155.9887       -1370.7003   -207.4483    156.3883
          2    -220.4134  -1273.1982   -186.9510        -220.4134  -1269.2251   -186.9510
          3     154.7416   -197.9953  -1422.9363         154.9951   -197.9953  -1419.0261
          (   -1356.8476    588.9232      0.9499 ) (   -1352.9838    589.3286      0.9491 )
   18     1   -1374.4085    207.4483    155.9887       -1370.7003    207.4483    156.3883
          2     220.4134  -1273.1982    186.9510         220.4134  -1269.2251    186.9510
          3     154.7416    197.9953  -1422.9363         154.9951    197.9953  -1419.0261
          (   -1356.8476    588.9232      0.9499 ) (   -1352.9838    589.3286      0.9491 )
   19     1   -1374.4085   -207.4483    155.9887       -1370.7003   -207.4483    156.3883
          2    -220.4134  -1273.1982   -186.9510        -220.4134  -1269.2251   -186.9510
          3     154.7416   -197.9953  -1422.9363         154.9951   -197.9953  -1419.0261
          (   -1356.8476    588.9232      0.9499 ) (   -1352.9838    589.3286      0.9491 )
   20     1   -1374.4085    207.4483    155.9887       -1370.7003    207.4483    156.3883
          2     220.4134  -1273.1982    186.9510         220.4134  -1269.2251    186.9510
          3     154.7416    197.9953  -1422.9363         154.9951    197.9953  -1419.0261
          (   -1356.8476    588.9232      0.9499 ) (   -1352.9838    589.3286      0.9491 )
   21     1   -1304.1377      0.0000   -232.5919       -1300.4295      0.0000   -232.1923
          2       0.0000  -1505.0125     -0.0000           0.0000  -1501.0395     -0.0000
          3    -238.0789     -0.0000  -1340.2584        -237.8254     -0.0000  -1336.3482
          (   -1383.1362    472.0547      0.7745 ) (   -1379.2724    471.3882      0.7749 )
   22     1   -1304.1377      0.0000   -232.5919       -1300.4295      0.0000   -232.1923
          2       0.0000  -1505.0125     -0.0000           0.0000  -1501.0395     -0.0000
          3    -238.0789     -0.0000  -1340.2584        -237.8254     -0.0000  -1336.3482
          (   -1383.1362    472.0547      0.7745 ) (   -1379.2724    471.3882      0.7749 )
   23     1    3293.6687      0.0000    -19.2519        3297.3769      0.0000    -18.8523
          2       0.0000   3237.0794      0.0000           0.0000   3241.0524      0.0000
          3     -17.2622      0.0000   3313.6824         -17.0088      0.0000   3317.5926
          (    3281.4768     87.4158     -0.0473 ) (    3285.3406     87.0157     -0.0538 )
   24     1    3293.6687      0.0000    -19.2519        3297.3769      0.0000    -18.8523
          2       0.0000   3237.0794      0.0000           0.0000   3241.0524      0.0000
          3     -17.2622      0.0000   3313.6824         -17.0088      0.0000   3317.5926
          (    3281.4768     87.4158     -0.0473 ) (    3285.3406     87.0157     -0.0538 )
```

The susceptibility's mean is -69.7. For a cell of 320.0 Å³ that is -0.362×10⁻⁶ by volume, so the sample's own field adds −(8π/3) × (-0.362) = 3.03 ppm. Atom 1's tensor without that term has the diagonal -315.88, -508.76, -741.92, whose mean is -522.19. With the term, and averaged over like atoms, O1 has -519.16 ppm. Like atoms differ by at most 0.00 ppm before they are averaged.

| Site | σ₁₁ | σ₂₂ | σ₃₃ | Isotropic |
| --- | --- | --- | --- | --- |
| O1 | -957.4 | -326.5 | -273.5 | -519.2 |
| O2 | -1228.1 | -1017.8 | 123.5 | -707.5 |
| O3 | -1236.2 | -1175.2 | 160.8 | -750.2 |
| O4 | -523.6 | -230.2 | -205.0 | -319.6 |
| O5 | -454.5 | -141.9 | -69.5 | -222.0 |
| V1 | -1555.4 | -1540.2 | -965.9 | -1353.8 |
| V2 | -1554.8 | -1501.8 | -1083.7 | -1380.1 |
| Rb1 | 3240.3 | 3286.2 | 3327.1 | 3284.5 |

| Site | Atoms | Isotropic shielding (ppm) | Span (ppm) | Skew |
| --- | --- | --- | --- | --- |
| O1 | 4 | -519.0 ± 0.2 | 683.5 ± 0.4 | -0.84 |
| O2 | 4 | -706.8 ± 0.7 | 1350.5 ± 1.0 | +0.69 |
| O3 | 2 | -750.2 ± <0.1 | 1396.9 ± 0.1 | +0.91 |
| O4 | 2 | -319.5 ± 0.1 | 319.7 ± 1.1 | -0.84 |
| O5 | 4 | -221.2 ± 0.8 | 383.2 ± 1.8 | -0.62 |
| V1 | 4 | -1352.9 ± 0.9 | 589.0 ± 0.5 | +0.95 |
| V2 | 2 | -1378.6 ± 1.5 | 471.3 ± 0.2 | +0.78 |
| Rb1 | 2 | 3284.1 ± 0.4 | 86.4 ± 0.4 | -0.05 |

### RbVO3, a competing phase

Within 0.02 Å its space group is Pbcm, and its cell of 20 atoms has these vectors in Å, which fix x, y and z: a₁ = (-5.2140, 0.0000, 0.0000); a₂ = (0.0000, 0.0000, -5.6756); a₃ = (0.0000, -11.2765, 0.0000). Each atom's number in VASP's tables for this cell (a supercell has its own), its site and its fractional coordinates are:

```
  1 O1    0.56883 0.50000 0.25000
  2 O1    0.43117 0.00000 0.75000
  3 O1    0.43117 0.50000 0.75000
  4 O1    0.56883 0.00000 0.25000
  5 O2    0.40400 0.25000 0.96653
  6 O2    0.40400 0.75000 0.53347
  7 O2    0.59600 0.75000 0.03347
  8 O2    0.59600 0.25000 0.46653
  9 O3    0.14871 0.25000 0.34813
 10 O3    0.14871 0.75000 0.15187
 11 O3    0.85129 0.75000 0.65187
 12 O3    0.85129 0.25000 0.84813
 13 V1    0.53673 0.25000 0.83522
 14 V1    0.53673 0.75000 0.66478
 15 V1    0.46327 0.75000 0.16478
 16 V1    0.46327 0.25000 0.33522
 17 Rb1   0.06805 0.25000 0.60047
 18 Rb1   0.06805 0.75000 0.89953
 19 Rb1   0.93195 0.75000 0.39953
 20 Rb1   0.93195 0.25000 0.10047
```

| Site | Atoms in the cell | Neighbours (within 1.2 times either atom's nearest, as they are or scaled by covalent radii, with no atom but hydrogen between; a cation among anions lists only those) |
| --- | --- | --- |
| O1 | 4 | 2 V at 1.80 Å; 2 Rb at 2.91 Å |
| O2 | 4 | 1 V at 1.63 Å; 4 Rb at 2.89–3.42 Å |
| O3 | 4 | 1 V at 1.65 Å; 4 Rb at 2.88–3.11 Å |
| V1 | 4 | 4 O at 1.63–1.80 Å |
| Rb1 | 4 | 10 O at 2.88–3.42 Å |

The main mesh makes the crystal repeat after at least 33.8 Å, with 126 k-points. On it r²SCAN-L's least direct gap is 3.24 eV. VASP's susceptibility, in 10⁻⁶ cm³ per mole of cells, and its tensors, in ppm, are:

```
Approximate magnetic susceptibility, vGv (10^-6 cm^3/mole)
     1       -122.024932          0.000000          0.000000
     2          0.000000       -114.666088          0.000000
     3          0.000000          0.000000       -136.522808

CSA tensor (J. Mason, Solid State Nucl. Magn. Reson. 2, 285 (1993))
  for chemical shielding  (including the isotropic core contribution)
  BDIR labels direction of applied magnetic field (i.e. B0)
  For BDIR==1, B0 along x-axis, etc.
  Induced field listed along cartesian directions for each BDIR
 ------------------------------------------------------------------------------------------
                 EXCLUDING G=0 CONTRIBUTION              INCLUDING G=0 CONTRIBUTION
 ------------------------------------------------------------------------------------------
  ion  BDIR            X           Y           Z                X           Y           Z
          (   iso_shield        span        skew ) (   iso_shield        span        skew )
 ------------------------------------------------------------------------------------------
    1     1    -444.9650      0.0000     -0.0000        -438.4845      0.0000     -0.0000
          2       0.0000   -234.3892    -39.8637           0.0000   -228.3014    -39.8637
          3      -0.0000    -97.7031    -47.9040          -0.0000    -97.7031    -41.0479
          (    -242.4194    419.6861      0.1043 ) (    -235.9446    419.9869      0.1065 )
    2     1    -444.9650      0.0000      0.0000        -438.4845      0.0000      0.0000
          2       0.0000   -234.3892     39.8637           0.0000   -228.3014     39.8637
          3       0.0000     97.7031    -47.9040           0.0000     97.7031    -41.0479
          (    -242.4194    419.6861      0.1043 ) (    -235.9446    419.9869      0.1065 )
    3     1    -444.9650      0.0000      0.0000        -438.4845      0.0000      0.0000
          2       0.0000   -234.3892    -39.8637           0.0000   -228.3014    -39.8637
          3      -0.0000    -97.7031    -47.9040          -0.0000    -97.7031    -41.0479
          (    -242.4194    419.6861      0.1043 ) (    -235.9446    419.9869      0.1065 )
    4     1    -444.9650      0.0000      0.0000        -438.4845      0.0000      0.0000
          2       0.0000   -234.3892     39.8637           0.0000   -228.3014     39.8637
          3       0.0000     97.7031    -47.9040           0.0000     97.7031    -41.0479
          (    -242.4194    419.6861      0.1043 ) (    -235.9446    419.9869      0.1065 )
    5     1    -951.5870   -471.0222     -0.0000        -945.1065   -471.0222     -0.0000
          2    -445.3333   -258.2121     -0.0000        -445.3333   -252.1244     -0.0000
          3       0.0000      0.0000   -682.2606           0.0000      0.0000   -675.4045
          (    -630.6866   1149.1198      0.1346 ) (    -624.2118   1148.8828      0.1337 )
    6     1    -951.5870    471.0222      0.0000        -945.1065    471.0222      0.0000
          2     445.3333   -258.2121      0.0000         445.3333   -252.1244      0.0000
          3       0.0000     -0.0000   -682.2606           0.0000     -0.0000   -675.4045
          (    -630.6866   1149.1198      0.1346 ) (    -624.2118   1148.8828      0.1337 )
    7     1    -951.5870   -471.0222      0.0000        -945.1065   -471.0222      0.0000
          2    -445.3333   -258.2121     -0.0000        -445.3333   -252.1244     -0.0000
          3      -0.0000      0.0000   -682.2606          -0.0000      0.0000   -675.4045
          (    -630.6866   1149.1198      0.1346 ) (    -624.2118   1148.8828      0.1337 )
    8     1    -951.5870    471.0222      0.0000        -945.1065    471.0222      0.0000
          2     445.3333   -258.2121     -0.0000         445.3333   -252.1244     -0.0000
          3       0.0000      0.0000   -682.2606           0.0000      0.0000   -675.4045
          (    -630.6866   1149.1198      0.1346 ) (    -624.2118   1148.8828      0.1337 )
    9     1     -12.7545    -99.8563      0.0000          -6.2740    -99.8563      0.0000
          2     -40.0161  -1094.6081     -0.0000         -40.0161  -1088.5204     -0.0000
          3       0.0000     -0.0000   -580.3320           0.0000     -0.0000   -573.4759
          (    -562.5649   1090.8582      0.0489 ) (    -556.0901   1091.2477      0.0478 )
   10     1     -12.7545     99.8563      0.0000          -6.2740     99.8563      0.0000
          2      40.0161  -1094.6081     -0.0000          40.0161  -1088.5204     -0.0000
          3      -0.0000      0.0000   -580.3320          -0.0000      0.0000   -573.4759
          (    -562.5649   1090.8582      0.0489 ) (    -556.0901   1091.2477      0.0478 )
   11     1     -12.7545    -99.8563      0.0000          -6.2740    -99.8563      0.0000
          2     -40.0161  -1094.6081     -0.0000         -40.0161  -1088.5204     -0.0000
          3      -0.0000     -0.0000   -580.3320          -0.0000     -0.0000   -573.4759
          (    -562.5649   1090.8582      0.0489 ) (    -556.0901   1091.2477      0.0478 )
   12     1     -12.7545     99.8563      0.0000          -6.2740     99.8563      0.0000
          2      40.0161  -1094.6081     -0.0000          40.0161  -1088.5204     -0.0000
          3       0.0000      0.0000   -580.3320           0.0000      0.0000   -573.4759
          (    -562.5649   1090.8582      0.0489 ) (    -556.0901   1091.2477      0.0478 )
   13     1   -1164.3446   -161.4343     -0.0000       -1157.8641   -161.4343     -0.0000
          2    -116.1172  -1388.9951     -0.0000        -116.1172  -1382.9074     -0.0000
          3       0.0000      0.0000  -1392.0378           0.0000      0.0000  -1385.1816
          (   -1315.1258    357.0752      0.6462 ) (   -1308.6510    357.3224      0.6425 )
   14     1   -1164.3446    161.4343      0.0000       -1157.8641    161.4343      0.0000
          2     116.1172  -1388.9951      0.0000         116.1172  -1382.9074      0.0000
          3       0.0000     -0.0000  -1392.0378           0.0000     -0.0000  -1385.1816
          (   -1315.1258    357.0752      0.6462 ) (   -1308.6510    357.3224      0.6425 )
   15     1   -1164.3446   -161.4343      0.0000       -1157.8641   -161.4343      0.0000
          2    -116.1172  -1388.9951     -0.0000        -116.1172  -1382.9074     -0.0000
          3       0.0000      0.0000  -1392.0378           0.0000      0.0000  -1385.1816
          (   -1315.1258    357.0752      0.6462 ) (   -1308.6510    357.3224      0.6425 )
   16     1   -1164.3446    161.4343     -0.0000       -1157.8641    161.4343     -0.0000
          2     116.1172  -1388.9951      0.0000         116.1172  -1382.9074      0.0000
          3       0.0000     -0.0000  -1392.0378           0.0000     -0.0000  -1385.1816
          (   -1315.1258    357.0752      0.6462 ) (   -1308.6510    357.3224      0.6425 )
   17     1    3238.4891    -43.3316     -0.0000        3244.9696    -43.3316     -0.0000
          2     -14.1047   3249.4446      0.0000         -14.1047   3255.5323      0.0000
          3       0.0000      0.0000   3276.5920           0.0000      0.0000   3283.4481
          (    3254.8419     61.8611     -0.8904 ) (    3261.3167     62.3969     -0.8719 )
   18     1    3238.4891     43.3316      0.0000        3244.9696     43.3316      0.0000
          2      14.1047   3249.4446      0.0000          14.1047   3255.5323      0.0000
          3       0.0000     -0.0000   3276.5920           0.0000     -0.0000   3283.4481
          (    3254.8419     61.8611     -0.8904 ) (    3261.3167     62.3969     -0.8719 )
   19     1    3238.4891    -43.3316     -0.0000        3244.9696    -43.3316     -0.0000
          2     -14.1047   3249.4446      0.0000         -14.1047   3255.5323      0.0000
          3       0.0000     -0.0000   3276.5920           0.0000     -0.0000   3283.4481
          (    3254.8419     61.8611     -0.8904 ) (    3261.3167     62.3969     -0.8719 )
   20     1    3238.4891     43.3316      0.0000        3244.9696     43.3316      0.0000
          2      14.1047   3249.4446      0.0000          14.1047   3255.5323      0.0000
          3       0.0000     -0.0000   3276.5920           0.0000     -0.0000   3283.4481
          (    3254.8419     61.8611     -0.8904 ) (    3261.3167     62.3969     -0.8719 )
```

The susceptibility's mean is -124.4. For a cell of 333.7 Å³ that is -0.619×10⁻⁶ by volume, so the sample's own field adds −(8π/3) × (-0.619) = 5.19 ppm. Atom 1's tensor without that term has the diagonal -444.96, -234.39, -47.90, whose mean is -242.42. With the term, and averaged over like atoms, O1 has -237.23 ppm. Like atoms differ by at most 0.00 ppm before they are averaged.

| Site | σ₁₁ | σ₂₂ | σ₃₃ | Isotropic |
| --- | --- | --- | --- | --- |
| O1 | -439.9 | -252.1 | -19.7 | -237.2 |
| O2 | -1174.4 | -676.6 | -25.5 | -625.5 |
| O3 | -1094.3 | -574.6 | -3.2 | -557.4 |
| V1 | -1450.4 | -1386.3 | -1093.1 | -1309.9 |
| Rb1 | 3219.7 | 3278.1 | 3282.3 | 3260.0 |

The coarser mesh makes the crystal repeat after at least 22.6 Å, with 40 k-points. On it r²SCAN-L's least direct gap is 3.27 eV. VASP's susceptibility, in 10⁻⁶ cm³ per mole of cells, and its tensors, in ppm, are:

```
Approximate magnetic susceptibility, vGv (10^-6 cm^3/mole)
     1       -117.911899          0.000000          0.000000
     2          0.000000       -110.298859          0.000000
     3          0.000000          0.000000       -128.982253

CSA tensor (J. Mason, Solid State Nucl. Magn. Reson. 2, 285 (1993))
  for chemical shielding  (including the isotropic core contribution)
  BDIR labels direction of applied magnetic field (i.e. B0)
  For BDIR==1, B0 along x-axis, etc.
  Induced field listed along cartesian directions for each BDIR
 ------------------------------------------------------------------------------------------
                 EXCLUDING G=0 CONTRIBUTION              INCLUDING G=0 CONTRIBUTION
 ------------------------------------------------------------------------------------------
  ion  BDIR            X           Y           Z                X           Y           Z
          (   iso_shield        span        skew ) (   iso_shield        span        skew )
 ------------------------------------------------------------------------------------------
    1     1    -445.0246      0.0000      0.0000        -438.5980      0.0000      0.0000
          2      -0.0000   -234.4069    -39.8335          -0.0000   -228.3636    -39.8335
          3       0.0000    -97.7087    -47.9121           0.0000    -97.7087    -41.1943
          (    -242.4479    419.7294      0.1042 ) (    -236.0520    419.9550      0.1062 )
    2     1    -445.0246     -0.0000      0.0000        -438.5980     -0.0000      0.0000
          2       0.0000   -234.4069     39.8335           0.0000   -228.3636     39.8335
          3      -0.0000     97.7087    -47.9121          -0.0000     97.7087    -41.1943
          (    -242.4479    419.7294      0.1042 ) (    -236.0520    419.9550      0.1062 )
    3     1    -445.0246      0.0000      0.0000        -438.5980      0.0000      0.0000
          2      -0.0000   -234.4069    -39.8335          -0.0000   -228.3636    -39.8335
          3       0.0000    -97.7087    -47.9121           0.0000    -97.7087    -41.1943
          (    -242.4479    419.7294      0.1042 ) (    -236.0520    419.9550      0.1062 )
    4     1    -445.0246     -0.0000      0.0000        -438.5980     -0.0000      0.0000
          2       0.0000   -234.4069     39.8335           0.0000   -228.3636     39.8335
          3      -0.0000     97.7087    -47.9121          -0.0000     97.7087    -41.1943
          (    -242.4479    419.7294      0.1042 ) (    -236.0520    419.9550      0.1062 )
    5     1    -951.6639   -471.3726      0.0000        -945.2373   -471.3726      0.0000
          2    -445.3875   -258.2232      0.0000        -445.3875   -252.1798      0.0000
          3       0.0000      0.0000   -682.3056           0.0000      0.0000   -675.5878
          (    -630.7309   1149.4821      0.1346 ) (    -624.3350   1149.2510      0.1338 )
    6     1    -951.6639    471.3726     -0.0000        -945.2373    471.3726     -0.0000
          2     445.3875   -258.2232      0.0000         445.3875   -252.1798      0.0000
          3       0.0000      0.0000   -682.3056          -0.0000      0.0000   -675.5878
          (    -630.7309   1149.4821      0.1346 ) (    -624.3350   1149.2510      0.1338 )
    7     1    -951.6639   -471.3726      0.0000        -945.2373   -471.3726      0.0000
          2    -445.3875   -258.2232      0.0000        -445.3875   -252.1798      0.0000
          3       0.0000      0.0000   -682.3056           0.0000      0.0000   -675.5878
          (    -630.7309   1149.4821      0.1346 ) (    -624.3350   1149.2510      0.1338 )
    8     1    -951.6639    471.3726     -0.0000        -945.2373    471.3726     -0.0000
          2     445.3875   -258.2232      0.0000         445.3875   -252.1798      0.0000
          3      -0.0000      0.0000   -682.3056          -0.0000      0.0000   -675.5878
          (    -630.7309   1149.4821      0.1346 ) (    -624.3350   1149.2510      0.1338 )
    9     1     -12.7422    -99.8660     -0.0000          -6.3156    -99.8660     -0.0000
          2     -39.9755  -1094.6275     -0.0000         -39.9755  -1088.5842     -0.0000
          3       0.0000      0.0000   -580.3995          -0.0000      0.0000   -573.6818
          (    -562.5898   1090.8856      0.0490 ) (    -556.1939   1091.2657      0.0481 )
   10     1     -12.7422     99.8660      0.0000          -6.3156     99.8660      0.0000
          2      39.9755  -1094.6275      0.0000          39.9755  -1088.5842      0.0000
          3      -0.0000      0.0000   -580.3995          -0.0000      0.0000   -573.6818
          (    -562.5898   1090.8856      0.0490 ) (    -556.1939   1091.2657      0.0481 )
   11     1     -12.7422    -99.8660     -0.0000          -6.3156    -99.8660     -0.0000
          2     -39.9755  -1094.6275      0.0000         -39.9755  -1088.5842      0.0000
          3       0.0000      0.0000   -580.3995           0.0000      0.0000   -573.6818
          (    -562.5898   1090.8856      0.0490 ) (    -556.1939   1091.2657      0.0481 )
   12     1     -12.7422     99.8660      0.0000          -6.3156     99.8660      0.0000
          2      39.9755  -1094.6275      0.0000          39.9755  -1088.5842      0.0000
          3       0.0000      0.0000   -580.3995           0.0000      0.0000   -573.6818
          (    -562.5898   1090.8856      0.0490 ) (    -556.1939   1091.2657      0.0481 )
   13     1   -1164.4138   -161.4586     -0.0000       -1157.9872   -161.4586     -0.0000
          2    -116.1910  -1389.0150      0.0000        -116.1910  -1382.9717      0.0000
          3      -0.0000     -0.0000  -1392.0743          -0.0000     -0.0000  -1385.3565
          (   -1315.1677    357.1205      0.6461 ) (   -1308.7718    357.3616      0.6429 )
   14     1   -1164.4138    161.4586      0.0000       -1157.9872    161.4586      0.0000
          2     116.1910  -1389.0150     -0.0000         116.1910  -1382.9717     -0.0000
          3      -0.0000      0.0000  -1392.0743          -0.0000      0.0000  -1385.3565
          (   -1315.1677    357.1205      0.6461 ) (   -1308.7718    357.3616      0.6429 )
   15     1   -1164.4138   -161.4586     -0.0000       -1157.9872   -161.4586     -0.0000
          2    -116.1910  -1389.0150      0.0000        -116.1910  -1382.9717      0.0000
          3       0.0000      0.0000  -1392.0743          -0.0000      0.0000  -1385.3565
          (   -1315.1677    357.1205      0.6461 ) (   -1308.7718    357.3616      0.6429 )
   16     1   -1164.4138    161.4586     -0.0000       -1157.9872    161.4586     -0.0000
          2     116.1910  -1389.0150      0.0000         116.1910  -1382.9717      0.0000
          3      -0.0000     -0.0000  -1392.0743          -0.0000     -0.0000  -1385.3565
          (   -1315.1677    357.1205      0.6461 ) (   -1308.7718    357.3616      0.6429 )
   17     1    3238.4997    -43.3132     -0.0000        3244.9263    -43.3132     -0.0000
          2     -14.0979   3249.4917     -0.0000         -14.0979   3255.5350     -0.0000
          3       0.0000      0.0000   3276.5831           0.0000      0.0000   3283.3009
          (    3254.8582     61.8143     -0.8913 ) (    3261.2541     62.2617     -0.8754 )
   18     1    3238.4997     43.3132     -0.0000        3244.9263     43.3132     -0.0000
          2      14.0979   3249.4917     -0.0000          14.0979   3255.5350     -0.0000
          3       0.0000     -0.0000   3276.5831          -0.0000     -0.0000   3283.3009
          (    3254.8582     61.8143     -0.8913 ) (    3261.2541     62.2617     -0.8754 )
   19     1    3238.4997    -43.3132      0.0000        3244.9263    -43.3132      0.0000
          2     -14.0979   3249.4917     -0.0000         -14.0979   3255.5350     -0.0000
          3      -0.0000     -0.0000   3276.5831          -0.0000     -0.0000   3283.3009
          (    3254.8582     61.8143     -0.8913 ) (    3261.2541     62.2617     -0.8754 )
   20     1    3238.4997     43.3132      0.0000        3244.9263     43.3132      0.0000
          2      14.0979   3249.4917     -0.0000          14.0979   3255.5350     -0.0000
          3       0.0000     -0.0000   3276.5831           0.0000     -0.0000   3283.3009
          (    3254.8582     61.8143     -0.8913 ) (    3261.2541     62.2617     -0.8754 )
```

The susceptibility's mean is -119.1. For a cell of 333.7 Å³ that is -0.592×10⁻⁶ by volume, so the sample's own field adds −(8π/3) × (-0.592) = 4.96 ppm. Atom 1's tensor without that term has the diagonal -445.02, -234.41, -47.91, whose mean is -242.45. With the term, and averaged over like atoms, O1 has -237.48 ppm. Like atoms differ by at most 0.00 ppm before they are averaged.

| Site | σ₁₁ | σ₂₂ | σ₃₃ | Isotropic |
| --- | --- | --- | --- | --- |
| O1 | -440.1 | -252.3 | -20.0 | -237.5 |
| O2 | -1174.8 | -676.9 | -25.5 | -625.8 |
| O3 | -1094.5 | -575.0 | -3.3 | -557.6 |
| V1 | -1450.6 | -1386.7 | -1093.3 | -1310.2 |
| Rb1 | 3219.6 | 3278.0 | 3282.0 | 3259.8 |

| Site | Atoms | Isotropic shielding (ppm) | Span (ppm) | Skew |
| --- | --- | --- | --- | --- |
| O1 | 4 | -237.2 ± 0.3 | 420.2 ± 0.1 | +0.11 |
| O2 | 4 | -625.5 ± 0.3 | 1148.9 ± 0.4 | +0.13 |
| O3 | 4 | -557.4 ± 0.2 | 1091.2 ± <0.1 | +0.05 |
| V1 | 4 | -1309.9 ± 0.3 | 357.3 ± 0.1 | +0.64 |
| Rb1 | 4 | 3260.0 ± 0.2 | 62.6 ± 0.2 | -0.87 |

### KVO3, a competing phase

Within 0.02 Å its space group is Pbcm, and its cell of 20 atoms has these vectors in Å, which fix x, y and z: a₁ = (-5.1103, 0.0000, 0.0000); a₂ = (0.0000, 0.0000, -5.6150); a₃ = (0.0000, -10.5756, 0.0000). Each atom's number in VASP's tables for this cell (a supercell has its own), its site and its fractional coordinates are:

```
  1 O1    0.60047 0.25000 0.98239
  2 O1    0.60047 0.75000 0.51761
  3 O1    0.39953 0.75000 0.01761
  4 O1    0.39953 0.25000 0.48239
  5 O2    0.15019 0.25000 0.85045
  6 O2    0.15019 0.75000 0.64955
  7 O2    0.84981 0.75000 0.14955
  8 O2    0.84981 0.25000 0.35045
  9 O3    0.41295 0.00000 0.25000
 10 O3    0.58705 0.50000 0.75000
 11 O3    0.58705 0.00000 0.75000
 12 O3    0.41295 0.50000 0.25000
 13 K1    0.93784 0.25000 0.60425
 14 K1    0.93784 0.75000 0.89575
 15 K1    0.06216 0.75000 0.39575
 16 K1    0.06216 0.25000 0.10425
 17 V1    0.52771 0.25000 0.34074
 18 V1    0.52771 0.75000 0.15926
 19 V1    0.47229 0.75000 0.65926
 20 V1    0.47229 0.25000 0.84074
```

| Site | Atoms in the cell | Neighbours (within 1.2 times either atom's nearest, as they are or scaled by covalent radii, with no atom but hydrogen between; a cation among anions lists only those) |
| --- | --- | --- |
| O1 | 4 | 1 V at 1.63 Å; 2 K at 2.69–3.04 Å |
| O2 | 4 | 1 V at 1.65 Å; 4 K at 2.72–3.05 Å |
| O3 | 4 | 2 V at 1.80 Å; 2 K at 2.75 Å |
| K1 | 4 | 8 O at 2.69–3.05 Å |
| V1 | 4 | 4 O at 1.63–1.80 Å |

The main mesh makes the crystal repeat after at least 31.7 Å, with 126 k-points. On it r²SCAN-L's least direct gap is 3.21 eV. VASP's susceptibility, in 10⁻⁶ cm³ per mole of cells, and its tensors, in ppm, are:

```
Approximate magnetic susceptibility, vGv (10^-6 cm^3/mole)
     1        -86.349831          0.000000          0.000000
     2          0.000000        -79.629076          0.000000
     3          0.000000          0.000000        -99.693699

CSA tensor (J. Mason, Solid State Nucl. Magn. Reson. 2, 285 (1993))
  for chemical shielding  (including the isotropic core contribution)
  BDIR labels direction of applied magnetic field (i.e. B0)
  For BDIR==1, B0 along x-axis, etc.
  Induced field listed along cartesian directions for each BDIR
 ------------------------------------------------------------------------------------------
                 EXCLUDING G=0 CONTRIBUTION              INCLUDING G=0 CONTRIBUTION
 ------------------------------------------------------------------------------------------
  ion  BDIR            X           Y           Z                X           Y           Z
          (   iso_shield        span        skew ) (   iso_shield        span        skew )
 ------------------------------------------------------------------------------------------
    1     1    -978.0695    445.0144      0.0000        -973.8208    445.0144      0.0000
          2     429.3278   -232.5995      0.0000         429.3278   -228.7581      0.0000
          3       0.0000      0.0000   -673.5491           0.0000      0.0000   -668.8508
          (    -628.0727   1148.9995      0.1187 ) (    -623.8099   1148.7353      0.1176 )
    2     1    -978.0695   -445.0144      0.0000        -973.8208   -445.0144      0.0000
          2    -429.3278   -232.5995      0.0000        -429.3278   -228.7581      0.0000
          3      -0.0000     -0.0000   -673.5491          -0.0000     -0.0000   -668.8508
          (    -628.0727   1148.9995      0.1187 ) (    -623.8099   1148.7353      0.1176 )
    3     1    -978.0695    445.0144      0.0000        -973.8208    445.0144      0.0000
          2     429.3278   -232.5995      0.0000         429.3278   -228.7581      0.0000
          3       0.0000     -0.0000   -673.5491           0.0000     -0.0000   -668.8508
          (    -628.0727   1148.9995      0.1187 ) (    -623.8099   1148.7353      0.1176 )
    4     1    -978.0695   -445.0144      0.0000        -973.8208   -445.0144      0.0000
          2    -429.3278   -232.5995      0.0000        -429.3278   -228.7581      0.0000
          3       0.0000      0.0000   -673.5491           0.0000      0.0000   -668.8508
          (    -628.0727   1148.9995      0.1187 ) (    -623.8099   1148.7353      0.1176 )
    5     1       2.7221    -70.1927      0.0000           6.9708    -70.1927      0.0000
          2      -8.4759  -1089.2715      0.0000          -8.4759  -1085.4301      0.0000
          3       0.0000      0.0000   -568.4747           0.0000      0.0000   -563.7764
          (    -551.6747   1094.8236      0.0460 ) (    -547.4119   1095.2298      0.0448 )
    6     1       2.7221     70.1927      0.0000           6.9708     70.1927      0.0000
          2       8.4759  -1089.2715     -0.0000           8.4759  -1085.4301     -0.0000
          3      -0.0000      0.0000   -568.4747          -0.0000      0.0000   -563.7764
          (    -551.6747   1094.8236      0.0460 ) (    -547.4119   1095.2298      0.0448 )
    7     1       2.7221    -70.1927      0.0000           6.9708    -70.1927      0.0000
          2      -8.4759  -1089.2715      0.0000          -8.4759  -1085.4301      0.0000
          3      -0.0000      0.0000   -568.4747          -0.0000      0.0000   -563.7764
          (    -551.6747   1094.8236      0.0460 ) (    -547.4119   1095.2298      0.0448 )
    8     1       2.7221     70.1927      0.0000           6.9708     70.1927      0.0000
          2       8.4759  -1089.2715     -0.0000           8.4759  -1085.4301     -0.0000
          3       0.0000      0.0000   -568.4747           0.0000      0.0000   -563.7764
          (    -551.6747   1094.8236      0.0460 ) (    -547.4119   1095.2298      0.0448 )
    9     1    -449.4893      0.0000      0.0000        -445.2406      0.0000      0.0000
          2       0.0000   -250.4471     38.3970           0.0000   -246.6057     38.3970
          3       0.0000     99.1455    -52.7670           0.0000     99.1455    -48.0687
          (    -250.9011    418.2934      0.1515 ) (    -246.6383    418.6665      0.1538 )
   10     1    -449.4893      0.0000     -0.0000        -445.2406      0.0000     -0.0000
          2       0.0000   -250.4471    -38.3970           0.0000   -246.6057    -38.3970
          3      -0.0000    -99.1455    -52.7670          -0.0000    -99.1455    -48.0687
          (    -250.9011    418.2934      0.1515 ) (    -246.6383    418.6665      0.1538 )
   11     1    -449.4893      0.0000     -0.0000        -445.2406      0.0000     -0.0000
          2       0.0000   -250.4471     38.3970           0.0000   -246.6057     38.3970
          3       0.0000     99.1455    -52.7670           0.0000     99.1455    -48.0687
          (    -250.9011    418.2934      0.1515 ) (    -246.6383    418.6665      0.1538 )
   12     1    -449.4893     -0.0000     -0.0000        -445.2406     -0.0000     -0.0000
          2       0.0000   -250.4471    -38.3970           0.0000   -246.6057    -38.3970
          3      -0.0000    -99.1455    -52.7670          -0.0000    -99.1455    -48.0687
          (    -250.9011    418.2934      0.1515 ) (    -246.6383    418.6665      0.1538 )
   13     1    1229.5110     20.3972     -0.0000        1233.7597     20.3972     -0.0000
          2       0.8334   1241.6944      0.0000           0.8334   1245.5358      0.0000
          3       0.0000      0.0000   1239.0488           0.0000      0.0000   1243.7471
          (    1236.7514     24.4781     -0.2816 ) (    1241.0142     24.2779     -0.3377 )
   14     1    1229.5110    -20.3972      0.0000        1233.7597    -20.3972      0.0000
          2      -0.8334   1241.6944      0.0000          -0.8334   1245.5358      0.0000
          3       0.0000      0.0000   1239.0488           0.0000      0.0000   1243.7471
          (    1236.7514     24.4781     -0.2816 ) (    1241.0142     24.2779     -0.3377 )
   15     1    1229.5110     20.3972     -0.0000        1233.7597     20.3972     -0.0000
          2       0.8334   1241.6944      0.0000           0.8334   1245.5358      0.0000
          3       0.0000      0.0000   1239.0488           0.0000      0.0000   1243.7471
          (    1236.7514     24.4781     -0.2816 ) (    1241.0142     24.2779     -0.3377 )
   16     1    1229.5110    -20.3972      0.0000        1233.7597    -20.3972      0.0000
          2      -0.8334   1241.6944      0.0000          -0.8334   1245.5358      0.0000
          3      -0.0000      0.0000   1239.0488          -0.0000      0.0000   1243.7471
          (    1236.7514     24.4781     -0.2816 ) (    1241.0142     24.2779     -0.3377 )
   17     1   -1184.3664   -167.0296      0.0000       -1180.1176   -167.0296      0.0000
          2    -119.4561  -1396.7977      0.0000        -119.4561  -1392.9563      0.0000
          3      -0.0000     -0.0000  -1408.6289          -0.0000     -0.0000  -1403.9306
          (   -1329.9310    356.6527      0.6620 ) (   -1325.6682    356.8955      0.6579 )
   18     1   -1184.3664    167.0296      0.0000       -1180.1176    167.0296      0.0000
          2     119.4561  -1396.7977     -0.0000         119.4561  -1392.9563     -0.0000
          3      -0.0000     -0.0000  -1408.6289          -0.0000     -0.0000  -1403.9306
          (   -1329.9310    356.6527      0.6620 ) (   -1325.6682    356.8955      0.6579 )
   19     1   -1184.3664   -167.0296      0.0000       -1180.1176   -167.0296      0.0000
          2    -119.4561  -1396.7977     -0.0000        -119.4561  -1392.9563     -0.0000
          3      -0.0000      0.0000  -1408.6289          -0.0000      0.0000  -1403.9306
          (   -1329.9310    356.6527      0.6620 ) (   -1325.6682    356.8955      0.6579 )
   20     1   -1184.3664    167.0296      0.0000       -1180.1176    167.0296      0.0000
          2     119.4561  -1396.7977      0.0000         119.4561  -1392.9563      0.0000
          3      -0.0000      0.0000  -1408.6289          -0.0000      0.0000  -1403.9306
          (   -1329.9310    356.6527      0.6620 ) (   -1325.6682    356.8955      0.6579 )
```

The susceptibility's mean is -88.6. For a cell of 303.5 Å³ that is -0.485×10⁻⁶ by volume, so the sample's own field adds −(8π/3) × (-0.485) = 4.06 ppm. Atom 1's tensor without that term has the diagonal -978.07, -232.60, -673.55, whose mean is -628.07. With the term, and averaged over like atoms, O1 has -624.01 ppm. Like atoms differ by at most 0.00 ppm before they are averaged.

| Site | σ₁₁ | σ₂₂ | σ₃₃ | Isotropic |
| --- | --- | --- | --- | --- |
| O1 | -1175.9 | -669.0 | -27.1 | -624.0 |
| O2 | -1087.0 | -563.9 | 8.1 | -547.6 |
| O3 | -445.5 | -268.3 | -26.7 | -246.8 |
| K1 | 1227.2 | 1243.6 | 1251.6 | 1240.8 |
| V1 | -1465.2 | -1404.1 | -1108.4 | -1325.9 |

The coarser mesh makes the crystal repeat after at least 22.5 Å, with 60 k-points. On it r²SCAN-L's least direct gap is 3.24 eV. VASP's susceptibility, in 10⁻⁶ cm³ per mole of cells, and its tensors, in ppm, are:

```
Approximate magnetic susceptibility, vGv (10^-6 cm^3/mole)
     1        -67.655478          0.000000          0.000000
     2          0.000000        -59.193936          0.000000
     3          0.000000          0.000000        -69.167628

CSA tensor (J. Mason, Solid State Nucl. Magn. Reson. 2, 285 (1993))
  for chemical shielding  (including the isotropic core contribution)
  BDIR labels direction of applied magnetic field (i.e. B0)
  For BDIR==1, B0 along x-axis, etc.
  Induced field listed along cartesian directions for each BDIR
 ------------------------------------------------------------------------------------------
                 EXCLUDING G=0 CONTRIBUTION              INCLUDING G=0 CONTRIBUTION
 ------------------------------------------------------------------------------------------
  ion  BDIR            X           Y           Z                X           Y           Z
          (   iso_shield        span        skew ) (   iso_shield        span        skew )
 ------------------------------------------------------------------------------------------
    1     1    -978.1468    445.5106     -0.0000        -974.1914    445.5106     -0.0000
          2     429.3547   -232.6728      0.0000         429.3547   -229.2006      0.0000
          3       0.0000      0.0000   -673.5637           0.0000      0.0000   -669.4490
          (    -628.1278   1149.4003      0.1186 ) (    -624.2803   1149.0869      0.1179 )
    2     1    -978.1468   -445.5106      0.0000        -974.1914   -445.5106      0.0000
          2    -429.3547   -232.6728      0.0000        -429.3547   -229.2006      0.0000
          3      -0.0000      0.0000   -673.5637          -0.0000      0.0000   -669.4490
          (    -628.1278   1149.4003      0.1186 ) (    -624.2803   1149.0869      0.1179 )
    3     1    -978.1468    445.5106     -0.0000        -974.1914    445.5106     -0.0000
          2     429.3547   -232.6728      0.0000         429.3547   -229.2006      0.0000
          3       0.0000      0.0000   -673.5637           0.0000      0.0000   -669.4490
          (    -628.1278   1149.4003      0.1186 ) (    -624.2803   1149.0869      0.1179 )
    4     1    -978.1468   -445.5106      0.0000        -974.1914   -445.5106      0.0000
          2    -429.3547   -232.6728      0.0000        -429.3547   -229.2006      0.0000
          3       0.0000      0.0000   -673.5637           0.0000      0.0000   -669.4490
          (    -628.1278   1149.4003      0.1186 ) (    -624.2803   1149.0869      0.1179 )
    5     1       2.7338    -70.2065     -0.0000           6.6892    -70.2065     -0.0000
          2      -8.4576  -1089.2606      0.0000          -8.4576  -1085.7884      0.0000
          3       0.0000     -0.0000   -568.5030           0.0000     -0.0000   -564.3884
          (    -551.6766   1094.8241      0.0461 ) (    -547.8292   1095.3060      0.0454 )
    6     1       2.7338     70.2065      0.0000           6.6892     70.2065      0.0000
          2       8.4576  -1089.2606     -0.0000           8.4576  -1085.7884     -0.0000
          3      -0.0000      0.0000   -568.5030          -0.0000      0.0000   -564.3884
          (    -551.6766   1094.8241      0.0461 ) (    -547.8292   1095.3060      0.0454 )
    7     1       2.7338    -70.2065     -0.0000           6.6892    -70.2065     -0.0000
          2      -8.4576  -1089.2606      0.0000          -8.4576  -1085.7884      0.0000
          3       0.0000     -0.0000   -568.5030           0.0000     -0.0000   -564.3884
          (    -551.6766   1094.8241      0.0461 ) (    -547.8292   1095.3060      0.0454 )
    8     1       2.7338     70.2065      0.0000           6.6892     70.2065      0.0000
          2       8.4576  -1089.2606     -0.0000           8.4576  -1085.7884     -0.0000
          3       0.0000      0.0000   -568.5030           0.0000      0.0000   -564.3884
          (    -551.6766   1094.8241      0.0461 ) (    -547.8292   1095.3060      0.0454 )
    9     1    -449.5329      0.0000      0.0000        -445.5775      0.0000      0.0000
          2      -0.0000   -250.5036     38.3348          -0.0000   -247.0314     38.3348
          3      -0.0000     99.1645    -52.7660          -0.0000     99.1645    -48.6514
          (    -250.9342    418.3205      0.1515 ) (    -247.0868    418.4224      0.1537 )
   10     1    -449.5329     -0.0000      0.0000        -445.5775     -0.0000      0.0000
          2       0.0000   -250.5036    -38.3348           0.0000   -247.0314    -38.3348
          3       0.0000    -99.1645    -52.7660           0.0000    -99.1645    -48.6514
          (    -250.9342    418.3205      0.1515 ) (    -247.0868    418.4224      0.1537 )
   11     1    -449.5329      0.0000      0.0000        -445.5775      0.0000      0.0000
          2       0.0000   -250.5036     38.3348           0.0000   -247.0314     38.3348
          3      -0.0000     99.1645    -52.7660          -0.0000     99.1645    -48.6514
          (    -250.9342    418.3205      0.1515 ) (    -247.0868    418.4224      0.1537 )
   12     1    -449.5329      0.0000      0.0000        -445.5775      0.0000      0.0000
          2       0.0000   -250.5036    -38.3348           0.0000   -247.0314    -38.3348
          3      -0.0000    -99.1645    -52.7660          -0.0000    -99.1645    -48.6514
          (    -250.9342    418.3205      0.1515 ) (    -247.0868    418.4224      0.1537 )
   13     1    1229.5154     20.3891     -0.0000        1233.4708     20.3891     -0.0000
          2       0.8230   1241.6977      0.0000           0.8230   1245.1699      0.0000
          3      -0.0000     -0.0000   1239.0477          -0.0000     -0.0000   1243.1623
          (    1236.7536     24.4614     -0.2814 ) (    1240.6010     24.2244     -0.3172 )
   14     1    1229.5154    -20.3891      0.0000        1233.4708    -20.3891      0.0000
          2      -0.8230   1241.6977     -0.0000          -0.8230   1245.1699     -0.0000
          3      -0.0000     -0.0000   1239.0477          -0.0000     -0.0000   1243.1623
          (    1236.7536     24.4614     -0.2814 ) (    1240.6010     24.2244     -0.3172 )
   15     1    1229.5154     20.3891     -0.0000        1233.4708     20.3891     -0.0000
          2       0.8230   1241.6977      0.0000           0.8230   1245.1699      0.0000
          3      -0.0000      0.0000   1239.0477          -0.0000      0.0000   1243.1623
          (    1236.7536     24.4614     -0.2814 ) (    1240.6010     24.2244     -0.3172 )
   16     1    1229.5154    -20.3891      0.0000        1233.4708    -20.3891      0.0000
          2      -0.8230   1241.6977      0.0000          -0.8230   1245.1699      0.0000
          3      -0.0000     -0.0000   1239.0477          -0.0000     -0.0000   1243.1623
          (    1236.7536     24.4614     -0.2814 ) (    1240.6010     24.2244     -0.3172 )
   17     1   -1184.5139   -167.0221      0.0000       -1180.5584   -167.0221      0.0000
          2    -119.5110  -1396.8865     -0.0000        -119.5110  -1393.4143     -0.0000
          3       0.0000      0.0000  -1408.6403           0.0000      0.0000  -1404.5256
          (   -1330.0135    356.6558      0.6614 ) (   -1326.1661    356.9437      0.6586 )
   18     1   -1184.5139    167.0221      0.0000       -1180.5584    167.0221      0.0000
          2     119.5110  -1396.8865      0.0000         119.5110  -1393.4143      0.0000
          3      -0.0000     -0.0000  -1408.6403          -0.0000     -0.0000  -1404.5256
          (   -1330.0135    356.6558      0.6614 ) (   -1326.1661    356.9437      0.6586 )
   19     1   -1184.5139   -167.0221      0.0000       -1180.5584   -167.0221      0.0000
          2    -119.5110  -1396.8865     -0.0000        -119.5110  -1393.4143     -0.0000
          3       0.0000      0.0000  -1408.6403           0.0000      0.0000  -1404.5256
          (   -1330.0135    356.6558      0.6614 ) (   -1326.1661    356.9437      0.6586 )
   20     1   -1184.5139    167.0221      0.0000       -1180.5584    167.0221      0.0000
          2     119.5110  -1396.8865     -0.0000         119.5110  -1393.4143     -0.0000
          3       0.0000     -0.0000  -1408.6403           0.0000     -0.0000  -1404.5256
          (   -1330.0135    356.6558      0.6614 ) (   -1326.1661    356.9437      0.6586 )
```

The susceptibility's mean is -65.3. For a cell of 303.5 Å³ that is -0.358×10⁻⁶ by volume, so the sample's own field adds −(8π/3) × (-0.358) = 3.00 ppm. Atom 1's tensor without that term has the diagonal -978.15, -232.67, -673.56, whose mean is -628.13. With the term, and averaged over like atoms, O1 has -625.13 ppm. Like atoms differ by at most 0.00 ppm before they are averaged.

| Site | σ₁₁ | σ₂₂ | σ₃₃ | Isotropic |
| --- | --- | --- | --- | --- |
| O1 | -1177.1 | -670.4 | -27.9 | -625.1 |
| O2 | -1088.0 | -565.3 | 7.2 | -548.7 |
| O3 | -446.4 | -269.3 | -28.1 | -247.9 |
| K1 | 1226.4 | 1242.2 | 1250.6 | 1239.7 |
| V1 | -1466.2 | -1405.5 | -1109.3 | -1327.0 |

| Site | Atoms | Isotropic shielding (ppm) | Span (ppm) | Skew |
| --- | --- | --- | --- | --- |
| O1 | 4 | -624.0 ± 1.1 | 1148.8 ± 0.3 | +0.12 |
| O2 | 4 | -547.6 ± 1.1 | 1095.1 ± 0.1 | +0.04 |
| O3 | 4 | -246.8 ± 1.1 | 418.8 ± 0.5 | +0.15 |
| K1 | 4 | 1240.8 ± 1.1 | 24.3 ± 0.1 | -0.35 |
| V1 | 4 | -1325.9 ± 1.1 | 356.8 ± 0.1 | +0.66 |

### AgAuO2, a competing phase

Within 0.02 Å its space group is P21/c, and its cell of 8 atoms has these vectors in Å, which fix x, y and z: a₁ = (0.0000, 3.7587, 0.0000); a₂ = (-1.4613, 0.0000, 5.2780); a₃ = (5.6801, 0.0000, 0.0000). Each atom's number in VASP's tables for this cell (a supercell has its own), its site and its fractional coordinates are:

```
  1 O1    0.19417 0.77906 0.20037
  2 O1    0.69417 0.72094 0.79963
  3 O1    0.80583 0.22094 0.79963
  4 O1    0.30583 0.27906 0.20037
  5 Ag1   0.50000 0.00000 0.50000
  6 Ag1   0.00000 0.50000 0.50000
  7 Au1   0.50000 0.50000 0.00000
  8 Au1   0.00000 0.00000 0.00000
```

| Site | Atoms in the cell | Neighbours (within 1.2 times either atom's nearest, as they are or scaled by covalent radii, with no atom but hydrogen between; a cation among anions lists only those) |
| --- | --- | --- |
| O1 | 4 | 2 Au at 2.01 Å; 1 Ag at 2.14 Å |
| Ag1 | 2 | 2 O at 2.14 Å |
| Au1 | 2 | 4 O at 2.01 Å |

The main mesh makes the crystal repeat after at least 38.3 Å, with 539 k-points. On it r²SCAN-L's least direct gap is 1.03 eV. VASP's susceptibility, in 10⁻⁶ cm³ per mole of cells, and its tensors, in ppm, are:

```
Approximate magnetic susceptibility, vGv (10^-6 cm^3/mole)
     1        -85.975477          0.000000         -0.322393
     2          0.000000        -81.256357          0.000000
     3         -0.002092          0.000000        -82.340626

CSA tensor (J. Mason, Solid State Nucl. Magn. Reson. 2, 285 (1993))
  for chemical shielding  (including the isotropic core contribution)
  BDIR labels direction of applied magnetic field (i.e. B0)
  For BDIR==1, B0 along x-axis, etc.
  Induced field listed along cartesian directions for each BDIR
 ------------------------------------------------------------------------------------------
                 EXCLUDING G=0 CONTRIBUTION              INCLUDING G=0 CONTRIBUTION
 ------------------------------------------------------------------------------------------
  ion  BDIR            X           Y           Z                X           Y           Z
          (   iso_shield        span        skew ) (   iso_shield        span        skew )
 ------------------------------------------------------------------------------------------
    1     1     244.7329     -7.9924    -29.7056         258.8598     -7.9924    -29.7844
          2     -19.8345    194.2630    -14.6578         -19.8345    207.8286    -14.6578
          3     -39.6658     29.6012    140.0635         -39.7118     29.6012    154.0049
          (     193.0198    129.4385      0.0536 ) (     206.8978    129.6316      0.0600 )
    2     1     244.7329      7.9924    -29.7056         258.8598      7.9924    -29.7844
          2      19.8345    194.2630     14.6578          19.8345    207.8286     14.6578
          3     -39.6658    -29.6012    140.0635         -39.7118    -29.6012    154.0049
          (     193.0198    129.4385      0.0536 ) (     206.8978    129.6316      0.0600 )
    3     1     244.7329     -7.9924    -29.7056         258.8598     -7.9924    -29.7844
          2     -19.8345    194.2630    -14.6578         -19.8345    207.8286    -14.6578
          3     -39.6658     29.6012    140.0635         -39.7118     29.6012    154.0049
          (     193.0198    129.4385      0.0536 ) (     206.8978    129.6316      0.0600 )
    4     1     244.7329      7.9924    -29.7056         258.8598      7.9924    -29.7844
          2      19.8345    194.2630     14.6578          19.8345    207.8286     14.6578
          3     -39.6658    -29.6012    140.0635         -39.7118    -29.6012    154.0049
          (     193.0198    129.4385      0.0536 ) (     206.8978    129.6316      0.0600 )
    5     1    3093.2789    456.4013    778.5427        3107.4058    456.4013    778.4638
          2     359.4041   3115.5643    348.7727         359.4041   3129.1299    348.7727
          3     658.7469    296.4448   2814.3775         658.7009    296.4448   2828.3189
          (    3007.7403   1772.1295      0.3384 ) (    3021.6182   1771.9316      0.3388 )
    6     1    3093.2789   -456.4013    778.5427        3107.4058   -456.4013    778.4638
          2    -359.4041   3115.5643   -348.7727        -359.4041   3129.1299   -348.7727
          3     658.7469   -296.4448   2814.3775         658.7009   -296.4448   2828.3189
          (    3007.7403   1772.1295      0.3384 ) (    3021.6182   1771.9316      0.3388 )
    7     1    2979.7054  -2141.4150   -663.2772        2993.8323  -2141.4150   -663.3560
          2   -1956.3459   2042.5927  -1014.2232       -1956.3459   2056.1582  -1014.2232
          3    -650.2481   -895.6395   4297.4657        -650.2941   -895.6395   4311.4071
          (    3106.5879   4601.4059     -0.9315 ) (    3120.4659   4601.4449     -0.9316 )
    8     1    2979.7054   2141.4150   -663.2772        2993.8323   2141.4150   -663.3560
          2    1956.3459   2042.5927   1014.2232        1956.3459   2056.1582   1014.2232
          3    -650.2481    895.6395   4297.4657        -650.2941    895.6395   4311.4071
          (    3106.5879   4601.4059     -0.9315 ) (    3120.4659   4601.4449     -0.9316 )
```

The susceptibility's mean is -83.2. For a cell of 112.7 Å³ that is -1.226×10⁻⁶ by volume, so the sample's own field adds −(8π/3) × (-1.226) = 10.27 ppm. Atom 1's tensor without that term has the diagonal 244.73, 194.26, 140.06, whose mean is 193.02. With the term, and averaged over like atoms, O1 has 203.29 ppm. Like atoms differ by at most 0.00 ppm before they are averaged.

| Site | σ₁₁ | σ₂₂ | σ₃₃ | Isotropic |
| --- | --- | --- | --- | --- |
| O1 | 139.7 | 200.8 | 269.4 | 203.3 |
| Ag1 | 2231.9 | 2818.0 | 4004.1 | 3018.0 |
| Au1 | 101.7 | 4545.7 | 4703.1 | 3116.9 |

The coarser mesh makes the crystal repeat after at least 27.4 Å, with 200 k-points. On it r²SCAN-L's least direct gap is 1.01 eV. VASP's susceptibility, in 10⁻⁶ cm³ per mole of cells, and its tensors, in ppm, are:

```
Approximate magnetic susceptibility, vGv (10^-6 cm^3/mole)
     1        -84.639913          0.000000          1.345176
     2          0.000000        -84.052308          0.000000
     3         -1.358599          0.000000        -83.202402

CSA tensor (J. Mason, Solid State Nucl. Magn. Reson. 2, 285 (1993))
  for chemical shielding  (including the isotropic core contribution)
  BDIR labels direction of applied magnetic field (i.e. B0)
  For BDIR==1, B0 along x-axis, etc.
  Induced field listed along cartesian directions for each BDIR
 ------------------------------------------------------------------------------------------
                 EXCLUDING G=0 CONTRIBUTION              INCLUDING G=0 CONTRIBUTION
 ------------------------------------------------------------------------------------------
  ion  BDIR            X           Y           Z                X           Y           Z
          (   iso_shield        span        skew ) (   iso_shield        span        skew )
 ------------------------------------------------------------------------------------------
    1     1     244.1904     -8.3039    -29.1621         258.2038     -8.3039    -29.4640
          2     -19.7935    195.7440    -15.6597         -19.7935    209.7159    -15.6597
          3     -40.1029     29.3067    140.5339         -39.9968     29.3067    154.5820
          (     193.4894    128.5573      0.0337 ) (     207.5006    128.6318      0.0345 )
    2     1     244.1904      8.3039    -29.1621         258.2038      8.3039    -29.4640
          2      19.7935    195.7440     15.6597          19.7935    209.7159     15.6597
          3     -40.1029    -29.3067    140.5339         -39.9968    -29.3067    154.5820
          (     193.4894    128.5573      0.0337 ) (     207.5006    128.6318      0.0345 )
    3     1     244.1904     -8.3039    -29.1621         258.2038     -8.3039    -29.4640
          2     -19.7935    195.7440    -15.6597         -19.7935    209.7159    -15.6597
          3     -40.1029     29.3067    140.5339         -39.9968     29.3067    154.5820
          (     193.4894    128.5573      0.0337 ) (     207.5006    128.6318      0.0345 )
    4     1     244.1904      8.3039    -29.1621         258.2038      8.3039    -29.4640
          2      19.7935    195.7440     15.6597          19.7935    209.7159     15.6597
          3     -40.1029    -29.3067    140.5339         -39.9968    -29.3067    154.5820
          (     193.4894    128.5573      0.0337 ) (     207.5006    128.6318      0.0345 )
    5     1    3092.5374    458.1713    775.0955        3106.5509    458.1713    774.7936
          2     359.8151   3109.0460    351.6323         359.8151   3123.0178    351.6323
          3     658.9532    297.4270   2812.3876         659.0592    297.4270   2826.4357
          (    3004.6570   1770.0128      0.3461 ) (    3018.6681   1769.8245      0.3462 )
    6     1    3092.5374   -458.1713    775.0955        3106.5509   -458.1713    774.7936
          2    -359.8151   3109.0460   -351.6323        -359.8151   3123.0178   -351.6323
          3     658.9532   -297.4270   2812.3876         659.0592   -297.4270   2826.4357
          (    3004.6570   1770.0128      0.3461 ) (    3018.6681   1769.8245      0.3462 )
    7     1    2979.4473  -2137.7809   -664.9815        2993.4607  -2137.7809   -665.2835
          2   -1963.1303   2040.7022  -1025.7732       -1963.1303   2054.6741  -1025.7732
          3    -647.7220   -895.7488   4295.9814        -647.6160   -895.7488   4310.0295
          (    3105.3770   4610.6422     -0.9285 ) (    3119.3881   4610.6385     -0.9286 )
    8     1    2979.4473   2137.7809   -664.9815        2993.4607   2137.7809   -665.2835
          2    1963.1303   2040.7022   1025.7732        1963.1303   2054.6741   1025.7732
          3    -647.7220    895.7488   4295.9814        -647.6160    895.7488   4310.0295
          (    3105.3770   4610.6422     -0.9285 ) (    3119.3881   4610.6385     -0.9286 )
```

The susceptibility's mean is -84.0. For a cell of 112.7 Å³ that is -1.237×10⁻⁶ by volume, so the sample's own field adds −(8π/3) × (-1.237) = 10.37 ppm. Atom 1's tensor without that term has the diagonal 244.19, 195.74, 140.53, whose mean is 193.49. With the term, and averaged over like atoms, O1 has 203.85 ppm. Like atoms differ by at most 0.00 ppm before they are averaged.

| Site | σ₁₁ | σ₂₂ | σ₃₃ | Isotropic |
| --- | --- | --- | --- | --- |
| O1 | 140.2 | 202.4 | 268.9 | 203.9 |
| Ag1 | 2232.1 | 2810.8 | 4002.1 | 3015.0 |
| Au1 | 97.0 | 4542.7 | 4707.6 | 3115.7 |

| Site | Atoms | Isotropic shielding (ppm) | Span (ppm) | Skew |
| --- | --- | --- | --- | --- |
| O1 | 4 | 203.3 ± 0.6 | 129.8 ± 1.1 | +0.06 |
| Ag1 | 2 | 3018.0 ± 3.0 | 1772.1 ± 2.1 | +0.34 |
| Au1 | 2 | 3116.9 ± 1.1 | 4601.4 ± 9.2 | -0.93 |

### Au, a competing phase

It has no shieldings, since it has next to no gap in r²SCAN.

### Shifts

O's mean shielding in KV2AgO6 is -436.5 ppm, so O1 has a shift of -436.5 − (-272.6) = -163.9 ppm. The others follow in the same way.

| Element | Reference | Its mean shielding (ppm) |
| --- | --- | --- |
| O | KV2AgO6 | -436.5 |
| K | KV2AgO6 | 1246.1 |
| V | KV2AgO6 | -1454.1 |
| Rb | RbV3O8 | 3284.1 |
| Ag | KV2AgO6 | 3584.2 |
| Au | AgAuO2 | 3116.9 |

| Phase | Site | Reference | Shift (ppm) |
| --- | --- | --- | --- |
| F1-1 | O1 | KV2AgO6 | -163.9 ± 0.2 |
| F1-1 | O2 | KV2AgO6 | -145.3 ± 0.1 |
| F1-1 | O3 | KV2AgO6 | -132.4 ± 0.1 |
| F1-1 | O4 | KV2AgO6 | +121.5 ± 0.2 |
| F1-1 | O5 | KV2AgO6 | +205.1 ± 0.1 |
| F1-1 | O6 | KV2AgO6 | +57.7 ± 0.2 |
| F1-1 | O7 | KV2AgO6 | +122.2 ± 0.2 |
| F1-1 | O8 | KV2AgO6 | -92.1 ± 0.3 |
| F1-1 | O9 | KV2AgO6 | +122.8 ± 0.1 |
| F1-1 | O10 | KV2AgO6 | -158.7 ± 0.1 |
| F1-1 | O11 | KV2AgO6 | +108.6 ± 0.1 |
| F1-1 | O12 | KV2AgO6 | +63.8 ± 0.2 |
| KV2AgO6 | O1 | KV2AgO6 | -158.6 ± <0.1 |
| KV2AgO6 | O2 | KV2AgO6 | +53.5 ± <0.1 |
| KV2AgO6 | O3 | KV2AgO6 | +105.1 ± <0.1 |
| RbV3O8 | O1 | KV2AgO6 | +82.5 ± <0.1 |
| RbV3O8 | O2 | KV2AgO6 | +270.3 ± 0.5 |
| RbV3O8 | O3 | KV2AgO6 | +313.7 ± 0.2 |
| RbV3O8 | O4 | KV2AgO6 | -117.0 ± 0.1 |
| RbV3O8 | O5 | KV2AgO6 | -215.3 ± 0.6 |
| RbVO3 | O1 | KV2AgO6 | -199.3 ± <0.1 |
| RbVO3 | O2 | KV2AgO6 | +189.0 ± <0.1 |
| RbVO3 | O3 | KV2AgO6 | +120.9 ± <0.1 |
| KVO3 | O1 | KV2AgO6 | +187.5 ± 0.9 |
| KVO3 | O2 | KV2AgO6 | +111.1 ± 0.8 |
| KVO3 | O3 | KV2AgO6 | -189.6 ± 0.9 |
| AgAuO2 | O1 | KV2AgO6 | -639.8 ± 0.8 |
| F1-1 | K1 | KV2AgO6 | +16.6 ± 0.2 |
| F1-1 | K2 | KV2AgO6 | -5.2 ± 0.2 |
| KVO3 | K1 | KV2AgO6 | +5.3 ± 0.8 |
| F1-1 | V1 | KV2AgO6 | -51.2 ± <0.1 |
| F1-1 | V2 | KV2AgO6 | -1.2 ± 0.2 |
| F1-1 | V3 | KV2AgO6 | -10.8 ± 0.1 |
| F1-1 | V4 | KV2AgO6 | -13.1 ± 0.3 |
| RbV3O8 | V1 | KV2AgO6 | -101.2 ± 0.7 |
| RbV3O8 | V2 | KV2AgO6 | -75.5 ± 1.3 |
| RbVO3 | V1 | KV2AgO6 | -144.1 ± 0.1 |
| KVO3 | V1 | KV2AgO6 | -128.2 ± 1.0 |
| F1-1 | Rb1 | RbV3O8 | +18.3 ± 0.5 |
| RbVO3 | Rb1 | RbV3O8 | +24.1 ± 0.6 |
| F1-1 | Ag1 | KV2AgO6 | -26.9 ± 1.4 |
| F1-1 | Ag2 | KV2AgO6 | -31.2 ± 1.4 |
| AgAuO2 | Ag1 | KV2AgO6 | +566.2 ± 2.9 |
| F1-1 | Au1 | AgAuO2 | -3230.3 ± 4.2 |

### Pictures

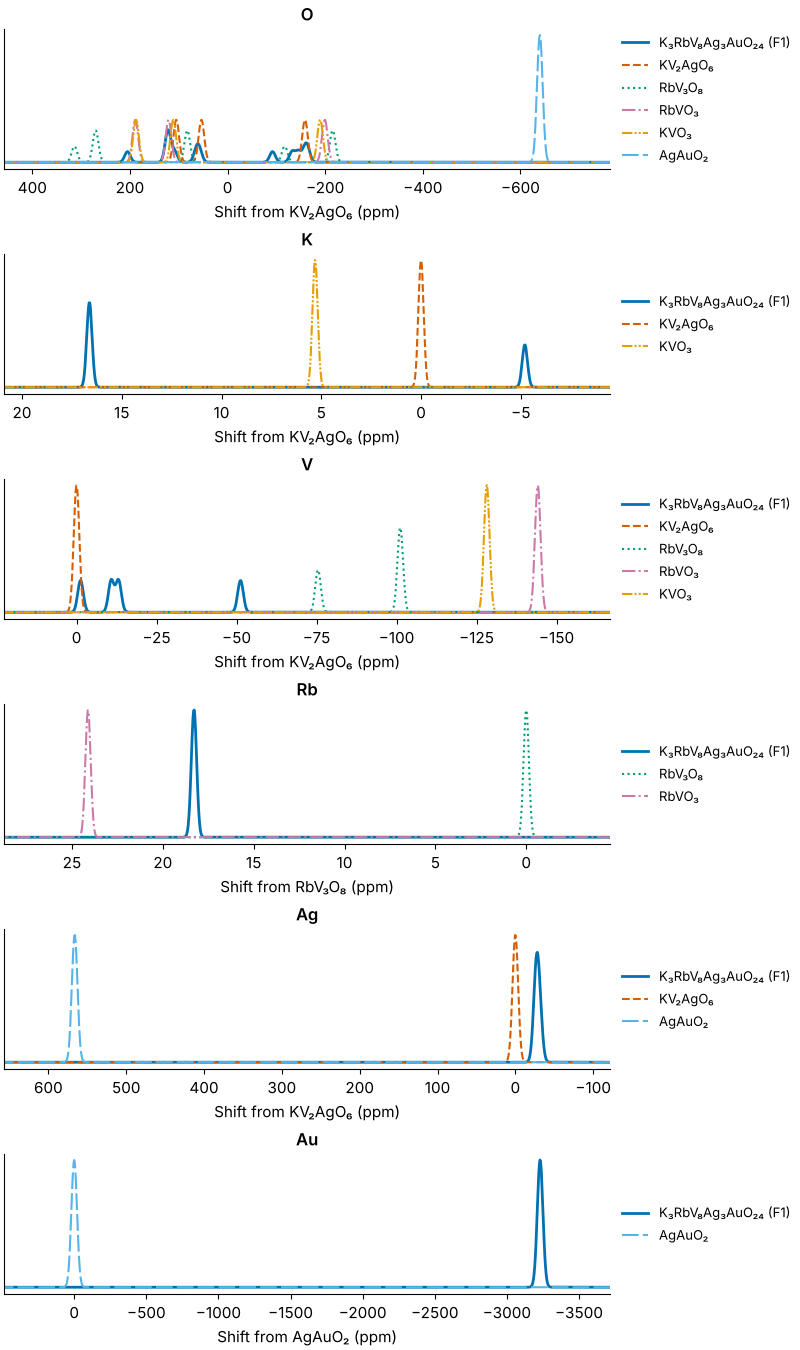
The isotropic NMR lines of K3RbV8Ag3AuO24 (F1) and of its competing phases, as fast spinning would leave them, in r²SCAN-L. Areas follow the numbers of atoms. The widths are only for drawing, and quadrupolar shifts and broadening are left out.

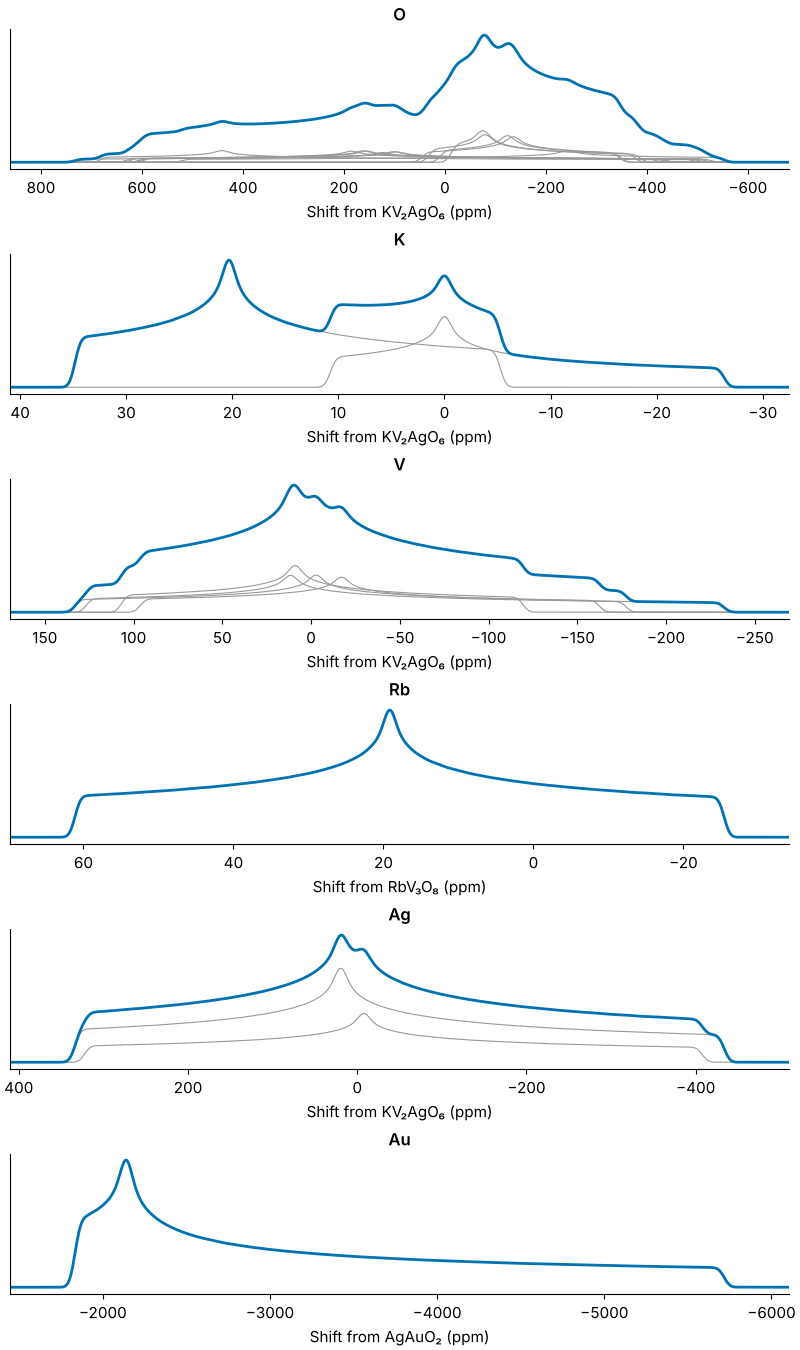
The lines of a powder of K3RbV8Ag3AuO24 (F1-1) at rest, from the shieldings' anisotropy alone. Thick lines are the sums, and thin ones single sites. Quadrupolar and dipolar broadening are left out.

### Wall times

Each is the whole time from the start to the converged result. Like runs can differ several times over from one machine to another.

```
VASP, r²SCAN-L, NMR shieldings, K3RbV8Ag3AuO24 (F1-1), 40 atoms, 600 eV, 24 k-points: 243.8 min on 60 virtual CPU cores (Intel(R) Xeon(R) Processor)
VASP, r²SCAN-L, NMR shieldings, K3RbV8Ag3AuO24 (F1-1), 40 atoms, 600 eV, 16 k-points: 145.2 min on 60 virtual CPU cores (Intel(R) Xeon(R) Processor)
VASP, r²SCAN-L, NMR shieldings, KV2AgO6, 20 atoms, 600 eV, 108 k-points: 72.1 min on 60 virtual CPU cores (AMD EPYC)
VASP, r²SCAN-L, NMR shieldings, KV2AgO6, 20 atoms, 600 eV, 48 k-points: 42.7 min on 60 virtual CPU cores (Intel(R) Xeon(R) Processor)
VASP, r²SCAN-L, NMR shieldings, RbV3O8, 24 atoms, 600 eV, 45 k-points: 72.7 min on 60 virtual CPU cores (Intel(R) Xeon(R) Processor)
VASP, r²SCAN-L, NMR shieldings, RbV3O8, 24 atoms, 600 eV, 24 k-points: 30.8 min on 16 virtual CPU cores (AMD EPYC)
VASP, r²SCAN-L, NMR shieldings, RbVO3, 20 atoms, 600 eV, 126 k-points: 76.2 min on 60 virtual CPU cores (Intel(R) Xeon(R) Processor)
VASP, r²SCAN-L, NMR shieldings, RbVO3, 20 atoms, 600 eV, 40 k-points: 21.5 min on 16 virtual CPU cores (AMD EPYC)
VASP, r²SCAN-L, NMR shieldings, KVO3, 20 atoms, 600 eV, 126 k-points: 63.2 min on 60 virtual CPU cores (Intel(R) Xeon(R) Processor)
VASP, r²SCAN-L, NMR shieldings, KVO3, 20 atoms, 600 eV, 60 k-points: 30.0 min on 60 virtual CPU cores (Intel(R) Xeon(R) Processor)
VASP, r²SCAN-L, NMR shieldings, AgAuO2, 8 atoms, 600 eV, 539 k-points: 54.2 min on 60 virtual CPU cores (AMD EPYC)
VASP, r²SCAN-L, NMR shieldings, AgAuO2, 8 atoms, 600 eV, 200 k-points: 29.0 min on 16 virtual CPU cores (AMD EPYC)
```

## Core-level photoemission of K3RbV8Ag3AuO24, polymorph F1

A core electron's binding energy is the cost of taking it out, and has two parts. The first is the depth of its level in the ground state, which follows the electrostatic potential at the atom. The second is the energy that the other electrons gain as they screen the hole. The second's change between crystals can outweigh the first's, so both are calculated. What the hole adds to the depth is E(hole) − E(ground) + the level in that supercell + the images' correction, or in a metal less the Fermi level in place of that correction. Softer PAW files move the zero of all levels, so a supercell's level differs from that in the crystal's own cell.

The depths come from the crystal's own cell, in r²SCAN at a cutoff of 500 eV, on the structure that r²SCAN+rVV10 relaxed. They are repeated in LAK, a meta-GGA of another design, for an error bar. A level includes exchange and correlation, and feels the potential over its own shell, so its shifts differ from shell to shell, and from those of the electrostatic potential at the core. The holes are made one at a time in supercells, in the same functional at 450 eV with the atoms held, and with softer PAW files for the atoms that only screen. They are made on sites that are picked to differ in depth and in neighbours, and each other site takes the screening of the one that is most like it in both.

Every energy with a hole holds a constant of that atom's PAW file, so the sums below aren't binding energies, and only their differences between crystals or sites have meaning. Each crystal's energies are counted from its own valence top, or from its Fermi level if it has no gap. A spectrometer counts from the Fermi level, whose place in a gap depends on the sample, so a measurement would shift all of one insulator's lines together, and their spacings are the safer test. Spin–orbit partners, multiplets and satellites aren't calculated.

Ordering of polymorph F1: F1-1, C2, 40 atoms, standing for orderings with 91% of the polymorph's weight at 300 K. Taken as metals: Au.

For reference, KV2AgO6, RbV3O8, RbVO3, KVO3, AgAuO2 and Au are relaxed in the same way and put through the same calculation. They made up the lowest mixture of competing phases at 0 K in the learned potential of the structure search. DFT may favour another mixture, so a sample that split could hold other phases, with other spectra.

### K3RbV8Ag3AuO24, polymorph F1, ordering F1-1

Within 0.02 Å its space group is C2, and its cell of 40 atoms has these vectors in Å, which fix x, y and z: a₁ = (5.3454, -4.9254, -0.0462); a₂ = (5.3454, 4.9254, -0.0462); a₃ = (-2.1762, 0.0000, 11.2966). Each atom's number in VASP's tables for this cell (a supercell has its own), its site and its fractional coordinates are:

(This output is printed above, under “Field gradients at the nuclei of K3RbV8Ag3AuO24, polymorph F1”.)

(This table is printed above, under “NMR shieldings of K3RbV8Ag3AuO24, polymorph F1”.)

The ground state in r²SCAN, on a 3×3×2 mesh, where the highest filled level is at 2.5736 and the lowest empty one at 4.5866 eV. Its core levels, by atom, are:

```
       N       E                     dE             d eps       ncg     rms          rms(c)
DAV:  14    -0.509819385035E+03    0.24211E-05   -0.47448E-05  4416   0.609E-02
   1 F= -.50981939E+03 E0= -.50981939E+03  d E =-.756130E-43

the core state eigenenergies are
   1-  1s   -515.9956
   2-  1s   -516.0174
   3-  1s   -516.0174
   4-  1s   -516.0668
   5-  1s   -515.5509
   6-  1s   -515.8643
   7-  1s   -515.8643
   8-  1s   -515.6681
   9-  1s   -515.5672
  10-  1s   -516.1341
  11-  1s   -516.1341
  12-  1s   -515.5302
  13-  1s   -516.0668
  14-  1s   -516.0051
  15-  1s   -515.5302
  16-  1s   -515.5718
  17-  1s   -515.6681
  18-  1s   -515.6258
  19-  1s   -516.0051
  20-  1s   -515.9956
  21-  1s   -515.5509
  22-  1s   -515.6258
  23-  1s   -515.5718
  24-  1s   -515.5672
  25-  1s  -3550.6944  2s   -355.2077  2p   -282.1607
  26-  1s  -3550.6944  2s   -355.2077  2p   -282.1607
  27-  1s  -3550.6873  2s   -355.1968  2p   -282.1502
  28-  1s  -5403.9763  2s   -610.1698  2p   -511.3270
  29-  1s  -5404.2635  2s   -610.4618  2p   -511.6188
  30-  1s  -5404.2635  2s   -610.4618  2p   -511.6188
  31-  1s  -5404.0070  2s   -610.2035  2p   -511.3604
  32-  1s  -5404.0070  2s   -610.2035  2p   -511.3604
  33-  1s  -5403.9958  2s   -610.1991  2p   -511.3554
  34-  1s  -5403.9958  2s   -610.1991  2p   -511.3554
  35-  1s  -5403.9763  2s   -610.1698  2p   -511.3270
  36-  1s -15104.8529  2s  -2026.9324  2p  -1800.6199  3s   -300.8215  3p   -226.9568
       3d   -104.3780
  37-  1s -25426.6845  2s  -3760.0603  2p  -3377.7309  3s   -692.8222  3p   -565.9898
       3d   -365.9234
  38-  1s -25426.6845  2s  -3760.0603  2p  -3377.7309  3s   -692.8222  3p   -565.9898
       3d   -365.9234
  39-  1s -25426.6892  2s  -3760.0673  2p  -3377.7376  3s   -692.8324  3p   -566.0000
       3d   -365.9334
  40-  1s -80956.1312  2s -14322.1758  2p -12388.9918  3s  -3396.0819  3p  -2833.7841
       3d  -2235.0316  4s   -744.5449  4p   -559.1167  4d   -336.2268  4f    -88.4715
```

The ground state in LAK, on a 3×3×2 mesh, where the highest filled level is at 2.6926 and the lowest empty one at 4.8055 eV. Its core levels, by atom, are:

```
       N       E                     dE             d eps       ncg     rms          rms(c)
DAV:  20    -0.679790677399E+02    0.33125E-06   -0.27817E-05  2968   0.374E-02
   1 F= -.67979068E+02 E0= -.67979068E+02  d E =-.125761E-61

the core state eigenenergies are
   1-  1s   -516.5703
   2-  1s   -516.6001
   3-  1s   -516.6001
   4-  1s   -516.6432
   5-  1s   -516.1108
   6-  1s   -516.4426
   7-  1s   -516.4426
   8-  1s   -516.2030
   9-  1s   -516.1397
  10-  1s   -516.6776
  11-  1s   -516.6776
  12-  1s   -516.1024
  13-  1s   -516.6432
  14-  1s   -516.5906
  15-  1s   -516.1024
  16-  1s   -516.1508
  17-  1s   -516.2030
  18-  1s   -516.1684
  19-  1s   -516.5906
  20-  1s   -516.5703
  21-  1s   -516.1108
  22-  1s   -516.1684
  23-  1s   -516.1508
  24-  1s   -516.1397
  25-  1s  -3556.7001  2s   -358.1677  2p   -285.1632
  26-  1s  -3556.7001  2s   -358.1677  2p   -285.1632
  27-  1s  -3556.6830  2s   -358.1448  2p   -285.1409
  28-  1s  -5412.7390  2s   -614.2225  2p   -515.8135
  29-  1s  -5413.0335  2s   -614.5212  2p   -516.1120
  30-  1s  -5413.0335  2s   -614.5212  2p   -516.1120
  31-  1s  -5412.7676  2s   -614.2563  2p   -515.8468
  32-  1s  -5412.7676  2s   -614.2563  2p   -515.8468
  33-  1s  -5412.7574  2s   -614.2514  2p   -515.8415
  34-  1s  -5412.7574  2s   -614.2514  2p   -515.8415
  35-  1s  -5412.7390  2s   -614.2225  2p   -515.8135
  36-  1s -15120.6941  2s  -2035.1518  2p  -1809.7240  3s   -304.6262  3p   -230.5223
       3d   -107.3839
  37-  1s -25447.8581  2s  -3771.6134  2p  -3390.3375  3s   -697.3704  3p   -570.5519
       3d   -370.7419
  38-  1s -25447.8581  2s  -3771.6134  2p  -3390.3375  3s   -697.3704  3p   -570.5519
       3d   -370.7419
  39-  1s -25447.8552  2s  -3771.6121  2p  -3390.3359  3s   -697.3733  3p   -570.5549
       3d   -370.7445
  40-  1s -80990.1485  2s -14343.6553  2p -12412.5541  3s  -3405.6650  3p  -2843.9143
       3d  -2246.4860  4s   -749.0681  4p   -563.5803  4d   -340.7329  4f    -92.3351
```

A level's depth is the highest filled level less its own energy:

| Site | Shell | Depth in r²SCAN (eV) | Depth in LAK (eV) |
| --- | --- | --- | --- |
| O1 | 1s | 518.569 | 519.263 |
| O2 | 1s | 518.591 | 519.293 |
| O3 | 1s | 518.640 | 519.336 |
| O4 | 1s | 518.125 | 518.803 |
| O5 | 1s | 518.438 | 519.135 |
| O6 | 1s | 518.242 | 518.896 |
| O7 | 1s | 518.141 | 518.832 |
| O8 | 1s | 518.708 | 519.370 |
| O9 | 1s | 518.104 | 518.795 |
| O10 | 1s | 518.579 | 519.283 |
| O11 | 1s | 518.145 | 518.843 |
| O12 | 1s | 518.199 | 518.861 |
| K1 | 2p | 284.734 | 287.856 |
| K2 | 2p | 284.724 | 287.834 |
| V1 | 2p | 513.901 | 518.506 |
| V2 | 2p | 514.192 | 518.805 |
| V3 | 2p | 513.934 | 518.539 |
| V4 | 2p | 513.929 | 518.534 |
| Rb1 | 3d | 106.952 | 110.076 |
| Ag1 | 3d | 368.497 | 373.435 |
| Ag2 | 3d | 368.507 | 373.437 |
| Au1 | 4f | 91.045 | 95.028 |

Its holes are made in a supercell of 80 atoms, in which a hole's images lie at least 9.9 Å away. The electron leaves the cell, whose charge a uniform background cancels.

The charge's images are screened by the electrons' permittivity, which r²SCAN gives, for independent particles and at zero frequency, as:

```
  frequency dependent      REAL DIELECTRIC FUNCTION (independent particle, no local field effects) density-density
     E(ev)        X           Y           Z
  ------------------------------------------------
    0.000000    5.662190    5.202411    4.342355
```

Only the diagonal is shown and used.

With it, Ewald's sum for a point charge in this supercell gives 0.378 eV, which the images have taken off the hole's energy and is added back.

A hole in O1's 1s shell, on a 2×2×2 mesh. The settings with the hole are below, and then the last cycles without it and with it.

```
ENCUT = 450
LREAL = Auto
NBANDS = 316
ISMEAR = 0
SIGMA = 0.03
METAGGA = R2SCAN
ICORELEVEL = 2
CLNT = 1
CLN = 1
CLL = 0
CLZ = 1
NELECT = 608.0

       N       E                     dE             d eps       ncg     rms          rms(c)
DAV:   8    -0.976343502797E+03   -0.65457E-04   -0.40763E-03  7380   0.158E-01    0.639E-02
DAV:   9    -0.976343558780E+03   -0.55983E-04   -0.46008E-04  5400   0.718E-02
   1 F= -.97634356E+03 E0= -.97634356E+03  d E =-.857683E-31
the core state eigenenergies are
   1-  1s   -518.2318

       N       E                     dE             d eps       ncg     rms          rms(c)
DAV:  15    -0.110391224861E+04    0.11843E-03   -0.32382E-03  6420   0.159E-01    0.142E-01
DAV:  16    -0.110391220515E+04    0.43464E-04   -0.33404E-04  5025   0.514E-02
   1 F= -.11039122E+04 E0= -.11039122E+04  d E =-.709908E-12
```

VASP's list of core levels for the supercell without the hole has it at -518.2318 eV. So the hole adds (-1103.912) − (-976.344) + (-518.232) + 0.378 = -645.423 eV to the level's depth.

A hole in O2's 1s shell, on a 2×2×2 mesh. The settings with the hole are below, and then the last cycles without it and with it.

```
ENCUT = 450
LREAL = Auto
NBANDS = 316
ISMEAR = 0
SIGMA = 0.03
METAGGA = R2SCAN
ICORELEVEL = 2
CLNT = 1
CLN = 1
CLL = 0
CLZ = 1
NELECT = 608.0

       N       E                     dE             d eps       ncg     rms          rms(c)
DAV:   8    -0.976343912710E+03   -0.19460E-04   -0.36256E-03  7335   0.150E-01    0.617E-02
DAV:   9    -0.976343969896E+03   -0.57186E-04   -0.32278E-04  4695   0.603E-02
   1 F= -.97634397E+03 E0= -.97634397E+03  d E =-.118397E-32
the core state eigenenergies are
   1-  1s   -518.2543

       N       E                     dE             d eps       ncg     rms          rms(c)
DAV:  17    -0.110393454204E+04    0.81666E-04   -0.31521E-04  5070   0.580E-02    0.443E-02
DAV:  18    -0.110393453225E+04    0.97856E-05   -0.64798E-05  3360   0.227E-02
   1 F= -.11039345E+04 E0= -.11039345E+04  d E =-.212715E-11
```

VASP's list of core levels for the supercell without the hole has it at -518.2543 eV. So the hole adds (-1103.935) − (-976.344) + (-518.254) + 0.378 = -645.467 eV to the level's depth.

A hole in O3's 1s shell, on a 2×2×2 mesh. The settings with the hole are below, and then the last cycles without it and with it.

```
ENCUT = 450
LREAL = Auto
NBANDS = 316
ISMEAR = 0
SIGMA = 0.03
METAGGA = R2SCAN
ICORELEVEL = 2
CLNT = 1
CLN = 1
CLL = 0
CLZ = 1
NELECT = 608.0

       N       E                     dE             d eps       ncg     rms          rms(c)
DAV:   8    -0.976344088218E+03   -0.42839E-04   -0.41477E-03  7365   0.157E-01    0.593E-02
DAV:   9    -0.976344138022E+03   -0.49804E-04   -0.34339E-04  4815   0.619E-02
   1 F= -.97634414E+03 E0= -.97634414E+03  d E =-.268149E-32
the core state eigenenergies are
   1-  1s   -518.3064

       N       E                     dE             d eps       ncg     rms          rms(c)
DAV:  16    -0.110389719088E+04    0.31552E-03   -0.94569E-04  6840   0.815E-02    0.123E-01
DAV:  17    -0.110389725271E+04   -0.61831E-04   -0.43726E-04  5775   0.527E-02
   1 F= -.11038973E+04 E0= -.11038973E+04  d E =-.283959E-14
```

VASP's list of core levels for the supercell without the hole has it at -518.3064 eV. So the hole adds (-1103.897) − (-976.344) + (-518.306) + 0.378 = -645.482 eV to the level's depth.

A hole in O5's 1s shell, on a 2×2×2 mesh. The settings with the hole are below, and then the last cycles without it and with it.

```
ENCUT = 450
LREAL = Auto
NBANDS = 316
ISMEAR = 0
SIGMA = 0.03
METAGGA = R2SCAN
ICORELEVEL = 2
CLNT = 1
CLN = 1
CLL = 0
CLZ = 1
NELECT = 608.0

       N       E                     dE             d eps       ncg     rms          rms(c)
DAV:   9    -0.976364242155E+03   -0.94128E-05   -0.83644E-04  6465   0.946E-02    0.604E-02
DAV:  10    -0.976364221508E+03    0.20646E-04   -0.97914E-05  3330   0.357E-02
   1 F= -.97636422E+03 E0= -.97636422E+03  d E =-.146429E-34
the core state eigenenergies are
   1-  1s   -518.1163

       N       E                     dE             d eps       ncg     rms          rms(c)
DAV:  22    -0.110426967705E+04    0.12623E-03   -0.58483E-04  6060   0.710E-02    0.546E-02
DAV:  23    -0.110426965005E+04    0.26993E-04   -0.15373E-04  3690   0.410E-02
   1 F= -.11042697E+04 E0= -.11042697E+04  d E =-.133905E-30
```

VASP's list of core levels for the supercell without the hole has it at -518.1163 eV. So the hole adds (-1104.270) − (-976.364) + (-518.116) + 0.378 = -645.644 eV to the level's depth.

A hole in O6's 1s shell, on a 2×2×2 mesh. The settings with the hole are below, and then the last cycles without it and with it.

```
ENCUT = 450
LREAL = Auto
NBANDS = 316
ISMEAR = 0
SIGMA = 0.03
METAGGA = R2SCAN
ICORELEVEL = 2
CLNT = 1
CLN = 1
CLL = 0
CLZ = 1
NELECT = 608.0

       N       E                     dE             d eps       ncg     rms          rms(c)
DAV:   8    -0.976354960388E+03   -0.12015E-04   -0.70364E-03  7215   0.182E-01    0.762E-02
DAV:   9    -0.976354968190E+03   -0.78017E-05   -0.58157E-04  5700   0.777E-02
   1 F= -.97635497E+03 E0= -.97635497E+03  d E =-.207407E-33
the core state eigenenergies are
   1-  1s   -517.9218

       N       E                     dE             d eps       ncg     rms          rms(c)
DAV:  26    -0.110437990167E+04    0.29451E-03   -0.50876E-04  6000   0.736E-02    0.115E-01
DAV:  27    -0.110437997519E+04   -0.73518E-04   -0.19228E-04  4440   0.439E-02
   1 F= -.11043800E+04 E0= -.11043800E+04  d E =-.196132E-19
```

VASP's list of core levels for the supercell without the hole has it at -517.9218 eV. So the hole adds (-1104.380) − (-976.355) + (-517.922) + 0.378 = -645.569 eV to the level's depth.

A hole in O7's 1s shell, on a 2×2×2 mesh. The settings with the hole are below, and then the last cycles without it and with it.

```
ENCUT = 450
LREAL = Auto
NBANDS = 316
ISMEAR = 0
SIGMA = 0.03
METAGGA = R2SCAN
ICORELEVEL = 2
CLNT = 1
CLN = 1
CLL = 0
CLZ = 1
NELECT = 608.0

       N       E                     dE             d eps       ncg     rms          rms(c)
DAV:   8    -0.976357552606E+03   -0.77717E-04   -0.40022E-03  7425   0.157E-01    0.602E-02
DAV:   9    -0.976357593561E+03   -0.40955E-04   -0.35655E-04  4800   0.634E-02
   1 F= -.97635759E+03 E0= -.97635759E+03  d E =-.320633E-31
the core state eigenenergies are
   1-  1s   -517.8185

       N       E                     dE             d eps       ncg     rms          rms(c)
DAV:  25    -0.110457384646E+04    0.61047E-05   -0.11661E-03  6375   0.855E-02    0.415E-02
DAV:  26    -0.110457387399E+04   -0.27536E-04   -0.14891E-04  4230   0.527E-02
   1 F= -.11045739E+04 E0= -.11045739E+04  d E =-.170305E-20
```

VASP's list of core levels for the supercell without the hole has it at -517.8185 eV. So the hole adds (-1104.574) − (-976.358) + (-517.818) + 0.378 = -645.657 eV to the level's depth.

A hole in O8's 1s shell, on a 2×2×2 mesh. The settings with the hole are below, and then the last cycles without it and with it.

```
ENCUT = 450
LREAL = Auto
NBANDS = 316
ISMEAR = 0
SIGMA = 0.03
METAGGA = R2SCAN
ICORELEVEL = 2
CLNT = 1
CLN = 1
CLL = 0
CLZ = 1
NELECT = 608.0

       N       E                     dE             d eps       ncg     rms          rms(c)
DAV:   8    -0.976355817455E+03   -0.45749E-04   -0.64272E-03  7230   0.175E-01    0.745E-02
DAV:   9    -0.976355824407E+03   -0.69521E-05   -0.52594E-04  5535   0.752E-02
   1 F= -.97635582E+03 E0= -.97635582E+03  d E =-.201578E-31
the core state eigenenergies are
   1-  1s   -518.3886

       N       E                     dE             d eps       ncg     rms          rms(c)
DAV:  16    -0.110401889231E+04    0.36742E-03   -0.79153E-04  6780   0.103E-01    0.107E-01
DAV:  17    -0.110401882864E+04    0.63676E-04   -0.43527E-04  5805   0.600E-02
   1 F= -.11040188E+04 E0= -.11040188E+04  d E =-.255054E-38
```

VASP's list of core levels for the supercell without the hole has it at -518.3886 eV. So the hole adds (-1104.019) − (-976.356) + (-518.389) + 0.378 = -645.674 eV to the level's depth.

A hole in O9's 1s shell, on a 2×2×2 mesh. The settings with the hole are below, and then the last cycles without it and with it.

```
ENCUT = 450
LREAL = Auto
NBANDS = 316
ISMEAR = 0
SIGMA = 0.03
METAGGA = R2SCAN
ICORELEVEL = 2
CLNT = 1
CLN = 1
CLL = 0
CLZ = 1
NELECT = 608.0

       N       E                     dE             d eps       ncg     rms          rms(c)
DAV:   8    -0.976357545005E+03   -0.11619E-03   -0.50104E-03  7335   0.171E-01    0.912E-02
DAV:   9    -0.976357572359E+03   -0.27354E-04   -0.78156E-04  6570   0.919E-02
   1 F= -.97635757E+03 E0= -.97635757E+03  d E =-.108939E-31
the core state eigenenergies are
   1-  1s   -517.7848

       N       E                     dE             d eps       ncg     rms          rms(c)
DAV:  29    -0.110459002177E+04    0.89311E-03   -0.37922E-03  7350   0.230E-01    0.105E-01
DAV:  30    -0.110459005287E+04   -0.31104E-04   -0.79757E-04  5190   0.629E-02
   1 F= -.11045901E+04 E0= -.11045901E+04  d E =-.520313E-18
```

VASP's list of core levels for the supercell without the hole has it at -517.7848 eV. So the hole adds (-1104.590) − (-976.358) + (-517.785) + 0.378 = -645.639 eV to the level's depth.

A hole in K1's 2p shell, on a 2×2×2 mesh. The settings with the hole are below, and then the last cycles without it and with it.

```
ENCUT = 450
LREAL = Auto
NBANDS = 317
ISMEAR = 0
SIGMA = 0.03
NELECT = 610.0
METAGGA = R2SCAN
ICORELEVEL = 2
CLNT = 2
CLN = 2
CLL = 1
CLZ = 1

       N       E                     dE             d eps       ncg     rms          rms(c)
DAV:   9    -0.978909594310E+03    0.46121E-03   -0.79773E-03  7078   0.202E-01    0.100E-01
DAV:  10    -0.978909531220E+03    0.63090E-04   -0.66006E-04  5744   0.856E-02
   1 F= -.97890953E+03 E0= -.97890953E+03  d E =-.967894E-31
the core state eigenenergies are
  49-  1s  -3552.6551  2s   -357.1737  2p   -284.1262

       N       E                     dE             d eps       ncg     rms          rms(c)
DAV:  15    -0.111803002915E+04    0.34179E-03   -0.14912E-03  6696   0.111E-01    0.101E-01
DAV:  16    -0.111803001420E+04    0.14952E-04   -0.60146E-04  5744   0.623E-02
   1 F= -.11180300E+04 E0= -.11180300E+04  d E =-.695609E-12
```

VASP's list of core levels for the supercell without the hole has it at -284.1262 eV. So the hole adds (-1118.030) − (-978.910) + (-284.126) + 0.378 = -422.869 eV to the level's depth.

A hole in K2's 2p shell, on a 2×2×2 mesh. The settings with the hole are below, and then the last cycles without it and with it.

```
ENCUT = 450
LREAL = Auto
NBANDS = 317
ISMEAR = 0
SIGMA = 0.03
NELECT = 610.0
METAGGA = R2SCAN
ICORELEVEL = 2
CLNT = 2
CLN = 2
CLL = 1
CLZ = 1

       N       E                     dE             d eps       ncg     rms          rms(c)
DAV:  10    -0.978896046094E+03    0.26031E-04   -0.90825E-04  4848   0.975E-02    0.777E-02
DAV:  11    -0.978895982606E+03    0.63488E-04   -0.32405E-04  3126   0.486E-02
   1 F= -.97889598E+03 E0= -.97889598E+03  d E =-.216393E-34
the core state eigenenergies are
  49-  1s  -3552.6483  2s   -357.1635  2p   -284.1163

       N       E                     dE             d eps       ncg     rms          rms(c)
DAV:  16    -0.111788894694E+04    0.27163E-04   -0.10163E-03  4328   0.670E-02    0.652E-02
DAV:  17    -0.111788895461E+04   -0.76694E-05   -0.21666E-04  2576   0.397E-02
   1 F= -.11178890E+04 E0= -.11178890E+04  d E =-.319472E-22
```

VASP's list of core levels for the supercell without the hole has it at -284.1163 eV. So the hole adds (-1117.889) − (-978.896) + (-284.116) + 0.378 = -422.731 eV to the level's depth.

A hole in V1's 2p shell, on a 2×2×2 mesh. The settings with the hole are below, and then the last cycles without it and with it.

```
ENCUT = 450
LREAL = Auto
NBANDS = 317
ISMEAR = 0
SIGMA = 0.03
NELECT = 610.0
METAGGA = R2SCAN
ICORELEVEL = 2
CLNT = 3
CLN = 2
CLL = 1
CLZ = 1

       N       E                     dE             d eps       ncg     rms          rms(c)
DAV:   9    -0.978620599021E+03    0.86642E-03   -0.10994E-02  8544   0.313E-01    0.535E-02
DAV:  10    -0.978620605397E+03   -0.63757E-05   -0.67493E-04  5260   0.884E-02
   1 F= -.97862061E+03 E0= -.97862061E+03  d E =-.848255E-17
the core state eigenenergies are
  55-  1s  -5405.9816  2s   -612.1973  2p   -513.3513

       N       E                     dE             d eps       ncg     rms          rms(c)
DAV:  16    -0.126547510090E+04    0.79397E-04   -0.16090E-03  7579   0.136E-01    0.169E-01
DAV:  17    -0.126547514484E+04   -0.43935E-04   -0.74916E-04  5998   0.858E-02
   1 F= -.12654751E+04 E0= -.12654751E+04  d E =-.146657E-03
```

VASP's list of core levels for the supercell without the hole has it at -513.3513 eV. So the hole adds (-1265.475) − (-978.621) + (-513.351) + 0.378 = -799.828 eV to the level's depth.

A hole in V2's 2p shell, on a 2×2×2 mesh. The settings with the hole are below, and then the last cycles without it and with it.

```
ENCUT = 450
LREAL = Auto
NBANDS = 317
ISMEAR = 0
SIGMA = 0.03
NELECT = 610.0
METAGGA = R2SCAN
ICORELEVEL = 2
CLNT = 3
CLN = 2
CLL = 1
CLZ = 1

       N       E                     dE             d eps       ncg     rms          rms(c)
DAV:  10    -0.978616135131E+03   -0.53685E-05   -0.96535E-04  7232   0.982E-02    0.599E-02
DAV:  11    -0.978616125774E+03    0.93565E-05   -0.12040E-04  2858   0.517E-02
   1 F= -.97861613E+03 E0= -.97861613E+03  d E =-.288825E-15
the core state eigenenergies are
  55-  1s  -5406.2710  2s   -612.4896  2p   -513.6438

       N       E                     dE             d eps       ncg     rms          rms(c)
DAV:  38    -0.126522862790E+04    0.15562E-03   -0.10761E-04  3001   0.515E-02    0.229E-01
DAV:  39    -0.126522855129E+04    0.76607E-04   -0.17851E-04  3174   0.606E-02
   1 F= -.12652286E+04 E0= -.12652285E+04  d E =-.901044E-05
```

VASP's list of core levels for the supercell without the hole has it at -513.6438 eV. So the hole adds (-1265.229) − (-978.616) + (-513.644) + 0.378 = -799.878 eV to the level's depth.

A hole in Rb1's 3d shell, on a 2×2×2 mesh. The settings with the hole are below, and then the last cycles without it and with it.

```
ENCUT = 450
LREAL = Auto
NBANDS = 317
ISMEAR = 0
SIGMA = 0.03
NELECT = 610.0
METAGGA = R2SCAN
ICORELEVEL = 2
CLNT = 4
CLN = 3
CLL = 2
CLZ = 1

       N       E                     dE             d eps       ncg     rms          rms(c)
DAV:  10    -0.978688304011E+03    0.25689E-03   -0.14429E-03  4688   0.986E-02    0.988E-02
DAV:  11    -0.978688239867E+03    0.64144E-04   -0.37244E-04  3072   0.597E-02
   1 F= -.97868824E+03 E0= -.97868824E+03  d E =-.129833E-30
the core state eigenenergies are
  71-  1s -15106.8399  2s  -2028.9183  2p  -1802.6060  3s   -302.8055  3p   -228.9408
       3d   -106.3618

       N       E                     dE             d eps       ncg     rms          rms(c)
DAV:  17    -0.108279136019E+04    0.15475E-03   -0.16450E-03  4768   0.801E-02    0.191E-01
DAV:  18    -0.108279134985E+04    0.10336E-04   -0.11917E-04  2328   0.285E-02
   1 F= -.10827913E+04 E0= -.10827913E+04  d E =-.251424E-17
```

VASP's list of core levels for the supercell without the hole has it at -106.3618 eV. So the hole adds (-1082.791) − (-978.688) + (-106.362) + 0.378 = -210.087 eV to the level's depth.

A hole in Ag1's 3d shell, on a 2×2×2 mesh. The settings with the hole are below, and then the last cycles without it and with it.

```
ENCUT = 450
LREAL = Auto
NBANDS = 320
ISMEAR = 0
SIGMA = 0.03
NELECT = 616.0
METAGGA = R2SCAN
ICORELEVEL = 2
CLNT = 5
CLN = 3
CLL = 2
CLZ = 1

       N       E                     dE             d eps       ncg     rms          rms(c)
DAV:  10    -0.974247472463E+03    0.82501E-04   -0.38469E-04  4336   0.583E-02    0.592E-02
DAV:  11    -0.974247447318E+03    0.25145E-04   -0.30005E-04  4056   0.505E-02
   1 F= -.97424745E+03 E0= -.97424745E+03  d E =-.495314E-11
the core state eigenenergies are
  73-  1s -25428.6665  2s  -3762.0745  2p  -3379.7404  3s   -694.8927  3p   -568.0603
       3d   -367.9895

       N       E                     dE             d eps       ncg     rms          rms(c)
DAV:  14    -0.140031525869E+04    0.61348E-04   -0.19093E-03  6456   0.998E-02    0.107E-01
DAV:  15    -0.140031522912E+04    0.29570E-04   -0.49555E-04  4896   0.760E-02
   1 F= -.14003152E+04 E0= -.14003152E+04  d E =-.499821E-68
```

VASP's list of core levels for the supercell without the hole has it at -367.9895 eV. So the hole adds (-1400.315) − (-974.247) + (-367.990) + 0.378 = -793.679 eV to the level's depth.

A hole in Ag2's 3d shell, on a 2×2×2 mesh. The settings with the hole are below, and then the last cycles without it and with it.

```
ENCUT = 450
LREAL = Auto
NBANDS = 320
ISMEAR = 0
SIGMA = 0.03
NELECT = 616.0
METAGGA = R2SCAN
ICORELEVEL = 2
CLNT = 5
CLN = 3
CLL = 2
CLZ = 1

       N       E                     dE             d eps       ncg     rms          rms(c)
DAV:   9    -0.974249570011E+03    0.13242E-03   -0.32539E-03  5192   0.150E-01    0.984E-02
DAV:  10    -0.974249494921E+03    0.75090E-04   -0.41804E-04  3488   0.604E-02
   1 F= -.97424949E+03 E0= -.97424949E+03  d E =-.158286E-11
the core state eigenenergies are
  73-  1s -25428.6727  2s  -3762.0830  2p  -3379.7486  3s   -694.9041  3p   -568.0716
       3d   -368.0007

       N       E                     dE             d eps       ncg     rms          rms(c)
DAV:  14    -0.140031478711E+04    0.84143E-04   -0.18756E-03  4992   0.121E-01    0.782E-02
DAV:  15    -0.140031476283E+04    0.24281E-04   -0.49846E-04  3584   0.698E-02
   1 F= -.14003148E+04 E0= -.14003148E+04  d E =-.154922E-13
```

VASP's list of core levels for the supercell without the hole has it at -368.0007 eV. So the hole adds (-1400.315) − (-974.249) + (-368.001) + 0.378 = -793.688 eV to the level's depth.

A hole in Au1's 4f shell, on a 2×2×2 mesh. The settings with the hole are below, and then the last cycles without it and with it.

```
ENCUT = 450
LREAL = Auto
NBANDS = 320
ISMEAR = 0
SIGMA = 0.03
NELECT = 616.0
METAGGA = R2SCAN
ICORELEVEL = 2
CLNT = 6
CLN = 4
CLL = 3
CLZ = 1

       N       E                     dE             d eps       ncg     rms          rms(c)
DAV:  10    -0.975647799524E+03   -0.33731E-04   -0.12859E-03  5464   0.868E-02    0.765E-02
DAV:  11    -0.975647795512E+03    0.40118E-05   -0.18040E-04  2408   0.521E-02
   1 F= -.97564780E+03 E0= -.97564780E+03  d E =-.106332E-14
the core state eigenenergies are
  79-  1s -80958.2801  2s -14324.3252  2p -12391.1413  3s  -3398.2286  3p  -2835.9307
       3d  -2237.1787  4s   -746.6869  4p   -561.2583  4d   -338.3679  4f    -90.6116

       N       E                     dE             d eps       ncg     rms          rms(c)
DAV:  18    -0.134197890053E+04    0.34145E-05   -0.84055E-04  4664   0.646E-02    0.594E-02
DAV:  19    -0.134197889621E+04    0.43196E-05   -0.83254E-05  2192   0.358E-02
   1 F= -.13419789E+04 E0= -.13419789E+04  d E =-.113495E-30
```

VASP's list of core levels for the supercell without the hole has it at -90.6116 eV. So the hole adds (-1341.979) − (-975.648) + (-90.612) + 0.378 = -456.565 eV to the level's depth.

| Site | Depth (eV) | Hole taken from | What it adds (eV) | Sum (eV) |
| --- | --- | --- | --- | --- |
| O1 | 518.569 | O1 | -645.423 | -126.853 |
| O2 | 518.591 | O2 | -645.467 | -126.876 |
| O3 | 518.640 | O3 | -645.482 | -126.841 |
| O4 | 518.125 | O9 | -645.639 | -127.515 |
| O5 | 518.438 | O5 | -645.644 | -127.206 |
| O6 | 518.242 | O6 | -645.569 | -127.327 |
| O7 | 518.141 | O7 | -645.657 | -127.516 |
| O8 | 518.708 | O8 | -645.674 | -126.966 |
| O9 | 518.104 | O9 | -645.639 | -127.536 |
| O10 | 518.579 | O1 | -645.423 | -126.844 |
| O11 | 518.145 | O9 | -645.639 | -127.494 |
| O12 | 518.199 | O9 | -645.639 | -127.440 |
| K1 | 284.734 | K1 | -422.869 | -138.135 |
| K2 | 284.724 | K2 | -422.731 | -138.008 |
| V1 | 513.901 | V1 | -799.828 | -285.927 |
| V2 | 514.192 | V2 | -799.878 | -285.686 |
| V3 | 513.934 | V1 | -799.828 | -285.894 |
| V4 | 513.929 | V1 | -799.828 | -285.899 |
| Rb1 | 106.952 | Rb1 | -210.087 | -103.135 |
| Ag1 | 368.497 | Ag1 | -793.679 | -425.182 |
| Ag2 | 368.507 | Ag2 | -793.688 | -425.181 |
| Au1 | 91.045 | Au1 | -456.565 | -365.520 |

### KV2AgO6, a competing phase

Within 0.02 Å its space group is C2/c, and its cell of 20 atoms has these vectors in Å, which fix x, y and z: a₁ = (-1.2932, 0.0000, 5.5967); a₂ = (5.3111, -4.9307, -0.0280); a₃ = (5.3111, 4.9307, -0.0280). Each atom's number in VASP's tables for this cell (a supercell has its own), its site and its fractional coordinates are:

(This output is printed above, under “Field gradients at the nuclei of K3RbV8Ag3AuO24, polymorph F1”.)

(This table is printed above, under “NMR shieldings of K3RbV8Ag3AuO24, polymorph F1”.)

The ground state in r²SCAN, on a 4×3×3 mesh, where the highest filled level is at 2.5881 and the lowest empty one at 4.7572 eV. Its core levels, by atom, are:

```
       N       E                     dE             d eps       ncg     rms          rms(c)
DAV:  10    -0.236374885931E+03   -0.13174E-05   -0.24893E-05  2960   0.553E-02
   1 F= -.23637489E+03 E0= -.23637489E+03  d E =-.145318E-51

the core state eigenenergies are
   1-  1s   -515.9480
   2-  1s   -515.9480
   3-  1s   -515.9480
   4-  1s   -515.9480
   5-  1s   -515.6012
   6-  1s   -515.6012
   7-  1s   -515.6012
   8-  1s   -515.6012
   9-  1s   -515.5208
  10-  1s   -515.5208
  11-  1s   -515.5208
  12-  1s   -515.5208
  13-  1s  -3550.5967  2s   -355.1090  2p   -282.0621
  14-  1s  -3550.5967  2s   -355.1090  2p   -282.0621
  15-  1s  -5403.9427  2s   -610.1434  2p   -511.2999
  16-  1s  -5403.9427  2s   -610.1434  2p   -511.2999
  17-  1s  -5403.9427  2s   -610.1434  2p   -511.2999
  18-  1s  -5403.9427  2s   -610.1434  2p   -511.2999
  19-  1s -25426.6146  2s  -3759.9930  2p  -3377.6634  3s   -692.7582  3p   -565.9258
       3d   -365.8592
  20-  1s -25426.6146  2s  -3759.9930  2p  -3377.6634  3s   -692.7582  3p   -565.9258
       3d   -365.8592
```

The ground state in LAK, on a 4×3×3 mesh, where the highest filled level is at 2.7109 and the lowest empty one at 4.9768 eV. Its core levels, by atom, are:

```
       N       E                     dE             d eps       ncg     rms          rms(c)
DAV:  12    -0.570777754378E+02   -0.26503E-05   -0.62209E-06  2688   0.295E-02
   1 F= -.57077775E+02 E0= -.57077775E+02  d E =-.180264E-62

the core state eigenenergies are
   1-  1s   -516.5318
   2-  1s   -516.5318
   3-  1s   -516.5318
   4-  1s   -516.5318
   5-  1s   -516.1411
   6-  1s   -516.1411
   7-  1s   -516.1411
   8-  1s   -516.1411
   9-  1s   -516.1021
  10-  1s   -516.1021
  11-  1s   -516.1021
  12-  1s   -516.1021
  13-  1s  -3556.5980  2s   -358.0632  2p   -285.0590
  14-  1s  -3556.5980  2s   -358.0632  2p   -285.0590
  15-  1s  -5412.7106  2s   -614.2024  2p   -515.7926
  16-  1s  -5412.7106  2s   -614.2024  2p   -515.7926
  17-  1s  -5412.7106  2s   -614.2024  2p   -515.7926
  18-  1s  -5412.7106  2s   -614.2024  2p   -515.7926
  19-  1s -25447.7790  2s  -3771.5363  2p  -3390.2601  3s   -697.2975  3p   -570.4790
       3d   -370.6687
  20-  1s -25447.7790  2s  -3771.5363  2p  -3390.2601  3s   -697.2975  3p   -570.4790
       3d   -370.6687
```

A level's depth is the highest filled level less its own energy:

| Site | Shell | Depth in r²SCAN (eV) | Depth in LAK (eV) |
| --- | --- | --- | --- |
| O1 | 1s | 518.536 | 519.243 |
| O2 | 1s | 518.189 | 518.852 |
| O3 | 1s | 518.109 | 518.813 |
| K1 | 2p | 284.650 | 287.770 |
| V1 | 2p | 513.888 | 518.504 |
| Ag1 | 3d | 368.447 | 373.380 |

Its holes are made in a supercell of 40 atoms, in which a hole's images lie at least 8.5 Å away. The electron leaves the cell, whose charge a uniform background cancels.

The charge's images are screened by the electrons' permittivity, which r²SCAN gives, for independent particles and at zero frequency, as:

```
  frequency dependent      REAL DIELECTRIC FUNCTION (independent particle, no local field effects) density-density
     E(ev)        X           Y           Z          XY          YZ          ZX
  --------------------------------------------------------------------------------------------------------------
    0.000000    5.650925    5.333662    4.376307    0.000000    0.000000    0.623538
```

With it, Ewald's sum for a point charge in this supercell gives 0.484 eV, which the images have taken off the hole's energy and is added back.

A hole in O1's 1s shell, on a 3×3×2 mesh. The settings with the hole are below, and then the last cycles without it and with it.

```
ENCUT = 450
LREAL = Auto
NBANDS = 160
ISMEAR = 0
SIGMA = 0.03
METAGGA = R2SCAN
ICORELEVEL = 2
CLNT = 1
CLN = 1
CLL = 0
CLZ = 1
NELECT = 304.0

       N       E                     dE             d eps       ncg     rms          rms(c)
DAV:   8    -0.452296575767E+03    0.13324E-03   -0.18697E-03  4208   0.148E-01    0.532E-02
DAV:   9    -0.452296609993E+03   -0.34227E-04   -0.26931E-04  3176   0.782E-02
   1 F= -.45229661E+03 E0= -.45229661E+03  d E =-.144706E-17
the core state eigenenergies are
   1-  1s   -518.2085

       N       E                     dE             d eps       ncg     rms          rms(c)
DAV:  17    -0.580027933880E+03    0.15594E-04   -0.50573E-04  3896   0.817E-02    0.550E-02
DAV:  18    -0.580027897984E+03    0.35896E-04   -0.75375E-05  1928   0.484E-02
   1 F= -.58002790E+03 E0= -.58002790E+03  d E =-.118479E-14
```

VASP's list of core levels for the supercell without the hole has it at -518.2085 eV. So the hole adds (-580.028) − (-452.297) + (-518.208) + 0.484 = -645.456 eV to the level's depth.

A hole in O2's 1s shell, on a 3×3×2 mesh. The settings with the hole are below, and then the last cycles without it and with it.

```
ENCUT = 450
LREAL = Auto
NBANDS = 160
ISMEAR = 0
SIGMA = 0.03
METAGGA = R2SCAN
ICORELEVEL = 2
CLNT = 1
CLN = 1
CLL = 0
CLZ = 1
NELECT = 304.0

       N       E                     dE             d eps       ncg     rms          rms(c)
DAV:   9    -0.452306937461E+03    0.77067E-05   -0.73890E-04  3832   0.120E-01    0.832E-02
DAV:  10    -0.452306911281E+03    0.26180E-04   -0.17066E-04  2688   0.482E-02
   1 F= -.45230691E+03 E0= -.45230691E+03  d E =-.223875E-19
the core state eigenenergies are
   1-  1s   -517.8794

       N       E                     dE             d eps       ncg     rms          rms(c)
DAV:  31    -0.580493782155E+03   -0.75165E-04   -0.76642E-04  3928   0.110E-01    0.123E-01
DAV:  32    -0.580493742282E+03    0.39873E-04   -0.10884E-04  2288   0.475E-02
   1 F= -.58049374E+03 E0= -.58049374E+03  d E =-.862149E-29
```

VASP's list of core levels for the supercell without the hole has it at -517.8794 eV. So the hole adds (-580.494) − (-452.307) + (-517.879) + 0.484 = -645.582 eV to the level's depth.

A hole in O3's 1s shell, on a 3×3×2 mesh. The settings with the hole are below, and then the last cycles without it and with it.

```
ENCUT = 450
LREAL = Auto
NBANDS = 160
ISMEAR = 0
SIGMA = 0.03
METAGGA = R2SCAN
ICORELEVEL = 2
CLNT = 1
CLN = 1
CLL = 0
CLZ = 1
NELECT = 304.0

       N       E                     dE             d eps       ncg     rms          rms(c)
DAV:   9    -0.452309531290E+03   -0.11119E-04   -0.95232E-04  3632   0.136E-01    0.585E-02
DAV:  10    -0.452309521029E+03    0.10262E-04   -0.22425E-04  3176   0.529E-02
   1 F= -.45230952E+03 E0= -.45230952E+03  d E =-.538307E-19
the core state eigenenergies are
   1-  1s   -517.7975

       N       E                     dE             d eps       ncg     rms          rms(c)
DAV:  27    -0.580649263154E+03    0.56595E-04   -0.24122E-04  3264   0.557E-02    0.616E-02
DAV:  28    -0.580649269447E+03   -0.62935E-05   -0.12064E-04  2616   0.588E-02
   1 F= -.58064927E+03 E0= -.58064927E+03  d E =-.103321E-27
```

VASP's list of core levels for the supercell without the hole has it at -517.7975 eV. So the hole adds (-580.649) − (-452.310) + (-517.798) + 0.484 = -645.653 eV to the level's depth.

A hole in K1's 2p shell, on a 3×3×2 mesh. The settings with the hole are below, and then the last cycles without it and with it.

```
ENCUT = 450
LREAL = Auto
NBANDS = 161
ISMEAR = 0
SIGMA = 0.03
NELECT = 306.0
METAGGA = R2SCAN
ICORELEVEL = 2
CLNT = 2
CLN = 2
CLL = 1
CLZ = 1

       N       E                     dE             d eps       ncg     rms          rms(c)
DAV:  11    -0.454854805126E+03    0.43490E-04   -0.32468E-04  3383   0.684E-02    0.333E-02
DAV:  12    -0.454854804068E+03    0.10579E-05   -0.39917E-05  1904   0.390E-02
   1 F= -.45485480E+03 E0= -.45485480E+03  d E =-.685121E-18
the core state eigenenergies are
  25-  1s  -3552.4501  2s   -356.9687  2p   -283.9212

       N       E                     dE             d eps       ncg     rms          rms(c)
DAV:  14    -0.594237711400E+03    0.64471E-04   -0.38354E-04  3832   0.817E-02    0.113E-01
DAV:  15    -0.594237718120E+03   -0.67199E-05   -0.31172E-04  3384   0.673E-02
   1 F= -.59423772E+03 E0= -.59423772E+03  d E =-.911377E-13
```

VASP's list of core levels for the supercell without the hole has it at -283.9212 eV. So the hole adds (-594.238) − (-454.855) + (-283.921) + 0.484 = -422.820 eV to the level's depth.

A hole in V1's 2p shell, on a 3×3×2 mesh. The settings with the hole are below, and then the last cycles without it and with it.

```
ENCUT = 450
LREAL = Auto
NBANDS = 161
ISMEAR = 0
SIGMA = 0.03
NELECT = 306.0
METAGGA = R2SCAN
ICORELEVEL = 2
CLNT = 3
CLN = 2
CLL = 1
CLZ = 1

       N       E                     dE             d eps       ncg     rms          rms(c)
DAV:   9    -0.454571326635E+03    0.47659E-03   -0.33467E-03  5712   0.303E-01    0.523E-02
DAV:  10    -0.454571303836E+03    0.22799E-04   -0.23062E-04  3304   0.859E-02
   1 F= -.45457130E+03 E0= -.45457130E+03  d E =-.139828E-15
the core state eigenenergies are
  29-  1s  -5405.9388  2s   -612.1612  2p   -513.3147

       N       E                     dE             d eps       ncg     rms          rms(c)
DAV:  17    -0.741613118286E+03   -0.35028E-05   -0.51487E-04  4096   0.904E-02    0.416E-02
DAV:  18    -0.741613101924E+03    0.16362E-04   -0.80907E-05  2160   0.570E-02
   1 F= -.74161310E+03 E0= -.74161310E+03  d E =-.404400E-17
```

VASP's list of core levels for the supercell without the hole has it at -513.3147 eV. So the hole adds (-741.613) − (-454.571) + (-513.315) + 0.484 = -799.872 eV to the level's depth.

A hole in Ag1's 3d shell, on a 3×3×2 mesh. The settings with the hole are below, and then the last cycles without it and with it.

```
ENCUT = 450
LREAL = Auto
NBANDS = 164
ISMEAR = 0
SIGMA = 0.03
NELECT = 312.0
METAGGA = R2SCAN
ICORELEVEL = 2
CLNT = 4
CLN = 3
CLL = 2
CLZ = 1

       N       E                     dE             d eps       ncg     rms          rms(c)
DAV:   9    -0.450201585374E+03   -0.14358E-04   -0.91995E-04  4360   0.131E-01    0.566E-02
DAV:  10    -0.450201596595E+03   -0.11221E-04   -0.29487E-04  3324   0.692E-02
   1 F= -.45020160E+03 E0= -.45020160E+03  d E =-.135678E-44
the core state eigenenergies are
  37-  1s -25428.6463  2s  -3762.0573  2p  -3379.7228  3s   -694.8792  3p   -568.0467
       3d   -367.9757

       N       E                     dE             d eps       ncg     rms          rms(c)
DAV:  14    -0.876414138771E+03   -0.13877E-04   -0.48465E-04  3796   0.652E-02    0.581E-02
DAV:  15    -0.876414123954E+03    0.14818E-04   -0.78222E-05  2112   0.514E-02
   1 F= -.87641412E+03 E0= -.87641412E+03  d E =-.224137E-35
```

VASP's list of core levels for the supercell without the hole has it at -367.9757 eV. So the hole adds (-876.414) − (-450.202) + (-367.976) + 0.484 = -793.704 eV to the level's depth.

| Site | Depth (eV) | Hole taken from | What it adds (eV) | Sum (eV) |
| --- | --- | --- | --- | --- |
| O1 | 518.536 | O1 | -645.456 | -126.920 |
| O2 | 518.189 | O2 | -645.582 | -127.393 |
| O3 | 518.109 | O3 | -645.653 | -127.544 |
| K1 | 284.650 | K1 | -422.820 | -138.170 |
| V1 | 513.888 | V1 | -799.872 | -285.984 |
| Ag1 | 368.447 | Ag1 | -793.704 | -425.257 |

### RbV3O8, a competing phase

Within 0.02 Å its space group is P21/m, and its cell of 24 atoms has these vectors in Å, which fix x, y and z: a₁ = (-4.9728, 0.0000, 0.0203); a₂ = (0.7996, 0.0000, -7.7299); a₃ = (0.0000, -8.3280, 0.0000). Each atom's number in VASP's tables for this cell (a supercell has its own), its site and its fractional coordinates are:

(This output is printed above, under “Field gradients at the nuclei of K3RbV8Ag3AuO24, polymorph F1”.)

(This table is printed above, under “NMR shieldings of K3RbV8Ag3AuO24, polymorph F1”.)

The ground state in r²SCAN, on a 5×3×3 mesh, where the highest filled level is at 1.5999 and the lowest empty one at 3.9445 eV. Its core levels, by atom, are:

```
       N       E                     dE             d eps       ncg     rms          rms(c)
DAV:  11    -0.286041080250E+03   -0.44505E-05   -0.44929E-05  5320   0.485E-02
   1 F= -.28604108E+03 E0= -.28604108E+03  d E =-.152534E-26

the core state eigenenergies are
   1-  1s   -515.4686
   2-  1s   -515.4686
   3-  1s   -515.4686
   4-  1s   -515.4686
   5-  1s   -515.5921
   6-  1s   -515.5921
   7-  1s   -515.5921
   8-  1s   -515.5921
   9-  1s   -516.2293
  10-  1s   -516.2293
  11-  1s   -515.3507
  12-  1s   -515.3507
  13-  1s   -515.4934
  14-  1s   -515.4934
  15-  1s   -515.4934
  16-  1s   -515.4934
  17-  1s  -5404.1609  2s   -610.3761  2p   -511.5327
  18-  1s  -5404.1609  2s   -610.3761  2p   -511.5327
  19-  1s  -5404.1609  2s   -610.3761  2p   -511.5327
  20-  1s  -5404.1609  2s   -610.3761  2p   -511.5327
  21-  1s  -5404.6951  2s   -610.9737  2p   -512.1255
  22-  1s  -5404.6951  2s   -610.9737  2p   -512.1255
  23-  1s -15104.4604  2s  -2026.5315  2p  -1800.2203  3s   -300.4009  3p   -226.5359
       3d   -103.9568
  24-  1s -15104.4604  2s  -2026.5315  2p  -1800.2203  3s   -300.4009  3p   -226.5359
       3d   -103.9568
```

The ground state in LAK, on a 5×3×3 mesh, where the highest filled level is at 1.7057 and the lowest empty one at 4.1522 eV. Its core levels, by atom, are:

```
       N       E                     dE             d eps       ncg     rms          rms(c)
DAV:  16    -0.120877179273E+03   -0.12935E-05   -0.31311E-06  2944   0.270E-02
   1 F= -.12087718E+03 E0= -.12087718E+03  d E =-.313773E-15

the core state eigenenergies are
   1-  1s   -516.0242
   2-  1s   -516.0242
   3-  1s   -516.0242
   4-  1s   -516.0242
   5-  1s   -516.2260
   6-  1s   -516.2260
   7-  1s   -516.2260
   8-  1s   -516.2260
   9-  1s   -516.8454
  10-  1s   -516.8454
  11-  1s   -515.8820
  12-  1s   -515.8820
  13-  1s   -516.0272
  14-  1s   -516.0272
  15-  1s   -516.0272
  16-  1s   -516.0272
  17-  1s  -5412.9653  2s   -614.4606  2p   -516.0523
  18-  1s  -5412.9653  2s   -614.4606  2p   -516.0523
  19-  1s  -5412.9653  2s   -614.4606  2p   -516.0523
  20-  1s  -5412.9653  2s   -614.4606  2p   -516.0523
  21-  1s  -5413.5265  2s   -615.0799  2p   -516.6681
  22-  1s  -5413.5265  2s   -615.0799  2p   -516.6681
  23-  1s -15120.2965  2s  -2034.7432  2p  -1809.3171  3s   -304.1937  3p   -230.0893
       3d   -106.9506
  24-  1s -15120.2965  2s  -2034.7432  2p  -1809.3171  3s   -304.1937  3p   -230.0893
       3d   -106.9506
```

A level's depth is the highest filled level less its own energy:

| Site | Shell | Depth in r²SCAN (eV) | Depth in LAK (eV) |
| --- | --- | --- | --- |
| O1 | 1s | 517.069 | 517.730 |
| O2 | 1s | 517.192 | 517.932 |
| O3 | 1s | 517.829 | 518.551 |
| O4 | 1s | 516.951 | 517.588 |
| O5 | 1s | 517.093 | 517.733 |
| V1 | 2p | 513.133 | 517.758 |
| V2 | 2p | 513.725 | 518.374 |
| Rb1 | 3d | 105.557 | 108.656 |

Its holes are made in a supercell of 48 atoms, in which a hole's images lie at least 8.8 Å away. The electron leaves the cell, whose charge a uniform background cancels.

The charge's images are screened by the electrons' permittivity, which r²SCAN gives, for independent particles and at zero frequency, as:

```
  frequency dependent      REAL DIELECTRIC FUNCTION (independent particle, no local field effects) density-density
     E(ev)        X           Y           Z          XY          YZ          ZX
  --------------------------------------------------------------------------------------------------------------
    0.000000    5.760250    5.658651    4.831702    0.000000    0.000000    0.249518
```

With it, Ewald's sum for a point charge in this supercell gives 0.446 eV, which the images have taken off the hole's energy and is added back.

A hole in O2's 1s shell, on a 3×2×2 mesh. The settings with the hole are below, and then the last cycles without it and with it.

```
ENCUT = 450
LREAL = Auto
NBANDS = 184
ISMEAR = 0
SIGMA = 0.03
METAGGA = R2SCAN
ICORELEVEL = 2
CLNT = 1
CLN = 1
CLL = 0
CLZ = 1
NELECT = 352.0

       N       E                     dE             d eps       ncg     rms          rms(c)
DAV:  12    -0.535043330905E+03    0.81934E-04   -0.11522E-04  1856   0.462E-02    0.643E-02
DAV:  13    -0.535043316173E+03    0.14733E-04   -0.33036E-04  3024   0.448E-02
   1 F= -.53504332E+03 E0= -.53504332E+03  d E =-.206540E-26
the core state eigenenergies are
   1-  1s   -518.2078

       N       E                     dE             d eps       ncg     rms          rms(c)
DAV:  21    -0.662993300889E+03    0.73019E-04   -0.13005E-04  2176   0.679E-02    0.463E-02
DAV:  22    -0.662993299284E+03    0.16055E-05   -0.34327E-04  2920   0.501E-02
   1 F= -.66299330E+03 E0= -.66299330E+03  d E =-.280765E-19
```

VASP's list of core levels for the supercell without the hole has it at -518.2078 eV. So the hole adds (-662.993) − (-535.043) + (-518.208) + 0.446 = -645.712 eV to the level's depth.

A hole in O3's 1s shell, on a 3×2×2 mesh. The settings with the hole are below, and then the last cycles without it and with it.

```
ENCUT = 450
LREAL = Auto
NBANDS = 184
ISMEAR = 0
SIGMA = 0.03
METAGGA = R2SCAN
ICORELEVEL = 2
CLNT = 1
CLN = 1
CLL = 0
CLZ = 1
NELECT = 352.0

       N       E                     dE             d eps       ncg     rms          rms(c)
DAV:  12    -0.535050090940E+03    0.57469E-04   -0.21448E-04  2152   0.463E-02    0.638E-02
DAV:  13    -0.535050068998E+03    0.21943E-04   -0.18645E-04  2184   0.408E-02
   1 F= -.53505007E+03 E0= -.53505007E+03  d E =-.122532E-25
the core state eigenenergies are
   1-  1s   -518.8506

       N       E                     dE             d eps       ncg     rms          rms(c)
DAV:  29    -0.662398650356E+03    0.14276E-03   -0.19952E-04  2328   0.616E-02    0.972E-02
DAV:  30    -0.662398616503E+03    0.33853E-04   -0.18626E-04  1944   0.398E-02
   1 F= -.66239862E+03 E0= -.66239862E+03  d E =-.306171E-29
```

VASP's list of core levels for the supercell without the hole has it at -518.8506 eV. So the hole adds (-662.399) − (-535.050) + (-518.851) + 0.446 = -645.753 eV to the level's depth.

A hole in O4's 1s shell, on a 3×2×2 mesh. The settings with the hole are below, and then the last cycles without it and with it.

```
ENCUT = 450
LREAL = Auto
NBANDS = 184
ISMEAR = 0
SIGMA = 0.03
METAGGA = R2SCAN
ICORELEVEL = 2
CLNT = 1
CLN = 1
CLL = 0
CLZ = 1
NELECT = 352.0

       N       E                     dE             d eps       ncg     rms          rms(c)
DAV:  12    -0.535024177546E+03    0.51746E-04   -0.10006E-04  1576   0.417E-02    0.712E-02
DAV:  13    -0.535024160390E+03    0.17156E-04   -0.74863E-05  1472   0.302E-02
   1 F= -.53502416E+03 E0= -.53502416E+03  d E =-.337973E-26
the core state eigenenergies are
   1-  1s   -517.9607

       N       E                     dE             d eps       ncg     rms          rms(c)
DAV:  15    -0.663120356850E+03    0.61269E-04   -0.11446E-03  3224   0.118E-01    0.481E-02
DAV:  16    -0.663120341739E+03    0.15111E-04   -0.16837E-04  1952   0.518E-02
   1 F= -.66312034E+03 E0= -.66312034E+03  d E =-.422852E-14
```

VASP's list of core levels for the supercell without the hole has it at -517.9607 eV. So the hole adds (-663.120) − (-535.024) + (-517.961) + 0.446 = -645.611 eV to the level's depth.

A hole in O5's 1s shell, on a 3×2×2 mesh. The settings with the hole are below, and then the last cycles without it and with it.

```
ENCUT = 450
LREAL = Auto
NBANDS = 184
ISMEAR = 0
SIGMA = 0.03
METAGGA = R2SCAN
ICORELEVEL = 2
CLNT = 1
CLN = 1
CLL = 0
CLZ = 1
NELECT = 352.0

       N       E                     dE             d eps       ncg     rms          rms(c)
DAV:  12    -0.535011017820E+03    0.66576E-04   -0.76821E-05  1664   0.393E-02    0.718E-02
DAV:  13    -0.535010989665E+03    0.28155E-04   -0.39255E-04  3040   0.484E-02
   1 F= -.53501099E+03 E0= -.53501099E+03  d E =-.989173E-27
the core state eigenenergies are
   1-  1s   -518.1122

       N       E                     dE             d eps       ncg     rms          rms(c)
DAV:  15    -0.662999016515E+03    0.32623E-04   -0.64770E-04  3648   0.930E-02    0.444E-02
DAV:  16    -0.662999015807E+03    0.70856E-06   -0.17435E-04  2288   0.574E-02
   1 F= -.66299902E+03 E0= -.66299902E+03  d E =-.469027E-27
```

VASP's list of core levels for the supercell without the hole has it at -518.1122 eV. So the hole adds (-662.999) − (-535.011) + (-518.112) + 0.446 = -645.654 eV to the level's depth.

A hole in V1's 2p shell, on a 3×2×2 mesh. The settings with the hole are below, and then the last cycles without it and with it.

```
ENCUT = 450
LREAL = Auto
NBANDS = 185
ISMEAR = 0
SIGMA = 0.03
NELECT = 354.0
METAGGA = R2SCAN
ICORELEVEL = 2
CLNT = 2
CLN = 2
CLL = 1
CLZ = 1

       N       E                     dE             d eps       ncg     rms          rms(c)
DAV:  10    -0.537285135012E+03    0.11021E-03   -0.49122E-04  3560   0.915E-02    0.480E-02
DAV:  11    -0.537285107303E+03    0.27710E-04   -0.30751E-04  3032   0.675E-02
   1 F= -.53728511E+03 E0= -.53728511E+03  d E =-.154378E-49
the core state eigenenergies are
  33-  1s  -5406.5072  2s   -612.7458  2p   -513.8991

       N       E                     dE             d eps       ncg     rms          rms(c)
DAV:  15    -0.823570808023E+03    0.57954E-04   -0.43460E-04  3808   0.972E-02    0.901E-02
DAV:  16    -0.823570771435E+03    0.36588E-04   -0.19027E-04  2520   0.599E-02
   1 F= -.82357077E+03 E0= -.82357077E+03  d E =-.261317E-38
```

VASP's list of core levels for the supercell without the hole has it at -513.8991 eV. So the hole adds (-823.571) − (-537.285) + (-513.899) + 0.446 = -799.739 eV to the level's depth.

A hole in V2's 2p shell, on a 3×2×2 mesh. The settings with the hole are below, and then the last cycles without it and with it.

```
ENCUT = 450
LREAL = Auto
NBANDS = 185
ISMEAR = 0
SIGMA = 0.03
NELECT = 354.0
METAGGA = R2SCAN
ICORELEVEL = 2
CLNT = 2
CLN = 2
CLL = 1
CLZ = 1

       N       E                     dE             d eps       ncg     rms          rms(c)
DAV:  10    -0.537288366247E+03    0.64991E-04   -0.42363E-04  3008   0.867E-02    0.429E-02
DAV:  11    -0.537288358945E+03    0.73015E-05   -0.15482E-04  1992   0.576E-02
   1 F= -.53728836E+03 E0= -.53728836E+03  d E =-.910202E-42
the core state eigenenergies are
  33-  1s  -5407.0438  2s   -613.3447  2p   -514.4933

       N       E                     dE             d eps       ncg     rms          rms(c)
DAV:  15    -0.823073563274E+03   -0.26864E-04   -0.10857E-03  3576   0.131E-01    0.108E-01
DAV:  16    -0.823073560625E+03    0.26487E-05   -0.40230E-04  3080   0.126E-01
   1 F= -.82307356E+03 E0= -.82307356E+03  d E =-.116516E-32
```

VASP's list of core levels for the supercell without the hole has it at -514.4933 eV. So the hole adds (-823.074) − (-537.288) + (-514.493) + 0.446 = -799.833 eV to the level's depth.

A hole in Rb1's 3d shell, on a 3×2×2 mesh. The settings with the hole are below, and then the last cycles without it and with it.

```
ENCUT = 450
LREAL = Auto
NBANDS = 185
ISMEAR = 0
SIGMA = 0.03
NELECT = 354.0
METAGGA = R2SCAN
ICORELEVEL = 2
CLNT = 3
CLN = 3
CLL = 2
CLZ = 1

       N       E                     dE             d eps       ncg     rms          rms(c)
DAV:  14    -0.537329475961E+03   -0.37687E-04   -0.10214E-03  3296   0.101E-01    0.223E-01
DAV:  15    -0.537329460168E+03    0.15794E-04   -0.68777E-05  1512   0.453E-02
   1 F= -.53732946E+03 E0= -.53732946E+03  d E =-.982701E-16
the core state eigenenergies are
  45-  1s -15106.7101  2s  -2028.7807  2p  -1802.4696  3s   -302.6492  3p   -228.7841
       3d   -106.2050

       N       E                     dE             d eps       ncg     rms          rms(c)
DAV:  16    -0.641559077176E+03   -0.12807E-04   -0.81235E-04  3192   0.715E-02    0.798E-02
DAV:  17    -0.641559081883E+03   -0.47074E-05   -0.49161E-05  1584   0.285E-02
   1 F= -.64155908E+03 E0= -.64155908E+03  d E =-.250194E-30
```

VASP's list of core levels for the supercell without the hole has it at -106.2050 eV. So the hole adds (-641.559) − (-537.329) + (-106.205) + 0.446 = -209.989 eV to the level's depth.

| Site | Depth (eV) | Hole taken from | What it adds (eV) | Sum (eV) |
| --- | --- | --- | --- | --- |
| O1 | 517.069 | O4 | -645.611 | -128.542 |
| O2 | 517.192 | O2 | -645.712 | -128.520 |
| O3 | 517.829 | O3 | -645.753 | -127.924 |
| O4 | 516.951 | O4 | -645.611 | -128.660 |
| O5 | 517.093 | O5 | -645.654 | -128.561 |
| V1 | 513.133 | V1 | -799.739 | -286.606 |
| V2 | 513.725 | V2 | -799.833 | -286.107 |
| Rb1 | 105.557 | Rb1 | -209.989 | -104.432 |

### RbVO3, a competing phase

Within 0.02 Å its space group is Pbcm, and its cell of 20 atoms has these vectors in Å, which fix x, y and z: a₁ = (-5.2140, 0.0000, 0.0000); a₂ = (0.0000, 0.0000, -5.6756); a₃ = (0.0000, -11.2765, 0.0000). Each atom's number in VASP's tables for this cell (a supercell has its own), its site and its fractional coordinates are:

(This output is printed above, under “NMR shieldings of K3RbV8Ag3AuO24, polymorph F1”.)

(This table is printed above, under “NMR shieldings of K3RbV8Ag3AuO24, polymorph F1”.)

The ground state in r²SCAN, on a 5×4×2 mesh, where the highest filled level is at 0.5120 and the lowest empty one at 3.9966 eV. Its core levels, by atom, are:

```
       N       E                     dE             d eps       ncg     rms          rms(c)
DAV:  17    -0.252207255911E+03    0.23422E-05   -0.64906E-06  2926   0.348E-02
   1 F= -.25220726E+03 E0= -.25220726E+03  d E =-.155603E-14

the core state eigenenergies are
   1-  1s   -516.6678
   2-  1s   -516.6678
   3-  1s   -516.6678
   4-  1s   -516.6678
   5-  1s   -516.0931
   6-  1s   -516.0931
   7-  1s   -516.0931
   8-  1s   -516.0931
   9-  1s   -516.1359
  10-  1s   -516.1359
  11-  1s   -516.1359
  12-  1s   -516.1359
  13-  1s  -5404.6519  2s   -610.8708  2p   -512.0260
  14-  1s  -5404.6519  2s   -610.8708  2p   -512.0260
  15-  1s  -5404.6519  2s   -610.8708  2p   -512.0260
  16-  1s  -5404.6519  2s   -610.8708  2p   -512.0260
  17-  1s -15105.8032  2s  -2027.8770  2p  -1801.5653  3s   -301.7540  3p   -227.8891
       3d   -105.3100
  18-  1s -15105.8032  2s  -2027.8770  2p  -1801.5653  3s   -301.7540  3p   -227.8891
       3d   -105.3100
  19-  1s -15105.8032  2s  -2027.8770  2p  -1801.5653  3s   -301.7540  3p   -227.8891
       3d   -105.3100
  20-  1s -15105.8032  2s  -2027.8770  2p  -1801.5653  3s   -301.7540  3p   -227.8891
       3d   -105.3100
```

The ground state in LAK, on a 5×4×2 mesh, where the highest filled level is at 0.5659 and the lowest empty one at 4.1701 eV. Its core levels, by atom, are:

```
       N       E                     dE             d eps       ncg     rms          rms(c)
DAV:  19    -0.511395523249E+02    0.37266E-05   -0.11398E-05  3168   0.411E-02
   1 F= -.51139552E+02 E0= -.51139552E+02  d E =-.419560E-11

the core state eigenenergies are
   1-  1s   -517.2831
   2-  1s   -517.2831
   3-  1s   -517.2831
   4-  1s   -517.2831
   5-  1s   -516.7386
   6-  1s   -516.7386
   7-  1s   -516.7386
   8-  1s   -516.7386
   9-  1s   -516.7852
  10-  1s   -516.7852
  11-  1s   -516.7852
  12-  1s   -516.7852
  13-  1s  -5413.4645  2s   -614.9721  2p   -516.5615
  14-  1s  -5413.4645  2s   -614.9721  2p   -516.5615
  15-  1s  -5413.4645  2s   -614.9721  2p   -516.5615
  16-  1s  -5413.4645  2s   -614.9721  2p   -516.5615
  17-  1s -15121.6671  2s  -2036.1182  2p  -1810.6914  3s   -305.5792  3p   -231.4750
       3d   -108.3364
  18-  1s -15121.6671  2s  -2036.1182  2p  -1810.6914  3s   -305.5792  3p   -231.4750
       3d   -108.3364
  19-  1s -15121.6671  2s  -2036.1182  2p  -1810.6914  3s   -305.5792  3p   -231.4750
       3d   -108.3364
  20-  1s -15121.6671  2s  -2036.1182  2p  -1810.6914  3s   -305.5792  3p   -231.4750
       3d   -108.3364
```

A level's depth is the highest filled level less its own energy:

| Site | Shell | Depth in r²SCAN (eV) | Depth in LAK (eV) |
| --- | --- | --- | --- |
| O1 | 1s | 517.180 | 517.849 |
| O2 | 1s | 516.605 | 517.305 |
| O3 | 1s | 516.648 | 517.351 |
| V1 | 2p | 512.538 | 517.127 |
| Rb1 | 3d | 105.822 | 108.902 |

Its holes are made in a supercell of 80 atoms, in which a hole's images lie at least 11.4 Å away. The electron leaves the cell, whose charge a uniform background cancels.

The charge's images are screened by the electrons' permittivity, which r²SCAN gives, for independent particles and at zero frequency, as:

```
  frequency dependent      REAL DIELECTRIC FUNCTION (independent particle, no local field effects) density-density
     E(ev)        X           Y           Z          XY          YZ          ZX
  --------------------------------------------------------------------------------------------------------------
    0.000000    4.109103    4.150869    3.491202    0.000000    0.000000   -0.000000
```

With it, Ewald's sum for a point charge in this supercell gives 0.482 eV, which the images have taken off the hole's energy and is added back.

A hole in O1's 1s shell, on a 2×2×2 mesh. The settings with the hole are below, and then the last cycles without it and with it.

```
ENCUT = 450
LREAL = Auto
NBANDS = 300
ISMEAR = 0
SIGMA = 0.03
METAGGA = R2SCAN
ICORELEVEL = 2
CLNT = 1
CLN = 1
CLL = 0
CLZ = 1
NELECT = 576.0

       N       E                     dE             d eps       ncg     rms          rms(c)
DAV:   8    -0.934338784624E+03    0.58611E-03   -0.12418E-02  6345   0.260E-01    0.146E-01
DAV:   9    -0.934338749411E+03    0.35213E-04   -0.79199E-04  5595   0.944E-02
   1 F= -.93433875E+03 E0= -.93433875E+03  d E =-.459394E-14
the core state eigenenergies are
   1-  1s   -519.6219

       N       E                     dE             d eps       ncg     rms          rms(c)
DAV:  15    -0.106035661009E+04    0.95597E-04   -0.32292E-04  4215   0.623E-02    0.840E-02
DAV:  16    -0.106035656199E+04    0.48107E-04   -0.38361E-04  5310   0.551E-02
   1 F= -.10603566E+04 E0= -.10603566E+04  d E =-.271726E-13
```

VASP's list of core levels for the supercell without the hole has it at -519.6219 eV. So the hole adds (-1060.357) − (-934.339) + (-519.622) + 0.482 = -645.158 eV to the level's depth.

A hole in O2's 1s shell, on a 2×2×2 mesh. The settings with the hole are below, and then the last cycles without it and with it.

```
ENCUT = 450
LREAL = Auto
NBANDS = 300
ISMEAR = 0
SIGMA = 0.03
METAGGA = R2SCAN
ICORELEVEL = 2
CLNT = 1
CLN = 1
CLL = 0
CLZ = 1
NELECT = 576.0

       N       E                     dE             d eps       ncg     rms          rms(c)
DAV:   8    -0.934365018879E+03    0.15703E-03   -0.81197E-03  4770   0.221E-01    0.170E-01
DAV:   9    -0.934364970569E+03    0.48310E-04   -0.37356E-04  3105   0.625E-02
   1 F= -.93436497E+03 E0= -.93436497E+03  d E =-.178701E-13
the core state eigenenergies are
   1-  1s   -519.0658

       N       E                     dE             d eps       ncg     rms          rms(c)
DAV:  18    -0.106113638507E+04    0.15262E-03   -0.54873E-04  3765   0.711E-02    0.863E-02
DAV:  19    -0.106113636944E+04    0.15639E-04   -0.40680E-04  3660   0.444E-02
   1 F= -.10611364E+04 E0= -.10611364E+04  d E =-.771905E-31
```

VASP's list of core levels for the supercell without the hole has it at -519.0658 eV. So the hole adds (-1061.136) − (-934.365) + (-519.066) + 0.482 = -645.355 eV to the level's depth.

A hole in O3's 1s shell, on a 2×2×2 mesh. The settings with the hole are below, and then the last cycles without it and with it.

```
ENCUT = 450
LREAL = Auto
NBANDS = 300
ISMEAR = 0
SIGMA = 0.03
METAGGA = R2SCAN
ICORELEVEL = 2
CLNT = 1
CLN = 1
CLL = 0
CLZ = 1
NELECT = 576.0

       N       E                     dE             d eps       ncg     rms          rms(c)
DAV:   8    -0.934362082268E+03    0.27664E-03   -0.81188E-03  4770   0.222E-01    0.152E-01
DAV:   9    -0.934362046335E+03    0.35933E-04   -0.42578E-04  3255   0.665E-02
   1 F= -.93436205E+03 E0= -.93436205E+03  d E =-.139227E-12
the core state eigenenergies are
   1-  1s   -519.1077

       N       E                     dE             d eps       ncg     rms          rms(c)
DAV:  16    -0.106100430506E+04    0.19985E-04   -0.84011E-04  4305   0.729E-02    0.860E-02
DAV:  17    -0.106100430160E+04    0.34630E-05   -0.19449E-04  2820   0.473E-02
   1 F= -.10610043E+04 E0= -.10610043E+04  d E =-.287670E-22
```

VASP's list of core levels for the supercell without the hole has it at -519.1077 eV. So the hole adds (-1061.004) − (-934.362) + (-519.108) + 0.482 = -645.268 eV to the level's depth.

A hole in V1's 2p shell, on a 2×2×2 mesh. The settings with the hole are below, and then the last cycles without it and with it.

```
ENCUT = 450
LREAL = Auto
NBANDS = 301
ISMEAR = 0
SIGMA = 0.03
NELECT = 578.0
METAGGA = R2SCAN
ICORELEVEL = 2
CLNT = 2
CLN = 2
CLL = 1
CLZ = 1

       N       E                     dE             d eps       ncg     rms          rms(c)
DAV:   9    -0.936631274081E+03    0.10530E-03   -0.15103E-03  5685   0.121E-01    0.750E-02
DAV:  10    -0.936631279510E+03   -0.54284E-05   -0.87972E-05  2430   0.430E-02
   1 F= -.93663128E+03 E0= -.93663128E+03  d E =-.517735E-11
the core state eigenenergies are
  49-  1s  -5407.3951  2s   -613.6357  2p   -514.7878

       N       E                     dE             d eps       ncg     rms          rms(c)
DAV:  13    -0.122152307142E+04    0.92368E-04   -0.79015E-04  5070   0.931E-02    0.123E-01
DAV:  14    -0.122152303417E+04    0.37251E-04   -0.21660E-04  3135   0.616E-02
   1 F= -.12215230E+04 E0= -.12215230E+04  d E =-.589280E-11
```

VASP's list of core levels for the supercell without the hole has it at -514.7878 eV. So the hole adds (-1221.523) − (-936.631) + (-514.788) + 0.482 = -799.197 eV to the level's depth.

A hole in Rb1's 3d shell, on a 2×2×2 mesh. The settings with the hole are below, and then the last cycles without it and with it.

```
ENCUT = 450
LREAL = Auto
NBANDS = 301
ISMEAR = 0
SIGMA = 0.03
NELECT = 578.0
METAGGA = R2SCAN
ICORELEVEL = 2
CLNT = 3
CLN = 3
CLL = 2
CLZ = 1

       N       E                     dE             d eps       ncg     rms          rms(c)
DAV:   9    -0.936665699901E+03    0.25104E-03   -0.98884E-04  4455   0.943E-02    0.336E-01
DAV:  10    -0.936665656197E+03    0.43704E-04   -0.29457E-04  3720   0.514E-02
   1 F= -.93666566E+03 E0= -.93666566E+03  d E =-.130975E-27
the core state eigenenergies are
  65-  1s -15108.5302  2s  -2030.6034  2p  -1804.2918  3s   -304.4793  3p   -230.6144
       3d   -108.0352

       N       E                     dE             d eps       ncg     rms          rms(c)
DAV:  15    -0.103898559149E+04   -0.37362E-04   -0.18133E-03  4590   0.943E-02    0.190E-01
DAV:  16    -0.103898555635E+04    0.35149E-04   -0.23744E-04  3630   0.406E-02
   1 F= -.10389856E+04 E0= -.10389856E+04  d E =-.192717E-20
```

VASP's list of core levels for the supercell without the hole has it at -108.0352 eV. So the hole adds (-1038.986) − (-936.666) + (-108.035) + 0.482 = -209.873 eV to the level's depth.

| Site | Depth (eV) | Hole taken from | What it adds (eV) | Sum (eV) |
| --- | --- | --- | --- | --- |
| O1 | 517.180 | O1 | -645.158 | -127.978 |
| O2 | 516.605 | O2 | -645.355 | -128.750 |
| O3 | 516.648 | O3 | -645.268 | -128.620 |
| V1 | 512.538 | V1 | -799.197 | -286.659 |
| Rb1 | 105.822 | Rb1 | -209.873 | -104.051 |

### KVO3, a competing phase

Within 0.02 Å its space group is Pbcm, and its cell of 20 atoms has these vectors in Å, which fix x, y and z: a₁ = (-5.1103, 0.0000, 0.0000); a₂ = (0.0000, 0.0000, -5.6150); a₃ = (0.0000, -10.5756, 0.0000). Each atom's number in VASP's tables for this cell (a supercell has its own), its site and its fractional coordinates are:

(This output is printed above, under “NMR shieldings of K3RbV8Ag3AuO24, polymorph F1”.)

(This table is printed above, under “NMR shieldings of K3RbV8Ag3AuO24, polymorph F1”.)

The ground state in r²SCAN, on a 5×4×2 mesh, where the highest filled level is at 1.2012 and the lowest empty one at 4.6501 eV. Its core levels, by atom, are:

```
       N       E                     dE             d eps       ncg     rms          rms(c)
DAV:  15    -0.221420213288E+03    0.19730E-05   -0.48942E-06  2736   0.360E-02
   1 F= -.22142021E+03 E0= -.22142021E+03  d E =-.146362E-33

the core state eigenenergies are
   1-  1s   -515.4002
   2-  1s   -515.4002
   3-  1s   -515.4002
   4-  1s   -515.4002
   5-  1s   -515.4597
   6-  1s   -515.4597
   7-  1s   -515.4597
   8-  1s   -515.4597
   9-  1s   -515.9630
  10-  1s   -515.9630
  11-  1s   -515.9630
  12-  1s   -515.9630
  13-  1s  -3550.8196  2s   -355.3286  2p   -282.2821
  14-  1s  -3550.8196  2s   -355.3286  2p   -282.2821
  15-  1s  -3550.8196  2s   -355.3286  2p   -282.2821
  16-  1s  -3550.8196  2s   -355.3286  2p   -282.2821
  17-  1s  -5404.0153  2s   -610.2363  2p   -511.3915
  18-  1s  -5404.0153  2s   -610.2363  2p   -511.3915
  19-  1s  -5404.0153  2s   -610.2363  2p   -511.3915
  20-  1s  -5404.0153  2s   -610.2363  2p   -511.3915
```

The ground state in LAK, on a 5×4×2 mesh, where the highest filled level is at 1.2562 and the lowest empty one at 4.8361 eV. Its core levels, by atom, are:

```
       N       E                     dE             d eps       ncg     rms          rms(c)
DAV:  11    -0.121851264020E+03    0.35367E-05   -0.84121E-06  2952   0.480E-02
   1 F= -.12185126E+03 E0= -.12185126E+03  d E =-.142338E-47

the core state eigenenergies are
   1-  1s   -516.0439
   2-  1s   -516.0439
   3-  1s   -516.0439
   4-  1s   -516.0439
   5-  1s   -516.1131
   6-  1s   -516.1131
   7-  1s   -516.1131
   8-  1s   -516.1131
   9-  1s   -516.5726
  10-  1s   -516.5726
  11-  1s   -516.5726
  12-  1s   -516.5726
  13-  1s  -3556.8336  2s   -358.2953  2p   -285.2914
  14-  1s  -3556.8336  2s   -358.2953  2p   -285.2914
  15-  1s  -3556.8336  2s   -358.2953  2p   -285.2914
  16-  1s  -3556.8336  2s   -358.2953  2p   -285.2914
  17-  1s  -5412.8206  2s   -614.3303  2p   -515.9196
  18-  1s  -5412.8206  2s   -614.3303  2p   -515.9196
  19-  1s  -5412.8206  2s   -614.3303  2p   -515.9196
  20-  1s  -5412.8206  2s   -614.3303  2p   -515.9196
```

A level's depth is the highest filled level less its own energy:

| Site | Shell | Depth in r²SCAN (eV) | Depth in LAK (eV) |
| --- | --- | --- | --- |
| O1 | 1s | 516.601 | 517.300 |
| O2 | 1s | 516.661 | 517.369 |
| O3 | 1s | 517.164 | 517.829 |
| K1 | 2p | 283.483 | 286.548 |
| V1 | 2p | 512.593 | 517.176 |

Its holes are made in a supercell of 80 atoms, in which a hole's images lie at least 11.2 Å away. The electron leaves the cell, whose charge a uniform background cancels.

The charge's images are screened by the electrons' permittivity, which r²SCAN gives, for independent particles and at zero frequency, as:

```
  frequency dependent      REAL DIELECTRIC FUNCTION (independent particle, no local field effects) density-density
     E(ev)        X           Y           Z          XY          YZ          ZX
  --------------------------------------------------------------------------------------------------------------
    0.000000    4.193635    4.303049    3.530344    0.000000    0.000000    0.000000
```

With it, Ewald's sum for a point charge in this supercell gives 0.487 eV, which the images have taken off the hole's energy and is added back.

A hole in O1's 1s shell, on a 2×2×2 mesh. The settings with the hole are below, and then the last cycles without it and with it.

```
ENCUT = 450
LREAL = Auto
NBANDS = 300
ISMEAR = 0
SIGMA = 0.03
METAGGA = R2SCAN
ICORELEVEL = 2
CLNT = 1
CLN = 1
CLL = 0
CLZ = 1
NELECT = 576.0

       N       E                     dE             d eps       ncg     rms          rms(c)
DAV:   8    -0.807504754450E+03    0.13793E-03   -0.70096E-03  4770   0.214E-01    0.106E-01
DAV:   9    -0.807504821101E+03   -0.66651E-04   -0.57633E-04  3855   0.774E-02
   1 F= -.80750482E+03 E0= -.80750482E+03  d E =-.149959E-29
the core state eigenenergies are
   1-  1s   -518.8138

       N       E                     dE             d eps       ncg     rms          rms(c)
DAV:  25    -0.934552030534E+03    0.11311E-03   -0.79630E-05  2625   0.261E-02    0.178E-01
DAV:  26    -0.934551977841E+03    0.52693E-04   -0.44346E-05  2070   0.183E-02
   1 F= -.93455198E+03 E0= -.93455198E+03  d E =-.358875E-25
```

VASP's list of core levels for the supercell without the hole has it at -518.8138 eV. So the hole adds (-934.552) − (-807.505) + (-518.814) + 0.487 = -645.374 eV to the level's depth.

A hole in O2's 1s shell, on a 2×2×2 mesh. The settings with the hole are below, and then the last cycles without it and with it.

```
ENCUT = 450
LREAL = Auto
NBANDS = 300
ISMEAR = 0
SIGMA = 0.03
METAGGA = R2SCAN
ICORELEVEL = 2
CLNT = 1
CLN = 1
CLL = 0
CLZ = 1
NELECT = 576.0

       N       E                     dE             d eps       ncg     rms          rms(c)
DAV:   8    -0.807503048153E+03    0.16599E-03   -0.72043E-03  4785   0.213E-01    0.103E-01
DAV:   9    -0.807503126600E+03   -0.78448E-04   -0.69275E-04  4005   0.817E-02
   1 F= -.80750313E+03 E0= -.80750313E+03  d E =-.972874E-29
the core state eigenenergies are
   1-  1s   -518.8689

       N       E                     dE             d eps       ncg     rms          rms(c)
DAV:  15    -0.934405185592E+03    0.50840E-04   -0.18509E-03  4545   0.110E-01    0.114E-01
DAV:  16    -0.934405147419E+03    0.38173E-04   -0.38824E-04  3420   0.627E-02
   1 F= -.93440515E+03 E0= -.93440515E+03  d E =-.291564E-20
```

VASP's list of core levels for the supercell without the hole has it at -518.8689 eV. So the hole adds (-934.405) − (-807.503) + (-518.869) + 0.487 = -645.284 eV to the level's depth.

A hole in O3's 1s shell, on a 2×2×2 mesh. The settings with the hole are below, and then the last cycles without it and with it.

```
ENCUT = 450
LREAL = Auto
NBANDS = 300
ISMEAR = 0
SIGMA = 0.03
METAGGA = R2SCAN
ICORELEVEL = 2
CLNT = 1
CLN = 1
CLL = 0
CLZ = 1
NELECT = 576.0

       N       E                     dE             d eps       ncg     rms          rms(c)
DAV:   8    -0.807483421216E+03    0.25146E-03   -0.11499E-02  6315   0.241E-01    0.149E-01
DAV:   9    -0.807483408774E+03    0.12441E-04   -0.69316E-04  5160   0.867E-02
   1 F= -.80748341E+03 E0= -.80748341E+03  d E =-.125742E-28
the core state eigenenergies are
   1-  1s   -519.3541

       N       E                     dE             d eps       ncg     rms          rms(c)
DAV:  14    -0.933800376532E+03    0.31695E-03   -0.26929E-03  6825   0.155E-01    0.132E-01
DAV:  15    -0.933800334489E+03    0.42043E-04   -0.77810E-04  5595   0.704E-02
   1 F= -.93380033E+03 E0= -.93380033E+03  d E =-.103214E-13
```

VASP's list of core levels for the supercell without the hole has it at -519.3541 eV. So the hole adds (-933.800) − (-807.483) + (-519.354) + 0.487 = -645.184 eV to the level's depth.

A hole in K1's 2p shell, on a 2×2×2 mesh. The settings with the hole are below, and then the last cycles without it and with it.

```
ENCUT = 450
LREAL = Auto
NBANDS = 301
ISMEAR = 0
SIGMA = 0.03
NELECT = 578.0
METAGGA = R2SCAN
ICORELEVEL = 2
CLNT = 2
CLN = 2
CLL = 1
CLZ = 1

       N       E                     dE             d eps       ncg     rms          rms(c)
DAV:   9    -0.810036276437E+03   -0.51247E-04   -0.12354E-03  5040   0.107E-01    0.830E-02
DAV:  10    -0.810036286406E+03   -0.99695E-05   -0.96952E-05  2415   0.382E-02
   1 F= -.81003629E+03 E0= -.81003629E+03  d E =-.102969E-13
the core state eigenenergies are
  49-  1s  -3553.9450  2s   -358.4573  2p   -285.4104

       N       E                     dE             d eps       ncg     rms          rms(c)
DAV:  13    -0.947746107413E+03    0.96238E-04   -0.12433E-03  4830   0.106E-01    0.169E-01
DAV:  14    -0.947746122331E+03   -0.14918E-04   -0.64217E-04  4320   0.663E-02
   1 F= -.94774612E+03 E0= -.94774612E+03  d E =-.139001E-12
```

VASP's list of core levels for the supercell without the hole has it at -285.4104 eV. So the hole adds (-947.746) − (-810.036) + (-285.410) + 0.487 = -422.633 eV to the level's depth.

A hole in V1's 2p shell, on a 2×2×2 mesh. The settings with the hole are below, and then the last cycles without it and with it.

```
ENCUT = 450
LREAL = Auto
NBANDS = 301
ISMEAR = 0
SIGMA = 0.03
NELECT = 578.0
METAGGA = R2SCAN
ICORELEVEL = 2
CLNT = 3
CLN = 2
CLL = 1
CLZ = 1

       N       E                     dE             d eps       ncg     rms          rms(c)
DAV:   8    -0.809772929939E+03    0.31557E-03   -0.52756E-03  6105   0.278E-01    0.903E-02
DAV:   9    -0.809772982078E+03   -0.52139E-04   -0.53606E-04  4215   0.775E-02
   1 F= -.80977298E+03 E0= -.80977298E+03  d E =-.239408E-53
the core state eigenenergies are
  65-  1s  -5407.1786  2s   -613.4220  2p   -514.5740

       N       E                     dE             d eps       ncg     rms          rms(c)
DAV:  13    -0.109491180583E+04    0.75595E-04   -0.92613E-04  4890   0.787E-02    0.132E-01
DAV:  14    -0.109491174528E+04    0.60546E-04   -0.26839E-04  3660   0.579E-02
   1 F= -.10949117E+04 E0= -.10949117E+04  d E =-.165697E-44
```

VASP's list of core levels for the supercell without the hole has it at -514.5740 eV. So the hole adds (-1094.912) − (-809.773) + (-514.574) + 0.487 = -799.226 eV to the level's depth.

| Site | Depth (eV) | Hole taken from | What it adds (eV) | Sum (eV) |
| --- | --- | --- | --- | --- |
| O1 | 516.601 | O1 | -645.374 | -128.772 |
| O2 | 516.661 | O2 | -645.284 | -128.623 |
| O3 | 517.164 | O3 | -645.184 | -128.020 |
| K1 | 283.483 | K1 | -422.633 | -139.150 |
| V1 | 512.593 | V1 | -799.226 | -286.633 |

### AgAuO2, a competing phase

Within 0.02 Å its space group is P21/c, and its cell of 8 atoms has these vectors in Å, which fix x, y and z: a₁ = (0.0000, 3.7587, 0.0000); a₂ = (-1.4810, 0.0000, 5.2725); a₃ = (5.6801, 0.0000, 0.0213). Each atom's number in VASP's tables for this cell (a supercell has its own), its site and its fractional coordinates are:

```
  1 O1    0.19417 0.77906 0.20037
  2 O1    0.69417 0.72094 0.79963
  3 O1    0.80583 0.22094 0.79963
  4 O1    0.30583 0.27906 0.20037
  5 Ag1   0.50000 0.00000 0.50000
  6 Ag1   0.00000 0.50000 0.50000
  7 Au1   0.50000 0.50000 0.00000
  8 Au1   0.00000 0.00000 0.00000
```

(This table is printed above, under “NMR shieldings of K3RbV8Ag3AuO24, polymorph F1”.)

The ground state in r²SCAN, on a 6×5×4 mesh, where the highest filled level is at 4.8779 and the lowest empty one at 5.6786 eV. Its core levels, by atom, are:

```
       N       E                     dE             d eps       ncg     rms          rms(c)
DAV:   8    -0.164089282478E+03   -0.59620E-06   -0.20433E-06  3848   0.273E-02
   1 F= -.16408928E+03 E0= -.16408928E+03  d E =-.231175E-11

the core state eigenenergies are
   1-  1s   -514.5440
   2-  1s   -514.5440
   3-  1s   -514.5440
   4-  1s   -514.5440
   5-  1s -25425.7565  2s  -3759.1862  2p  -3376.8555  3s   -691.9255  3p   -565.0935
       3d   -365.0319
   6-  1s -25425.7565  2s  -3759.1862  2p  -3376.8555  3s   -691.9255  3p   -565.0935
       3d   -365.0319
   7-  1s -80956.2686  2s -14322.3686  2p -12389.1838  3s  -3396.2643  3p  -2833.9663
       3d  -2235.2189  4s   -744.7121  4p   -559.2838  4d   -336.3950  4f    -88.6346
   8-  1s -80956.2686  2s -14322.3686  2p -12389.1838  3s  -3396.2643  3p  -2833.9663
       3d  -2235.2189  4s   -744.7121  4p   -559.2838  4d   -336.3950  4f    -88.6346
```

The ground state in LAK, on a 6×5×4 mesh, where the highest filled level is at 5.0783 and the lowest empty one at 6.0200 eV. Its core levels, by atom, are:

```
       N       E                     dE             d eps       ncg     rms          rms(c)
DAV:  11     0.149778944127E+03    0.15096E-06   -0.17974E-06  3728   0.205E-02
   1 F= 0.14977894E+03 E0= 0.14977894E+03  d E =-.681370E-22

the core state eigenenergies are
   1-  1s   -514.8414
   2-  1s   -514.8414
   3-  1s   -514.8414
   4-  1s   -514.8414
   5-  1s -25446.8737  2s  -3770.6787  2p  -3389.4026  3s   -696.4194  3p   -569.6012
       3d   -369.7940
   6-  1s -25446.8737  2s  -3770.6787  2p  -3389.4026  3s   -696.4194  3p   -569.6012
       3d   -369.7940
   7-  1s -80990.1937  2s -14343.7547  2p -12412.6524  3s  -3405.7581  3p  -2844.0071
       3d  -2246.5828  4s   -749.1560  4p   -563.6707  4d   -340.8276  4f    -92.4309
   8-  1s -80990.1937  2s -14343.7547  2p -12412.6524  3s  -3405.7581  3p  -2844.0071
       3d  -2246.5828  4s   -749.1560  4p   -563.6707  4d   -340.8276  4f    -92.4309
```

A level's depth is the highest filled level less its own energy:

| Site | Shell | Depth in r²SCAN (eV) | Depth in LAK (eV) |
| --- | --- | --- | --- |
| O1 | 1s | 519.422 | 519.920 |
| Ag1 | 3d | 369.910 | 374.872 |
| Au1 | 4f | 93.513 | 97.509 |

Its holes are made in a supercell of 48 atoms, in which a hole's images lie at least 8.9 Å away. The electron leaves the cell, whose charge a uniform background cancels.

The charge's images are screened by the electrons' permittivity, which r²SCAN gives, for independent particles and at zero frequency, as:

```
  frequency dependent      REAL DIELECTRIC FUNCTION (independent particle, no local field effects) density-density
     E(ev)        X           Y           Z          XY          YZ          ZX
  --------------------------------------------------------------------------------------------------------------
    0.000000    9.553572    7.549369   10.402607    0.000000    0.000000   -1.798725
```

With it, Ewald's sum for a point charge in this supercell gives 0.258 eV, which the images have taken off the hole's energy and is added back.

A hole in O1's 1s shell, on a 3×3×3 mesh. The settings with the hole are below, and then the last cycles without it and with it.

```
ENCUT = 450
LREAL = Auto
NBANDS = 212
ISMEAR = 0
SIGMA = 0.03
METAGGA = R2SCAN
ICORELEVEL = 2
CLNT = 1
CLN = 1
CLL = 0
CLZ = 1
NELECT = 408.0

       N       E                     dE             d eps       ncg     rms          rms(c)
DAV:   6    -0.101778079690E+04    0.23324E-03   -0.13271E-03  9904   0.151E-01    0.745E-02
DAV:   7    -0.101778084095E+04   -0.44041E-04   -0.33088E-04  5968   0.523E-02
   1 F= -.10177808E+04 E0= -.10177808E+04  d E =-.148217E-13
the core state eigenenergies are
   1-  1s   -514.5085

       N       E                     dE             d eps       ncg     rms          rms(c)
DAV:  13    -0.114979143458E+04    0.61127E-04   -0.19581E-04  4960   0.581E-02    0.531E-02
DAV:  14    -0.114979144432E+04   -0.97395E-05   -0.35467E-04  6568   0.562E-02
   1 F= -.11497914E+04 E0= -.11497914E+04  d E =-.948490E-13
```

VASP's list of core levels for the supercell without the hole has it at -514.5085 eV. So the hole adds (-1149.791) − (-1017.781) + (-514.509) + 0.258 = -646.261 eV to the level's depth.

A hole in Ag1's 3d shell, on a 3×3×3 mesh. The settings with the hole are below, and then the last cycles without it and with it.

```
ENCUT = 450
LREAL = Auto
NBANDS = 216
ISMEAR = 0
SIGMA = 0.03
NELECT = 416.0
METAGGA = R2SCAN
ICORELEVEL = 2
CLNT = 2
CLN = 3
CLL = 2
CLZ = 1

       N       E                     dE             d eps       ncg     rms          rms(c)
DAV:   7    -0.101567566104E+04   -0.77027E-04   -0.16304E-03  7560   0.115E-01    0.488E-02
DAV:   8    -0.101567567019E+04   -0.91518E-05   -0.18277E-04  5000   0.495E-02
   1 F= -.10156757E+04 E0= -.10156757E+04  d E =-.732495E-48
the core state eigenenergies are
  25-  1s -25425.4680  2s  -3758.9296  2p  -3376.5942  3s   -691.7251  3p   -564.8930
       3d   -364.8271

       N       E                     dE             d eps       ncg     rms          rms(c)
DAV:  11    -0.144514291855E+04    0.19270E-04   -0.11797E-03  7456   0.111E-01    0.835E-02
DAV:  12    -0.144514290938E+04    0.91682E-05   -0.18787E-04  4560   0.450E-02
   1 F= -.14451429E+04 E0= -.14451429E+04  d E =-.272219E-13
```

VASP's list of core levels for the supercell without the hole has it at -364.8271 eV. So the hole adds (-1445.143) − (-1015.676) + (-364.827) + 0.258 = -794.037 eV to the level's depth.

A hole in Au1's 4f shell, on a 3×3×3 mesh. The settings with the hole are below, and then the last cycles without it and with it.

```
ENCUT = 450
LREAL = Auto
NBANDS = 216
ISMEAR = 0
SIGMA = 0.03
NELECT = 416.0
METAGGA = R2SCAN
ICORELEVEL = 2
CLNT = 3
CLN = 4
CLL = 3
CLZ = 1

       N       E                     dE             d eps       ncg     rms          rms(c)
DAV:   8    -0.101708679757E+04   -0.25990E-04   -0.71910E-04  6512   0.841E-02    0.638E-02
DAV:   9    -0.101708676953E+04    0.28037E-04   -0.80482E-05  3544   0.939E-02
   1 F= -.10170868E+04 E0= -.10170868E+04  d E =-.284903E-59
the core state eigenenergies are
  37-  1s -80956.1513  2s -14322.2524  2p -12389.0678  3s  -3396.1461  3p  -2833.8481
       3d  -2235.1011  4s   -744.5903  4p   -559.1617  4d   -336.2726  4f    -88.5112

       N       E                     dE             d eps       ncg     rms          rms(c)
DAV:   4    -0.138639707335E+04    0.17528E-04   -0.33765E-04  5768   0.185E-01    0.520E-01
DAV:   5    -0.138639707611E+04   -0.27650E-05   -0.20107E-04  5144   0.148E-01
   1 F= -.13863971E+04 E0= -.13863968E+04  d E =-.550711E-03
```

VASP's list of core levels for the supercell without the hole has it at -88.5112 eV. So the hole adds (-1386.397) − (-1017.087) + (-88.511) + 0.258 = -457.563 eV to the level's depth.

| Site | Depth (eV) | Hole taken from | What it adds (eV) | Sum (eV) |
| --- | --- | --- | --- | --- |
| O1 | 519.422 | O1 | -646.261 | -126.839 |
| Ag1 | 369.910 | Ag1 | -794.037 | -424.127 |
| Au1 | 93.513 | Au1 | -457.563 | -364.051 |

### Au, a competing phase

Within 0.02 Å its space group is Fm-3m, and its cell of 1 atom has these vectors in Å, which fix x, y and z: a₁ = (0.0000, 2.0514, 2.0514); a₂ = (2.0514, 0.0000, 2.0514); a₃ = (2.0514, 2.0514, 0.0000). Each atom's number in VASP's tables for this cell (a supercell has its own), its site and its fractional coordinates are:

```
  1 Au1   0.50000 0.50000 0.50000
```

| Site | Atoms in the cell | Neighbours (within 1.2 times either atom's nearest, as they are or scaled by covalent radii, with no atom but hydrogen between; a cation among anions lists only those) |
| --- | --- | --- |
| Au1 | 1 | 12 Au at 2.90 Å |

The ground state in r²SCAN, on a 14×14×14 mesh, where the Fermi level is at 8.3817 eV. Its core levels, by atom, are:

```
       N       E                     dE             d eps       ncg     rms          rms(c)
DAV:   7    -0.498839658713E+02   -0.59089E-07   -0.11054E-08  2432   0.263E-03
   1 F= -.49883966E+02 E0= -.49883359E+02  d E =-.121470E-02

the core state eigenenergies are
   1-  1s -80951.9610  2s -14318.0118  2p -12384.8276  3s  -3391.9137  3p  -2829.6157
       3d  -2230.8646  4s   -740.3646  4p   -554.9352  4d   -332.0445  4f    -84.2882
```

The ground state in LAK, on a 14×14×14 mesh, where the Fermi level is at 8.8516 eV. Its core levels, by atom, are:

```
       N       E                     dE             d eps       ncg     rms          rms(c)
DAV:   7     0.565352377776E+02    0.10686E-06   -0.29416E-07  4275   0.188E-02
   1 F= 0.56535238E+02 E0= 0.56536059E+02  d E =-.164323E-02

the core state eigenenergies are
   1-  1s -80985.6348  2s -14339.1474  2p -12408.0455  3s  -3401.1644  3p  -2839.4138
       3d  -2241.9850  4s   -744.5748  4p   -559.0876  4d   -336.2407  4f    -87.8443
```

A level's depth is the Fermi level less its own energy:

| Site | Shell | Depth in r²SCAN (eV) | Depth in LAK (eV) |
| --- | --- | --- | --- |
| Au1 | 4f | 92.670 | 96.696 |

Its holes are made in a supercell of 27 atoms, in which a hole's images lie at least 8.7 Å away. It has no gap, so the electron stays in the cell, at the Fermi level.

A hole in Au1's 4f shell, on a 5×5×5 mesh. The settings with the hole are below, and then the last cycles without it and with it.

```
ENCUT = 450
LREAL = Auto
NBANDS = 165
ISMEAR = 0
SIGMA = 0.1
NELECT = 306.0
METAGGA = R2SCAN
ICORELEVEL = 2
CLNT = 1
CLN = 4
CLL = 3
CLZ = 1

       N       E                     dE             d eps       ncg     rms          rms(c)
DAV:   8    -0.136531378374E+04    0.30035E-04   -0.31191E-04  7676   0.184E-01    0.269E-02
DAV:   9    -0.136531380800E+04   -0.24262E-04   -0.22831E-04  6147   0.397E-02
   1 F= -.13653138E+04 E0= -.13652997E+04  d E =-.281264E-01
the core state eigenenergies are
   1-  1s -80951.3494  2s -14317.4011  2p -12384.2170  3s  -3391.3001  3p  -2829.0020
       3d  -2230.2515  4s   -739.7462  4p   -554.3163  4d   -331.4251  4f    -83.6677

       N       E                     dE             d eps       ncg     rms          rms(c)
DAV:   9    -0.173013749478E+04   -0.39438E-04   -0.13851E-03 10802   0.214E-01    0.527E-01
DAV:  10    -0.173013749936E+04   -0.45795E-05   -0.13648E-04  5215   0.905E-02
   1 F= -.17301375E+04 E0= -.17301057E+04  d E =-.635654E-01
```

VASP's list of core levels for the supercell without the hole has it at -83.6677 eV, and that run has its Fermi level at 9.2103 eV. So the hole adds (-1730.106) − (-1365.300) + (-83.668) − (9.210) = -457.684 eV to the level's depth.

| Site | Depth (eV) | Hole taken from | What it adds (eV) | Sum (eV) |
| --- | --- | --- | --- | --- |
| Au1 | 92.670 | Au1 | -457.684 | -365.014 |

### Shifts

The mean of O's sums in KV2AgO6, weighted by atoms, is -127.286 eV. So O1's line lies at -126.853 − (-127.286) = +0.43 eV from it. The column without the hole is the same difference of the depths alone, and the error bar is how much that changes in LAK.

| Element | Reference | Mean of its sums (eV) |
| --- | --- | --- |
| O | KV2AgO6 | -127.286 |
| K | KV2AgO6 | -138.170 |
| V | KV2AgO6 | -285.984 |
| Rb | RbV3O8 | -104.432 |
| Ag | KV2AgO6 | -425.257 |
| Au | AgAuO2 | -364.051 |

| Line | Phase | Site | Atoms | Reference | Shift (eV) | That shell's level, without the hole (eV) | Own hole |
| --- | --- | --- | --- | --- | --- | --- | --- |
| O 1s | F1-1 | O1 | 2 | KV2AgO6 | +0.43 ± <0.01 | +0.29 | yes |
| O 1s | F1-1 | O2 | 2 | KV2AgO6 | +0.41 ± 0.01 | +0.31 | yes |
| O 1s | F1-1 | O3 | 2 | KV2AgO6 | +0.44 ± <0.01 | +0.36 | yes |
| O 1s | F1-1 | O4 | 2 | KV2AgO6 | -0.23 ± 0.01 | -0.15 | no |
| O 1s | F1-1 | O5 | 2 | KV2AgO6 | +0.08 ± 0.01 | +0.16 | yes |
| O 1s | F1-1 | O6 | 2 | KV2AgO6 | -0.04 ± 0.04 | -0.04 | yes |
| O 1s | F1-1 | O7 | 2 | KV2AgO6 | -0.23 ± <0.01 | -0.14 | yes |
| O 1s | F1-1 | O8 | 2 | KV2AgO6 | +0.32 ± 0.03 | +0.43 | yes |
| O 1s | F1-1 | O9 | 2 | KV2AgO6 | -0.25 ± <0.01 | -0.17 | yes |
| O 1s | F1-1 | O10 | 2 | KV2AgO6 | +0.44 ± 0.01 | +0.30 | no |
| O 1s | F1-1 | O11 | 2 | KV2AgO6 | -0.21 ± 0.01 | -0.13 | no |
| O 1s | F1-1 | O12 | 2 | KV2AgO6 | -0.15 ± 0.03 | -0.08 | no |
| O 1s | KV2AgO6 | O1 | 4 | KV2AgO6 | +0.37 ± 0.02 | +0.26 | yes |
| O 1s | KV2AgO6 | O2 | 4 | KV2AgO6 | -0.11 ± 0.03 | -0.09 | yes |
| O 1s | KV2AgO6 | O3 | 4 | KV2AgO6 | -0.26 ± 0.01 | -0.17 | yes |
| O 1s | RbV3O8 | O1 | 4 | KV2AgO6 | -1.26 ± 0.03 | -1.21 | no |
| O 1s | RbV3O8 | O2 | 4 | KV2AgO6 | -1.23 ± 0.05 | -1.09 | yes |
| O 1s | RbV3O8 | O3 | 2 | KV2AgO6 | -0.64 ± 0.03 | -0.45 | yes |
| O 1s | RbV3O8 | O4 | 2 | KV2AgO6 | -1.37 ± 0.05 | -1.33 | yes |
| O 1s | RbV3O8 | O5 | 4 | KV2AgO6 | -1.28 ± 0.05 | -1.18 | yes |
| O 1s | RbVO3 | O1 | 4 | KV2AgO6 | -0.69 ± 0.02 | -1.10 | yes |
| O 1s | RbVO3 | O2 | 4 | KV2AgO6 | -1.46 ± 0.01 | -1.67 | yes |
| O 1s | RbVO3 | O3 | 4 | KV2AgO6 | -1.33 ± 0.01 | -1.63 | yes |
| O 1s | KVO3 | O1 | 4 | KV2AgO6 | -1.49 ± 0.01 | -1.68 | yes |
| O 1s | KVO3 | O2 | 4 | KV2AgO6 | -1.34 ± 0.02 | -1.62 | yes |
| O 1s | KVO3 | O3 | 4 | KV2AgO6 | -0.73 ± 0.03 | -1.11 | yes |
| O 1s | AgAuO2 | O1 | 4 | KV2AgO6 | +0.45 ± 0.19 | +1.14 | yes |
| K 2p | F1-1 | K1 | 2 | KV2AgO6 | +0.04 ± <0.01 | +0.08 | yes |
| K 2p | F1-1 | K2 | 1 | KV2AgO6 | +0.16 ± 0.01 | +0.07 | yes |
| K 2p | KVO3 | K1 | 4 | KV2AgO6 | -0.98 ± 0.06 | -1.17 | yes |
| V 2p | F1-1 | V1 | 2 | KV2AgO6 | +0.06 ± 0.01 | +0.01 | yes |
| V 2p | F1-1 | V2 | 2 | KV2AgO6 | +0.30 ± <0.01 | +0.30 | yes |
| V 2p | F1-1 | V3 | 2 | KV2AgO6 | +0.09 ± 0.01 | +0.05 | no |
| V 2p | F1-1 | V4 | 2 | KV2AgO6 | +0.09 ± 0.01 | +0.04 | no |
| V 2p | RbV3O8 | V1 | 4 | KV2AgO6 | -0.62 ± 0.01 | -0.76 | yes |
| V 2p | RbV3O8 | V2 | 2 | KV2AgO6 | -0.12 ± 0.03 | -0.16 | yes |
| V 2p | RbVO3 | V1 | 4 | KV2AgO6 | -0.68 ± 0.03 | -1.35 | yes |
| V 2p | KVO3 | V1 | 4 | KV2AgO6 | -0.65 ± 0.03 | -1.30 | yes |
| Rb 3d | F1-1 | Rb1 | 1 | RbV3O8 | +1.30 ± 0.03 | +1.39 | yes |
| Rb 3d | RbVO3 | Rb1 | 4 | RbV3O8 | +0.38 ± 0.02 | +0.27 | yes |
| Ag 3d | F1-1 | Ag1 | 2 | KV2AgO6 | +0.07 ± 0.01 | +0.05 | yes |
| Ag 3d | F1-1 | Ag2 | 1 | KV2AgO6 | +0.08 ± <0.01 | +0.06 | yes |
| Ag 3d | AgAuO2 | Ag1 | 2 | KV2AgO6 | +1.13 ± 0.03 | +1.46 | yes |
| Au 4f | F1-1 | Au1 | 1 | AgAuO2 | -1.47 ± 0.01 | -2.47 | yes |
| Au 4f | Au | Au1 | 1 | AgAuO2 | -0.96 ± 0.03 | -0.84 | yes |

The spacing of two elements' lines needs no valence top, and no correction for images while both holes stay compact, so its change from a competing phase is the surer mark. Its error bar is how much the same change, taken from the depths alone, differs in LAK.

| Lines | Phase | Competing phase | Difference of the mean sums (eV) | The same in the competing phase (eV) | Change (eV) |
| --- | --- | --- | --- | --- | --- |
| K 2p − O 1s | F1-1 | KV2AgO6 | -10.891 | -10.884 | -0.01 ± <0.01 |
| K 2p − O 1s | F1-1 | KVO3 | -10.891 | -10.678 | -0.21 ± 0.06 |
| V 2p − O 1s | F1-1 | KV2AgO6 | -158.650 | -158.699 | +0.05 ± <0.01 |
| V 2p − O 1s | F1-1 | RbV3O8 | -158.650 | -157.961 | -0.69 ± 0.03 |
| V 2p − O 1s | F1-1 | RbVO3 | -158.650 | -158.210 | -0.44 ± 0.02 |
| V 2p − O 1s | F1-1 | KVO3 | -158.650 | -158.161 | -0.49 ± 0.03 |
| Rb 3d − O 1s | F1-1 | RbV3O8 | 24.066 | 24.047 | +0.02 ± 0.02 |
| Rb 3d − O 1s | F1-1 | RbVO3 | 24.066 | 24.398 | -0.33 ± 0.05 |
| Ag 3d − O 1s | F1-1 | KV2AgO6 | -297.981 | -297.971 | -0.01 ± 0.01 |
| Ag 3d − O 1s | F1-1 | AgAuO2 | -297.981 | -297.287 | -0.69 ± 0.22 |
| Au 4f − O 1s | F1-1 | AgAuO2 | -238.319 | -237.212 | -1.11 ± 0.20 |
| V 2p − K 2p | F1-1 | KV2AgO6 | -147.759 | -147.815 | +0.06 ± 0.01 |
| V 2p − K 2p | F1-1 | KVO3 | -147.759 | -147.483 | -0.28 ± 0.03 |
| Ag 3d − K 2p | F1-1 | KV2AgO6 | -287.090 | -287.087 | +0.00 ± <0.01 |
| Rb 3d − V 2p | F1-1 | RbV3O8 | 182.716 | 182.008 | +0.71 ± 0.05 |
| Rb 3d − V 2p | F1-1 | RbVO3 | 182.716 | 182.608 | +0.11 ± 0.03 |
| Ag 3d − V 2p | F1-1 | KV2AgO6 | -139.330 | -139.272 | -0.06 ± 0.01 |
| Au 4f − Ag 3d | F1-1 | AgAuO2 | 59.662 | 60.076 | -0.41 ± 0.01 |

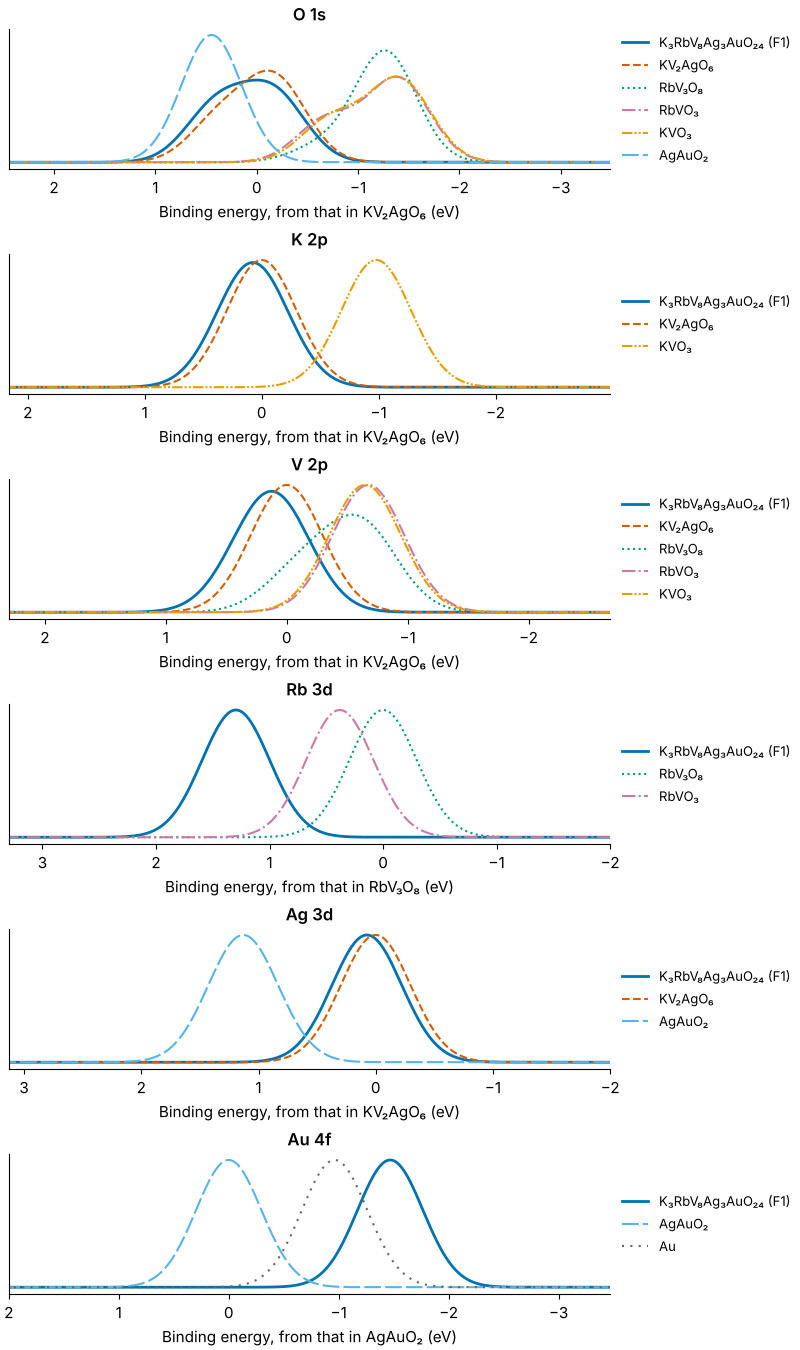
The core-level photoemission lines of K3RbV8Ag3AuO24 (F1) and of its competing phases, with a core hole, in r²SCAN. Each crystal's energies are counted from its own valence top, or Fermi level if it has no gap, so unless both are metals, an offset between two crystals' lines includes the difference between those zeros. Each panel's zero is the mean line of the phase that its axis names. Lines are drawn 0.7 eV wide, without spin–orbit partners or satellites.

### Wall times

Each is the whole time from the start to the converged result. Like runs can differ several times over from one machine to another.

```
VASP, r²SCAN, core levels, K3RbV8Ag3AuO24 (F1-1), 40 atoms, 500 eV, 3×3×2 k-points: 34.3 min on 16 virtual CPU cores (Intel(R) Xeon(R) Processor)
VASP, LAK, core levels, K3RbV8Ag3AuO24 (F1-1), 40 atoms, 500 eV, 3×3×2 k-points: 13.2 min on 16 virtual CPU cores (AMD EPYC)
VASP, r²SCAN, permittivity, K3RbV8Ag3AuO24 (F1-1), 40 atoms, 450 eV, 4×4×3 k-points: 17.1 min on 16 virtual CPU cores (Intel(R) Xeon(R) Processor)
VASP, r²SCAN, ground state, a hole in O1's 1s and its K edge, K3RbV8Ag3AuO24 (F1-1), 80 atoms, 450 eV, 2×2×2 k-points, then 1020 bands on 3×3×3: 22.2 min on 60 virtual CPU cores (Intel(R) Xeon(R) Processor)
VASP, r²SCAN, ground state, a hole in O2's 1s and its K edge, K3RbV8Ag3AuO24 (F1-1), 80 atoms, 450 eV, 2×2×2 k-points, then 1020 bands on 3×3×3: 25.8 min on 60 virtual CPU cores (Intel(R) Xeon(R) Processor)
VASP, r²SCAN, ground state, a hole in O3's 1s and its K edge, K3RbV8Ag3AuO24 (F1-1), 80 atoms, 450 eV, 2×2×2 k-points, then 1020 bands on 3×3×3: 25.4 min on 60 virtual CPU cores (Intel(R) Xeon(R) Processor)
VASP, r²SCAN, ground state, a hole in O5's 1s and its K edge, K3RbV8Ag3AuO24 (F1-1), 80 atoms, 450 eV, 2×2×2 k-points, then 1020 bands on 3×3×3: 22.8 min on 60 virtual CPU cores (Intel(R) Xeon(R) Processor)
VASP, r²SCAN, ground state, a hole in O6's 1s and its K edge, K3RbV8Ag3AuO24 (F1-1), 80 atoms, 450 eV, 2×2×2 k-points, then 1020 bands on 3×3×3: 45.7 min on 60 virtual CPU cores (Intel(R) Xeon(R) Processor)
VASP, r²SCAN, ground state, a hole in O7's 1s and its K edge, K3RbV8Ag3AuO24 (F1-1), 80 atoms, 450 eV, 2×2×2 k-points, then 1020 bands on 3×3×3: 40.2 min on 60 virtual CPU cores (AMD EPYC)
VASP, r²SCAN, ground state, a hole in O8's 1s and its K edge, K3RbV8Ag3AuO24 (F1-1), 80 atoms, 450 eV, 2×2×2 k-points, then 1020 bands on 3×3×3: 18.5 min on 60 virtual CPU cores (Intel(R) Xeon(R) Processor)
VASP, r²SCAN, ground state, a hole in O9's 1s and its K edge, K3RbV8Ag3AuO24 (F1-1), 80 atoms, 450 eV, 2×2×2 k-points, then 1020 bands on 3×3×3: 28.4 min on 60 virtual CPU cores (Intel(R) Xeon(R) Processor)
VASP, r²SCAN, ground state and a hole in K1's 2p, K3RbV8Ag3AuO24 (F1-1), 80 atoms, 450 eV, 2×2×2 k-points: 21.1 min on 16 virtual CPU cores (AMD EPYC)
VASP, r²SCAN, ground state and a hole in K2's 2p, K3RbV8Ag3AuO24 (F1-1), 80 atoms, 450 eV, 2×2×2 k-points: 15.0 min on 16 virtual CPU cores (Intel(R) Xeon(R) Processor)
VASP, r²SCAN, ground state and a hole in V1's 2p, K3RbV8Ag3AuO24 (F1-1), 80 atoms, 450 eV, 2×2×2 k-points: 16.2 min on 16 virtual CPU cores (Intel(R) Xeon(R) Processor)
VASP, r²SCAN, ground state and a hole in V2's 2p, K3RbV8Ag3AuO24 (F1-1), 80 atoms, 450 eV, 2×2×2 k-points: 45.5 min on 16 virtual CPU cores (Intel(R) Xeon(R) Processor)
VASP, r²SCAN, ground state and a hole in Rb1's 3d, K3RbV8Ag3AuO24 (F1-1), 80 atoms, 450 eV, 2×2×2 k-points: 19.1 min on 16 virtual CPU cores (AMD EPYC)
VASP, r²SCAN, ground state and a hole in Ag1's 3d, K3RbV8Ag3AuO24 (F1-1), 80 atoms, 450 eV, 2×2×2 k-points: 25.2 min on 16 virtual CPU cores (AMD EPYC)
VASP, r²SCAN, ground state and a hole in Ag2's 3d, K3RbV8Ag3AuO24 (F1-1), 80 atoms, 450 eV, 2×2×2 k-points: 19.6 min on 16 virtual CPU cores (AMD EPYC)
VASP, r²SCAN, ground state and a hole in Au1's 4f, K3RbV8Ag3AuO24 (F1-1), 80 atoms, 450 eV, 2×2×2 k-points: 24.8 min on 16 virtual CPU cores (Intel(R) Xeon(R) Processor @ 2.80GHz)
VASP, r²SCAN, core levels, KV2AgO6, 20 atoms, 500 eV, 4×3×3 k-points: 2.5 min on 16 virtual CPU cores (AMD EPYC)
VASP, LAK, core levels, KV2AgO6, 20 atoms, 500 eV, 4×3×3 k-points: 3.9 min on 16 virtual CPU cores (Intel(R) Xeon(R) Processor @ 2.80GHz)
VASP, r²SCAN, permittivity, KV2AgO6, 20 atoms, 450 eV, 5×4×4 k-points: 4.5 min on 16 virtual CPU cores (AMD EPYC)
VASP, r²SCAN, ground state, a hole in O1's 1s and its K edge, KV2AgO6, 40 atoms, 450 eV, 3×3×2 k-points, then 496 bands on 4×4×3: 15.8 min on 16 virtual CPU cores (Intel(R) Xeon(R) Processor)
VASP, r²SCAN, ground state, a hole in O2's 1s and its K edge, KV2AgO6, 40 atoms, 450 eV, 3×3×2 k-points, then 496 bands on 4×4×3: 29.7 min on 16 virtual CPU cores (Intel(R) Xeon(R) Processor @ 2.80GHz)
VASP, r²SCAN, ground state, a hole in O3's 1s and its K edge, KV2AgO6, 40 atoms, 450 eV, 3×3×2 k-points, then 496 bands on 4×4×3: 14.8 min on 16 virtual CPU cores (Intel(R) Xeon(R) Processor)
VASP, r²SCAN, ground state and a hole in K1's 2p, KV2AgO6, 40 atoms, 450 eV, 3×3×2 k-points: 10.8 min on 16 virtual CPU cores (AMD EPYC)
VASP, r²SCAN, ground state and a hole in V1's 2p, KV2AgO6, 40 atoms, 450 eV, 3×3×2 k-points: 8.4 min on 16 virtual CPU cores (AMD EPYC)
VASP, r²SCAN, ground state and a hole in Ag1's 3d, KV2AgO6, 40 atoms, 450 eV, 3×3×2 k-points: 9.8 min on 16 virtual CPU cores (Intel(R) Xeon(R) Processor @ 2.80GHz)
VASP, r²SCAN, core levels, RbV3O8, 24 atoms, 500 eV, 5×3×3 k-points: 5.0 min on 16 virtual CPU cores (AMD EPYC)
VASP, LAK, core levels, RbV3O8, 24 atoms, 500 eV, 5×3×3 k-points: 5.2 min on 16 virtual CPU cores (Intel(R) Xeon(R) Processor)
VASP, r²SCAN, permittivity, RbV3O8, 24 atoms, 450 eV, 6×4×4 k-points: 9.5 min on 16 virtual CPU cores (AMD EPYC)
VASP, r²SCAN, ground state, a hole in O2's 1s and its K edge, RbV3O8, 48 atoms, 450 eV, 3×2×2 k-points, then 544 bands on 4×3×3: 13.2 min on 16 virtual CPU cores (Intel(R) Xeon(R) Processor)
VASP, r²SCAN, ground state, a hole in O3's 1s and its K edge, RbV3O8, 48 atoms, 450 eV, 3×2×2 k-points, then 544 bands on 4×3×3: 18.3 min on 16 virtual CPU cores (Intel(R) Xeon(R) Processor)
VASP, r²SCAN, ground state, a hole in O4's 1s and its K edge, RbV3O8, 48 atoms, 450 eV, 3×2×2 k-points, then 544 bands on 4×3×3: 12.6 min on 16 virtual CPU cores (AMD EPYC)
VASP, r²SCAN, ground state, a hole in O5's 1s and its K edge, RbV3O8, 48 atoms, 450 eV, 3×2×2 k-points, then 544 bands on 4×3×3: 24.0 min on 16 virtual CPU cores (Intel(R) Xeon(R) Processor)
VASP, r²SCAN, ground state and a hole in V1's 2p, RbV3O8, 48 atoms, 450 eV, 3×2×2 k-points: 8.3 min on 16 virtual CPU cores (Intel(R) Xeon(R) Processor @ 2.80GHz)
VASP, r²SCAN, ground state and a hole in V2's 2p, RbV3O8, 48 atoms, 450 eV, 3×2×2 k-points: 6.2 min on 16 virtual CPU cores (AMD EPYC)
VASP, r²SCAN, ground state and a hole in Rb1's 3d, RbV3O8, 48 atoms, 450 eV, 3×2×2 k-points: 7.3 min on 16 virtual CPU cores (AMD EPYC)
VASP, r²SCAN, core levels, RbVO3, 20 atoms, 500 eV, 5×4×2 k-points: 4.2 min on 16 virtual CPU cores (AMD EPYC)
VASP, LAK, core levels, RbVO3, 20 atoms, 500 eV, 5×4×2 k-points: 5.4 min on 16 virtual CPU cores (AMD EPYC)
VASP, r²SCAN, permittivity, RbVO3, 20 atoms, 450 eV, 4×4×2 k-points: 2.1 min on 16 virtual CPU cores (Intel(R) Xeon(R) Processor)
VASP, r²SCAN, ground state, a hole in O1's 1s and its K edge, RbVO3, 80 atoms, 450 eV, 2×2×2 k-points, then 1080 bands on 3×3×3: 25.6 min on 60 virtual CPU cores (Intel(R) Xeon(R) Processor)
VASP, r²SCAN, ground state, a hole in O2's 1s and its K edge, RbVO3, 80 atoms, 450 eV, 2×2×2 k-points, then 1080 bands on 3×3×3: 8.2 min on 60 virtual CPU cores (AMD EPYC)
VASP, r²SCAN, ground state, a hole in O3's 1s and its K edge, RbVO3, 80 atoms, 450 eV, 2×2×2 k-points, then 1080 bands on 3×3×3: 15.5 min on 60 virtual CPU cores (Intel(R) Xeon(R) Processor)
VASP, r²SCAN, ground state and a hole in V1's 2p, RbVO3, 80 atoms, 450 eV, 2×2×2 k-points: 9.5 min on 60 virtual CPU cores (Intel(R) Xeon(R) Processor)
VASP, r²SCAN, ground state and a hole in Rb1's 3d, RbVO3, 80 atoms, 450 eV, 2×2×2 k-points: 15.5 min on 60 virtual CPU cores (Intel(R) Xeon(R) Processor)
VASP, r²SCAN, core levels, KVO3, 20 atoms, 500 eV, 5×4×2 k-points: 3.1 min on 16 virtual CPU cores (AMD EPYC)
VASP, LAK, core levels, KVO3, 20 atoms, 500 eV, 5×4×2 k-points: 2.6 min on 16 virtual CPU cores (AMD EPYC)
VASP, r²SCAN, permittivity, KVO3, 20 atoms, 450 eV, 4×4×2 k-points: 3.7 min on 16 virtual CPU cores (Intel(R) Xeon(R) Processor)
VASP, r²SCAN, ground state, a hole in O1's 1s and its K edge, KVO3, 80 atoms, 450 eV, 2×2×2 k-points, then 1020 bands on 3×3×3: 22.1 min on 60 virtual CPU cores (Intel(R) Xeon(R) Processor)
VASP, r²SCAN, ground state, a hole in O2's 1s and its K edge, KVO3, 80 atoms, 450 eV, 2×2×2 k-points, then 1020 bands on 3×3×3: 62.9 min on 60 virtual CPU cores (AMD EPYC)
VASP, r²SCAN, ground state, a hole in O3's 1s and its K edge, KVO3, 80 atoms, 450 eV, 2×2×2 k-points, then 1020 bands on 3×3×3: 24.8 min on 60 virtual CPU cores (Intel(R) Xeon(R) Processor)
VASP, r²SCAN, ground state and a hole in K1's 2p, KVO3, 80 atoms, 450 eV, 2×2×2 k-points: 11.6 min on 60 virtual CPU cores (Intel(R) Xeon(R) Processor)
VASP, r²SCAN, ground state and a hole in V1's 2p, KVO3, 80 atoms, 450 eV, 2×2×2 k-points: 8.3 min on 60 virtual CPU cores (AMD EPYC)
VASP, r²SCAN, core levels, AgAuO2, 8 atoms, 500 eV, 6×5×4 k-points: 0.78 min on 16 virtual CPU cores (AMD EPYC)
VASP, LAK, core levels, AgAuO2, 8 atoms, 500 eV, 6×5×4 k-points: 1.3 min on 16 virtual CPU cores (Intel(R) Xeon(R) Processor)
VASP, r²SCAN, permittivity, AgAuO2, 8 atoms, 450 eV, 9×6×6 k-points: 1.8 min on 16 virtual CPU cores (AMD EPYC)
VASP, r²SCAN, ground state, a hole in O1's 1s and its K edge, AgAuO2, 48 atoms, 450 eV, 3×3×3 k-points, then 592 bands on 3×4×3: 24.3 min on 16 virtual CPU cores (Intel(R) Xeon(R) Processor)
VASP, r²SCAN, ground state and a hole in Ag1's 3d, AgAuO2, 48 atoms, 450 eV, 3×3×3 k-points: 9.2 min on 16 virtual CPU cores (AMD EPYC)
VASP, r²SCAN, ground state and a hole in Au1's 4f, AgAuO2, 48 atoms, 450 eV, 3×3×3 k-points: 41.3 min on 16 virtual CPU cores (AMD EPYC)
VASP, r²SCAN, core levels, Au, 1 atoms, 500 eV, 14×14×14 k-points: 0.20 min on 16 virtual CPU cores (Intel(R) Xeon(R) Processor)
VASP, LAK, core levels, Au, 1 atoms, 500 eV, 14×14×14 k-points: 0.25 min on 16 virtual CPU cores (Intel(R) Xeon(R) Processor @ 2.80GHz)
VASP, r²SCAN, ground state and a hole in Au1's 4f, Au, 27 atoms, 450 eV, 5×5×5 k-points: 7.5 min on 16 virtual CPU cores (Intel(R) Xeon(R) Processor)
```

## Valence photoemission of K3RbV8Ag3AuO24, polymorph F1

An X-ray ejects a valence electron from close to a nucleus, where its orbital is much as in the free atom. So the spectrum is the density of filled states, with each element's s, p, d and f parts weighted by that atomic shell's cross-section: I(E) = Σ (σ/s) × D(E), with s the share that is explained below. The weights fall at different rates as the photons harden, so two photon energies tell the orbitals apart.

The states are from r²SCAN, at a cutoff of 500 eV, on the structure that r²SCAN+rVV10 relaxed, and are repeated in LAK, a meta-GGA of another design, for an error bar. Their energies are Kohn–Sham levels, which put localised bands at too small a binding energy. Spin–orbit splitting, satellites, lifetimes and the angle of emission are left out. Spectra are broadened to 0.6 eV at half height.

A cross-section is for a whole electron, while D(E) counts only the part of each state that lies inside the atoms' spheres. So each cross-section is divided by the share of the free atom's orbital that lies inside the same sphere. That is rough where the share is small, as for a cation's empty outer shells.

Nothing bound by more than 34 eV is shown.

Ordering of polymorph F1: F1-1, C2, 40 atoms, standing for orderings with 91% of the polymorph's weight at 300 K. Taken as metals: Au.

For reference, KV2AgO6, RbV3O8, RbVO3, KVO3, AgAuO2 and Au are relaxed in the same way and put through the same calculation. They made up the lowest mixture of competing phases at 0 K in the learned potential of the structure search. DFT may favour another mixture, so a sample that split could hold other phases, with other spectra.

The cross-sections are calculated for free atoms in their ground configurations, in the Hartree–Fock–Slater model, without relativity. For each electron of a shell l they are σ = (4π²αω/3)[l R(l − 1)² + (l + 1) R(l + 1)²]/(2l + 1), with R the radial dipole integral to the continuum. Each orbital is given the cross-section of the element's outermost shell of that kind. Where the filled s or p shell beneath is in the valence too, states within 6 eV of that deep band's peak are given the deep shell's cross-section instead. A d or f part with no such shell in the valence is mostly the neighbours' tails, and gets no weight.

| Shell | Level in the free atom (eV) | Barns per electron at 1.5 keV | Barns per electron at 6 keV | Radius set for the sphere (Å) | Share inside it |
| --- | --- | --- | --- | --- | --- |
| O 2s | -29.2 | 934 | 18.3 | 0.85 | 0.85 |
| O 2p | -14.2 | 63.5 | 0.31 | 0.85 | 0.778 |
| K 4s | -4.2 | 92.7 | 3.65 | 1.45 | 0.0918 |
| K 3s | -40.2 | 1890 | 75.2 | 1.45 | 0.992 |
| K 4p | -2.7 | 19.1 | 0.226 | 1.45 | 0.0236 |
| K 3p | -23.6 | 799 | 9.34 | 1.45 | 0.975 |
| V 4s | -6.6 | 262 | 11.9 | 1.45 | 0.361 |
| V 4p | -3.5 | 66.4 | 1 | 1.45 | 0.122 |
| V 3d | -9.8 | 137 | 0.454 | 1.45 | 0.957 |
| Rb 5s | -4.0 | 94.8 | 5.84 | 1.45 | 0.0643 |
| Rb 4s | -35.6 | 1690 | 105 | 1.45 | 0.981 |
| Rb 5p | -2.5 | 39.7 | 1.16 | 1.45 | 0.0171 |
| Rb 4p | -20.1 | 1380 | 40.5 | 1.45 | 0.94 |
| Ag 5s | -6.4 | 271 | 18.3 | 1.45 | 0.375 |
| Ag 5p | -3.3 | 85 | 3.48 | 1.45 | 0.101 |
| Ag 4d | -12.7 | 2100 | 24.3 | 1.45 | 0.969 |
| Au 6s | -6.5 | 273 | 21.2 | 1.36 | 0.304 |
| Au 5d | -12.6 | 2590 | 94.9 | 1.36 | 0.938 |
| K 3d | -1.8 | 2.96 | 0.00784 | 1.45 | 0.185 |
| Au 6p | -3.3 | 84.4 | 5.98 | 1.36 | 0.0732 |

### K3RbV8Ag3AuO24, polymorph F1, ordering F1-1

In r²SCAN, on a 4×4×3 mesh, the highest filled level is at 2.5733 eV. The settings and the last cycles are below, and then, as a sample of VASP's projections, those of the highest filled band at the first k-point. The atoms are 24 O, 3 K, 8 V, 1 Rb, 3 Ag, 1 Au, in that order.

```
ENCUT = 500
ISMEAR = 0
SIGMA = 0.03
METAGGA = R2SCAN
LORBIT = 1
RWIGS = 0.85 1.45 1.45 1.45 1.45 1.36

       N       E                     dE             d eps       ncg     rms          rms(c)
DAV:  11    -0.509816128466E+03    0.61655E-04   -0.31201E-04 10128   0.198E-01    0.688E-02
DAV:  12    -0.509816120023E+03    0.84426E-05   -0.14119E-04  7576   0.132E-01
   1 F= -.50981612E+03 E0= -.50981612E+03  d E =-.169033E-54

band   180 # energy    2.57119301 # occ.  2.00000000
ion      s     py     pz     px    dxy    dyz    dz2    dxz  x2-y2  fy3x2   fxyz   fyz2    fz3   fxz2   fzx2    fx3    tot
    1  0.000  0.001  0.000  0.001  0.000  0.000  0.000  0.000  0.000  0.000  0.000  0.000  0.000  0.000  0.000  0.000  0.003
    2  0.000  0.002  0.001  0.000  0.000  0.000  0.000  0.000  0.000  0.000  0.000  0.000  0.000  0.000  0.000  0.000  0.003
    3  0.000  0.002  0.001  0.000  0.000  0.000  0.000  0.000  0.000  0.000  0.000  0.000  0.000  0.000  0.000  0.000  0.003
    4  0.000  0.001  0.000  0.002  0.000  0.000  0.000  0.000  0.000  0.000  0.000  0.000  0.000  0.000  0.000  0.000  0.003
    5  0.001  0.026  0.000  0.007  0.000  0.000  0.000  0.000  0.000  0.000  0.000  0.000  0.000  0.000  0.000  0.000  0.035
    6  0.000  0.000  0.001  0.000  0.000  0.000  0.000  0.000  0.000  0.000  0.000  0.000  0.000  0.000  0.000  0.000  0.001
    7  0.000  0.000  0.001  0.000  0.000  0.000  0.000  0.000  0.000  0.000  0.000  0.000  0.000  0.000  0.000  0.000  0.001
    8  0.002  0.009  0.000  0.009  0.000  0.000  0.000  0.000  0.000  0.000  0.000  0.000  0.000  0.000  0.000  0.000  0.021
    9  0.002  0.011  0.000  0.004  0.000  0.000  0.000  0.000  0.000  0.000  0.000  0.000  0.000  0.000  0.000  0.000  0.017
   10  0.000  0.000  0.004  0.000  0.000  0.000  0.000  0.000  0.000  0.000  0.000  0.000  0.000  0.000  0.000  0.000  0.004
   11  0.000  0.000  0.004  0.000  0.000  0.000  0.000  0.000  0.000  0.000  0.000  0.000  0.000  0.000  0.000  0.000  0.004
   12  0.002  0.021  0.000  0.002  0.000  0.000  0.000  0.000  0.000  0.000  0.000  0.000  0.000  0.000  0.000  0.000  0.025
   13  0.000  0.001  0.000  0.002  0.000  0.000  0.000  0.000  0.000  0.000  0.000  0.000  0.000  0.000  0.000  0.000  0.003
   14  0.000  0.002  0.000  0.000  0.000  0.000  0.000  0.000  0.000  0.000  0.000  0.000  0.000  0.000  0.000  0.000  0.002
   15  0.002  0.021  0.000  0.002  0.000  0.000  0.000  0.000  0.000  0.000  0.000  0.000  0.000  0.000  0.000  0.000  0.025
   16  0.000  0.000  0.002  0.000  0.000  0.000  0.000  0.000  0.000  0.000  0.000  0.000  0.000  0.000  0.000  0.000  0.002
   17  0.002  0.009  0.000  0.009  0.000  0.000  0.000  0.000  0.000  0.000  0.000  0.000  0.000  0.000  0.000  0.000  0.021
   18  0.000  0.000  0.000  0.000  0.000  0.000  0.000  0.000  0.000  0.000  0.000  0.000  0.000  0.000  0.000  0.000  0.000
   19  0.000  0.002  0.000  0.000  0.000  0.000  0.000  0.000  0.000  0.000  0.000  0.000  0.000  0.000  0.000  0.000  0.002
   20  0.000  0.001  0.000  0.001  0.000  0.000  0.000  0.000  0.000  0.000  0.000  0.000  0.000  0.000  0.000  0.000  0.003
   21  0.001  0.026  0.000  0.007  0.000  0.000  0.000  0.000  0.000  0.000  0.000  0.000  0.000  0.000  0.000  0.000  0.035
   22  0.000  0.000  0.000  0.000  0.000  0.000  0.000  0.000  0.000  0.000  0.000  0.000  0.000  0.000  0.000  0.000  0.000
   23  0.000  0.000  0.002  0.000  0.000  0.000  0.000  0.000  0.000  0.000  0.000  0.000  0.000  0.000  0.000  0.000  0.002
   24  0.002  0.011  0.000  0.004  0.000  0.000  0.000  0.000  0.000  0.000  0.000  0.000  0.000  0.000  0.000  0.000  0.017
   25  0.000  0.000  0.000  0.000  0.000  0.000  0.000  0.000  0.000  0.000  0.000  0.000  0.000  0.000  0.000  0.000  0.000
   26  0.000  0.000  0.000  0.000  0.000  0.000  0.000  0.000  0.000  0.000  0.000  0.000  0.000  0.000  0.000  0.000  0.000
   27  0.000  0.000  0.000  0.000  0.000  0.000  0.000  0.000  0.000  0.000  0.000  0.000  0.000  0.000  0.000  0.000  0.000
   28  0.004  0.004  0.000  0.000  0.003  0.002  0.011  0.003  0.004  0.001  0.000  0.000  0.000  0.000  0.000  0.000  0.032
   29  0.000  0.000  0.000  0.000  0.000  0.000  0.000  0.001  0.001  0.000  0.000  0.000  0.000  0.000  0.000  0.000  0.002
   30  0.000  0.000  0.000  0.000  0.000  0.000  0.000  0.001  0.001  0.000  0.000  0.000  0.000  0.000  0.000  0.000  0.002
   31  0.004  0.002  0.000  0.000  0.003  0.001  0.005  0.008  0.001  0.000  0.000  0.000  0.000  0.000  0.000  0.000  0.025
   32  0.004  0.002  0.000  0.000  0.003  0.001  0.005  0.008  0.001  0.000  0.000  0.000  0.000  0.000  0.000  0.000  0.025
   33  0.000  0.000  0.000  0.000  0.000  0.000  0.001  0.000  0.000  0.000  0.000  0.000  0.000  0.000  0.000  0.000  0.002
   34  0.000  0.000  0.000  0.000  0.000  0.000  0.001  0.000  0.000  0.000  0.000  0.000  0.000  0.000  0.000  0.000  0.002
   35  0.004  0.004  0.000  0.000  0.003  0.002  0.011  0.003  0.004  0.001  0.000  0.000  0.000  0.000  0.000  0.000  0.032
   36  0.000  0.000  0.000  0.000  0.000  0.000  0.000  0.000  0.000  0.000  0.000  0.000  0.000  0.000  0.000  0.000  0.000
   37  0.000  0.000  0.000  0.000  0.275  0.009  0.005  0.000  0.001  0.000  0.000  0.000  0.000  0.000  0.000  0.000  0.292
   38  0.000  0.000  0.000  0.000  0.275  0.009  0.005  0.000  0.001  0.000  0.000  0.000  0.000  0.000  0.000  0.000  0.292
   39  0.000  0.000  0.000  0.000  0.000  0.000  0.005  0.001  0.000  0.000  0.000  0.000  0.000  0.000  0.000  0.000  0.007
   40  0.000  0.000  0.000  0.000  0.000  0.000  0.001  0.001  0.000  0.000  0.000  0.000  0.000  0.000  0.000  0.000  0.002
tot    0.029  0.160  0.019  0.053  0.565  0.024  0.051  0.027  0.014  0.002  0.001  0.002  0.000  0.000  0.002  0.001  0.950
```

In LAK, on a 4×4×3 mesh, the highest filled level is at 2.6919 eV. The settings and the last cycles are below, and then, as a sample of VASP's projections, those of the highest filled band at the first k-point. The atoms are 24 O, 3 K, 8 V, 1 Rb, 3 Ag, 1 Au, in that order.

```
ENCUT = 500
ISMEAR = 0
SIGMA = 0.03
METAGGA = LAK
LORBIT = 1
RWIGS = 0.85 1.45 1.45 1.45 1.45 1.36

       N       E                     dE             d eps       ncg     rms          rms(c)
DAV:  19    -0.679758142614E+02   -0.59553E-05   -0.49290E-04 10320   0.937E-02    0.256E-01
DAV:  20    -0.679758212022E+02   -0.69408E-05   -0.65831E-05  6048   0.683E-02
   1 F= -.67975821E+02 E0= -.67975821E+02  d E =-.427769E-73

band   180 # energy    2.69121491 # occ.  2.00000000
ion      s     py     pz     px    dxy    dyz    dz2    dxz  x2-y2  fy3x2   fxyz   fyz2    fz3   fxz2   fzx2    fx3    tot
    1  0.000  0.001  0.000  0.001  0.000  0.000  0.000  0.000  0.000  0.000  0.000  0.000  0.000  0.000  0.000  0.000  0.003
    2  0.000  0.002  0.001  0.000  0.000  0.000  0.000  0.000  0.000  0.000  0.000  0.000  0.000  0.000  0.000  0.000  0.003
    3  0.000  0.002  0.001  0.000  0.000  0.000  0.000  0.000  0.000  0.000  0.000  0.000  0.000  0.000  0.000  0.000  0.003
    4  0.000  0.001  0.000  0.002  0.000  0.000  0.000  0.000  0.000  0.000  0.000  0.000  0.000  0.000  0.000  0.000  0.003
    5  0.001  0.026  0.000  0.007  0.000  0.000  0.000  0.000  0.000  0.000  0.000  0.000  0.000  0.000  0.000  0.000  0.034
    6  0.000  0.000  0.001  0.000  0.000  0.000  0.000  0.000  0.000  0.000  0.000  0.000  0.000  0.000  0.000  0.000  0.001
    7  0.000  0.000  0.001  0.000  0.000  0.000  0.000  0.000  0.000  0.000  0.000  0.000  0.000  0.000  0.000  0.000  0.001
    8  0.002  0.009  0.000  0.009  0.000  0.000  0.000  0.000  0.000  0.000  0.000  0.000  0.000  0.000  0.000  0.000  0.020
    9  0.001  0.011  0.000  0.004  0.000  0.000  0.000  0.000  0.000  0.000  0.000  0.000  0.000  0.000  0.000  0.000  0.016
   10  0.000  0.000  0.003  0.000  0.000  0.000  0.000  0.000  0.000  0.000  0.000  0.000  0.000  0.000  0.000  0.000  0.004
   11  0.000  0.000  0.003  0.000  0.000  0.000  0.000  0.000  0.000  0.000  0.000  0.000  0.000  0.000  0.000  0.000  0.004
   12  0.002  0.020  0.000  0.002  0.000  0.000  0.000  0.000  0.000  0.000  0.000  0.000  0.000  0.000  0.000  0.000  0.024
   13  0.000  0.001  0.000  0.002  0.000  0.000  0.000  0.000  0.000  0.000  0.000  0.000  0.000  0.000  0.000  0.000  0.003
   14  0.000  0.002  0.000  0.000  0.000  0.000  0.000  0.000  0.000  0.000  0.000  0.000  0.000  0.000  0.000  0.000  0.002
   15  0.002  0.020  0.000  0.002  0.000  0.000  0.000  0.000  0.000  0.000  0.000  0.000  0.000  0.000  0.000  0.000  0.024
   16  0.000  0.000  0.002  0.000  0.000  0.000  0.000  0.000  0.000  0.000  0.000  0.000  0.000  0.000  0.000  0.000  0.002
   17  0.002  0.009  0.000  0.009  0.000  0.000  0.000  0.000  0.000  0.000  0.000  0.000  0.000  0.000  0.000  0.000  0.020
   18  0.000  0.000  0.000  0.000  0.000  0.000  0.000  0.000  0.000  0.000  0.000  0.000  0.000  0.000  0.000  0.000  0.000
   19  0.000  0.002  0.000  0.000  0.000  0.000  0.000  0.000  0.000  0.000  0.000  0.000  0.000  0.000  0.000  0.000  0.002
   20  0.000  0.001  0.000  0.001  0.000  0.000  0.000  0.000  0.000  0.000  0.000  0.000  0.000  0.000  0.000  0.000  0.003
   21  0.001  0.026  0.000  0.007  0.000  0.000  0.000  0.000  0.000  0.000  0.000  0.000  0.000  0.000  0.000  0.000  0.034
   22  0.000  0.000  0.000  0.000  0.000  0.000  0.000  0.000  0.000  0.000  0.000  0.000  0.000  0.000  0.000  0.000  0.000
   23  0.000  0.000  0.002  0.000  0.000  0.000  0.000  0.000  0.000  0.000  0.000  0.000  0.000  0.000  0.000  0.000  0.002
   24  0.001  0.011  0.000  0.004  0.000  0.000  0.000  0.000  0.000  0.000  0.000  0.000  0.000  0.000  0.000  0.000  0.016
   25  0.000  0.000  0.000  0.000  0.000  0.000  0.000  0.000  0.000  0.000  0.000  0.000  0.000  0.000  0.000  0.000  0.000
   26  0.000  0.000  0.000  0.000  0.000  0.000  0.000  0.000  0.000  0.000  0.000  0.000  0.000  0.000  0.000  0.000  0.000
   27  0.000  0.000  0.000  0.000  0.000  0.000  0.000  0.000  0.000  0.000  0.000  0.000  0.000  0.000  0.000  0.000  0.000
   28  0.004  0.004  0.000  0.000  0.003  0.002  0.011  0.003  0.003  0.001  0.000  0.000  0.000  0.000  0.000  0.000  0.031
   29  0.000  0.000  0.000  0.000  0.000  0.000  0.000  0.001  0.001  0.000  0.000  0.000  0.000  0.000  0.000  0.000  0.002
   30  0.000  0.000  0.000  0.000  0.000  0.000  0.000  0.001  0.001  0.000  0.000  0.000  0.000  0.000  0.000  0.000  0.002
   31  0.004  0.002  0.000  0.000  0.003  0.001  0.004  0.008  0.001  0.000  0.000  0.000  0.000  0.000  0.000  0.000  0.025
   32  0.004  0.002  0.000  0.000  0.003  0.001  0.004  0.008  0.001  0.000  0.000  0.000  0.000  0.000  0.000  0.000  0.025
   33  0.000  0.000  0.000  0.000  0.000  0.000  0.001  0.000  0.000  0.000  0.000  0.000  0.000  0.000  0.000  0.000  0.002
   34  0.000  0.000  0.000  0.000  0.000  0.000  0.001  0.000  0.000  0.000  0.000  0.000  0.000  0.000  0.000  0.000  0.002
   35  0.004  0.004  0.000  0.000  0.003  0.002  0.011  0.003  0.003  0.001  0.000  0.000  0.000  0.000  0.000  0.000  0.031
   36  0.000  0.000  0.000  0.000  0.000  0.000  0.000  0.000  0.000  0.000  0.000  0.000  0.000  0.000  0.000  0.000  0.000
   37  0.000  0.000  0.000  0.000  0.282  0.009  0.006  0.000  0.001  0.000  0.000  0.000  0.000  0.000  0.000  0.000  0.299
   38  0.000  0.000  0.000  0.000  0.282  0.009  0.006  0.000  0.001  0.000  0.000  0.000  0.000  0.000  0.000  0.000  0.299
   39  0.000  0.000  0.000  0.000  0.000  0.000  0.004  0.000  0.000  0.000  0.000  0.000  0.000  0.000  0.000  0.000  0.005
   40  0.000  0.000  0.000  0.000  0.000  0.000  0.001  0.001  0.000  0.000  0.000  0.000  0.000  0.000  0.000  0.000  0.002
tot    0.028  0.156  0.018  0.052  0.577  0.024  0.048  0.026  0.014  0.002  0.001  0.002  0.000  0.000  0.002  0.001  0.951
```

The filled states of r²SCAN, per eV and atom, summed from VASP's projections with a Gaussian of standard deviation 0.15 eV, and the two spectra in barns per eV and atom, are below. Rows with next to no filled states are left out.

| Binding energy (eV) | O s | O p | K s | K p | V s | V p | V d | V f | Rb s | Rb p | Ag s | Ag p | Ag d | Au s | Au d | At 1.5 keV | At 6 keV |
| --- | --- | --- | --- | --- | --- | --- | --- | --- | --- | --- | --- | --- | --- | --- | --- | --- | --- |
| -0.4 | 0.000 | 0.000 | 0.000 | 0.000 | 0.000 | 0.000 | 0.000 | 0.000 | 0.000 | 0.000 | 0.000 | 0.000 | 0.001 | 0.000 | 0.000 | 46.5 | 0.548 |
| -0.2 | 0.001 | 0.010 | 0.000 | 0.000 | 0.001 | 0.001 | 0.005 | 0.000 | 0.000 | 0.000 | 0.000 | 0.000 | 0.031 | 0.000 | 0.000 | 172 | 2.03 |
| 0.0 | 0.004 | 0.057 | 0.000 | 0.000 | 0.003 | 0.004 | 0.029 | 0.003 | 0.000 | 0.000 | 0.000 | 0.000 | 0.181 | 0.000 | 0.001 | 384 | 4.55 |
| 0.2 | 0.006 | 0.092 | 0.000 | 0.000 | 0.003 | 0.006 | 0.050 | 0.004 | 0.000 | 0.000 | 0.000 | 0.000 | 0.308 | 0.000 | 0.001 | 550 | 6.64 |
| 0.4 | 0.005 | 0.073 | 0.000 | 0.000 | 0.002 | 0.005 | 0.043 | 0.003 | 0.000 | 0.000 | 0.000 | 0.000 | 0.275 | 0.001 | 0.003 | 559 | 7.35 |
| 0.6 | 0.002 | 0.046 | 0.000 | 0.000 | 0.001 | 0.003 | 0.022 | 0.002 | 0.000 | 0.000 | 0.000 | 0.000 | 0.139 | 0.004 | 0.016 | 522 | 8.6 |
| 0.8 | 0.001 | 0.098 | 0.000 | 0.000 | 0.001 | 0.005 | 0.017 | 0.005 | 0.000 | 0.000 | 0.000 | 0.000 | 0.113 | 0.011 | 0.074 | 665 | 12.8 |
| 1.0 | 0.001 | 0.192 | 0.000 | 0.001 | 0.002 | 0.010 | 0.029 | 0.010 | 0.000 | 0.000 | 0.000 | 0.000 | 0.319 | 0.011 | 0.120 | 984 | 17.7 |
| 1.2 | 0.001 | 0.182 | 0.000 | 0.000 | 0.002 | 0.010 | 0.034 | 0.009 | 0.000 | 0.000 | 0.001 | 0.000 | 0.597 | 0.005 | 0.069 | 1160 | 18.6 |
| 1.4 | 0.001 | 0.113 | 0.000 | 0.000 | 0.001 | 0.006 | 0.024 | 0.006 | 0.000 | 0.000 | 0.001 | 0.000 | 0.452 | 0.002 | 0.026 | 973 | 14.9 |
| 1.6 | 0.001 | 0.173 | 0.000 | 0.001 | 0.001 | 0.009 | 0.012 | 0.010 | 0.000 | 0.000 | 0.000 | 0.000 | 0.116 | 0.001 | 0.038 | 661 | 11.7 |
| 1.8 | 0.001 | 0.364 | 0.000 | 0.001 | 0.002 | 0.017 | 0.020 | 0.022 | 0.000 | 0.000 | 0.001 | 0.001 | 0.077 | 0.001 | 0.103 | 533 | 12.1 |
| 2.0 | 0.002 | 0.463 | 0.000 | 0.001 | 0.003 | 0.020 | 0.026 | 0.028 | 0.000 | 0.001 | 0.001 | 0.001 | 0.096 | 0.001 | 0.120 | 520 | 12.6 |
| 2.2 | 0.002 | 0.475 | 0.000 | 0.001 | 0.004 | 0.022 | 0.031 | 0.028 | 0.000 | 0.001 | 0.001 | 0.002 | 0.092 | 0.001 | 0.075 | 472 | 11.1 |
| 2.4 | 0.002 | 0.466 | 0.000 | 0.001 | 0.007 | 0.023 | 0.040 | 0.026 | 0.000 | 0.001 | 0.001 | 0.002 | 0.071 | 0.001 | 0.055 | 397 | 9.03 |
| 2.6 | 0.003 | 0.491 | 0.000 | 0.001 | 0.011 | 0.028 | 0.055 | 0.026 | 0.000 | 0.001 | 0.001 | 0.003 | 0.051 | 0.001 | 0.052 | 331 | 7.41 |
| 2.8 | 0.003 | 0.472 | 0.000 | 0.001 | 0.013 | 0.032 | 0.061 | 0.022 | 0.000 | 0.001 | 0.001 | 0.004 | 0.042 | 0.001 | 0.031 | 277 | 5.96 |
| 3.0 | 0.003 | 0.430 | 0.000 | 0.001 | 0.015 | 0.038 | 0.063 | 0.015 | 0.000 | 0.001 | 0.002 | 0.005 | 0.036 | 0.001 | 0.019 | 242 | 4.87 |
| 3.2 | 0.003 | 0.420 | 0.000 | 0.002 | 0.013 | 0.043 | 0.075 | 0.012 | 0.000 | 0.002 | 0.003 | 0.004 | 0.038 | 0.001 | 0.016 | 234 | 4.44 |
| 3.4 | 0.003 | 0.449 | 0.000 | 0.002 | 0.014 | 0.044 | 0.100 | 0.011 | 0.000 | 0.002 | 0.004 | 0.004 | 0.048 | 0.001 | 0.015 | 246 | 4.45 |
| 3.6 | 0.003 | 0.465 | 0.000 | 0.002 | 0.019 | 0.041 | 0.133 | 0.011 | 0.000 | 0.002 | 0.004 | 0.004 | 0.053 | 0.001 | 0.013 | 266 | 4.65 |
| 3.8 | 0.004 | 0.497 | 0.000 | 0.003 | 0.026 | 0.036 | 0.177 | 0.013 | 0.000 | 0.002 | 0.004 | 0.004 | 0.060 | 0.001 | 0.012 | 289 | 4.93 |
| 4.0 | 0.004 | 0.530 | 0.000 | 0.004 | 0.031 | 0.031 | 0.220 | 0.014 | 0.000 | 0.002 | 0.004 | 0.004 | 0.072 | 0.000 | 0.014 | 307 | 5.15 |
| 4.2 | 0.004 | 0.504 | 0.000 | 0.004 | 0.029 | 0.024 | 0.237 | 0.014 | 0.000 | 0.002 | 0.003 | 0.004 | 0.070 | 0.000 | 0.014 | 302 | 5.06 |
| 4.4 | 0.003 | 0.465 | 0.001 | 0.003 | 0.018 | 0.019 | 0.245 | 0.011 | 0.000 | 0.003 | 0.002 | 0.004 | 0.054 | 0.000 | 0.015 | 280 | 4.82 |
| 4.6 | 0.002 | 0.489 | 0.001 | 0.003 | 0.012 | 0.015 | 0.277 | 0.010 | 0.000 | 0.003 | 0.003 | 0.004 | 0.039 | 0.000 | 0.020 | 256 | 4.84 |
| 4.8 | 0.002 | 0.449 | 0.001 | 0.003 | 0.012 | 0.013 | 0.255 | 0.010 | 0.000 | 0.002 | 0.008 | 0.003 | 0.022 | 0.000 | 0.033 | 232 | 4.92 |
| 5.0 | 0.001 | 0.351 | 0.001 | 0.002 | 0.019 | 0.015 | 0.203 | 0.011 | 0.000 | 0.001 | 0.009 | 0.001 | 0.009 | 0.000 | 0.028 | 202 | 4.48 |
| 5.2 | 0.001 | 0.461 | 0.000 | 0.001 | 0.044 | 0.038 | 0.297 | 0.022 | 0.000 | 0.001 | 0.005 | 0.001 | 0.005 | 0.000 | 0.009 | 170 | 3.51 |
| 5.4 | 0.000 | 0.452 | 0.000 | 0.000 | 0.039 | 0.043 | 0.318 | 0.022 | 0.000 | 0.000 | 0.002 | 0.000 | 0.003 | 0.000 | 0.003 | 126 | 2.34 |
| 5.6 | 0.000 | 0.126 | 0.000 | 0.000 | 0.008 | 0.012 | 0.094 | 0.006 | 0.000 | 0.000 | 0.000 | 0.000 | 0.001 | 0.000 | 0.001 | 75.8 | 1.47 |
| 5.8 | 0.000 | 0.020 | 0.000 | 0.000 | 0.001 | 0.001 | 0.010 | 0.001 | 0.000 | 0.000 | 0.000 | 0.000 | 0.000 | 0.001 | 0.007 | 54.5 | 1.54 |
| 6.0 | 0.001 | 0.050 | 0.000 | 0.000 | 0.001 | 0.001 | 0.017 | 0.001 | 0.000 | 0.001 | 0.000 | 0.000 | 0.000 | 0.006 | 0.026 | 58.6 | 2.04 |
| 6.2 | 0.001 | 0.035 | 0.000 | 0.000 | 0.001 | 0.001 | 0.012 | 0.001 | 0.000 | 0.000 | 0.000 | 0.000 | 0.000 | 0.004 | 0.018 | 48.7 | 1.76 |
| 6.4 | 0.000 | 0.004 | 0.000 | 0.000 | 0.000 | 0.000 | 0.001 | 0.000 | 0.000 | 0.000 | 0.000 | 0.000 | 0.000 | 0.001 | 0.002 | 23.2 | 0.839 |
| 9.0 | 0.000 | 0.000 | 0.000 | 0.000 | 0.000 | 0.000 | 0.000 | 0.000 | 0.000 | 0.014 | 0.000 | 0.000 | 0.000 | 0.000 | 0.000 | 95.3 | 2.8 |
| 9.2 | 0.001 | 0.003 | 0.000 | 0.000 | 0.000 | 0.000 | 0.001 | 0.000 | 0.000 | 0.162 | 0.000 | 0.000 | 0.000 | 0.000 | 0.000 | 226 | 6.62 |
| 9.4 | 0.001 | 0.005 | 0.000 | 0.000 | 0.000 | 0.000 | 0.002 | 0.000 | 0.000 | 0.330 | 0.000 | 0.000 | 0.000 | 0.000 | 0.000 | 289 | 8.48 |
| 9.6 | 0.000 | 0.002 | 0.000 | 0.000 | 0.000 | 0.000 | 0.001 | 0.000 | 0.000 | 0.116 | 0.000 | 0.000 | 0.000 | 0.000 | 0.000 | 200 | 5.88 |
| 9.8 | 0.000 | 0.000 | 0.000 | 0.000 | 0.000 | 0.000 | 0.000 | 0.000 | 0.000 | 0.007 | 0.000 | 0.000 | 0.000 | 0.000 | 0.000 | 75.1 | 2.21 |
| 11.6 | 0.000 | 0.000 | 0.000 | 0.006 | 0.000 | 0.000 | 0.000 | 0.000 | 0.000 | 0.000 | 0.000 | 0.000 | 0.000 | 0.000 | 0.000 | 79.1 | 0.931 |
| 11.8 | 0.001 | 0.001 | 0.000 | 0.160 | 0.000 | 0.000 | 0.000 | 0.000 | 0.000 | 0.000 | 0.000 | 0.000 | 0.000 | 0.000 | 0.000 | 264 | 3.11 |
| 12.0 | 0.004 | 0.003 | 0.000 | 0.848 | 0.000 | 0.000 | 0.002 | 0.000 | 0.000 | 0.000 | 0.000 | 0.000 | 0.000 | 0.000 | 0.000 | 485 | 5.72 |
| 12.2 | 0.004 | 0.003 | 0.000 | 0.867 | 0.000 | 0.000 | 0.001 | 0.000 | 0.000 | 0.000 | 0.000 | 0.000 | 0.000 | 0.000 | 0.000 | 490 | 5.77 |
| 12.4 | 0.001 | 0.001 | 0.000 | 0.174 | 0.000 | 0.000 | 0.000 | 0.000 | 0.000 | 0.000 | 0.000 | 0.000 | 0.000 | 0.000 | 0.000 | 272 | 3.2 |
| 12.6 | 0.000 | 0.000 | 0.000 | 0.007 | 0.000 | 0.000 | 0.000 | 0.000 | 0.000 | 0.000 | 0.000 | 0.000 | 0.000 | 0.000 | 0.000 | 82.9 | 0.977 |
| 17.4 | 0.019 | 0.000 | 0.000 | 0.000 | 0.000 | 0.002 | 0.003 | 0.000 | 0.000 | 0.000 | 0.000 | 0.000 | 0.000 | 0.000 | 0.000 | 129 | 2.47 |
| 17.6 | 0.235 | 0.001 | 0.000 | 0.000 | 0.002 | 0.027 | 0.032 | 0.006 | 0.000 | 0.000 | 0.000 | 0.001 | 0.001 | 0.000 | 0.000 | 365 | 7.06 |
| 17.8 | 0.654 | 0.003 | 0.000 | 0.001 | 0.010 | 0.072 | 0.087 | 0.018 | 0.000 | 0.000 | 0.001 | 0.002 | 0.002 | 0.000 | 0.000 | 651 | 12.7 |
| 18.0 | 0.783 | 0.004 | 0.000 | 0.002 | 0.031 | 0.075 | 0.093 | 0.028 | 0.000 | 0.000 | 0.001 | 0.002 | 0.002 | 0.000 | 0.000 | 787 | 15.5 |
| 18.2 | 0.661 | 0.003 | 0.000 | 0.002 | 0.033 | 0.058 | 0.074 | 0.026 | 0.000 | 0.000 | 0.002 | 0.002 | 0.002 | 0.000 | 0.000 | 680 | 13.5 |
| 18.4 | 0.249 | 0.001 | 0.000 | 0.001 | 0.010 | 0.022 | 0.027 | 0.009 | 0.000 | 0.000 | 0.001 | 0.000 | 0.000 | 0.000 | 0.000 | 474 | 9.48 |
| 18.6 | 0.226 | 0.001 | 0.000 | 0.000 | 0.005 | 0.020 | 0.024 | 0.006 | 0.000 | 0.000 | 0.000 | 0.000 | 0.000 | 0.000 | 0.001 | 410 | 8.25 |
| 18.8 | 0.469 | 0.002 | 0.000 | 0.000 | 0.015 | 0.041 | 0.049 | 0.015 | 0.000 | 0.000 | 0.000 | 0.000 | 0.000 | 0.001 | 0.003 | 498 | 10.1 |
| 19.0 | 0.552 | 0.002 | 0.000 | 0.001 | 0.040 | 0.037 | 0.042 | 0.024 | 0.000 | 0.000 | 0.000 | 0.000 | 0.000 | 0.001 | 0.002 | 540 | 11.1 |
| 19.2 | 0.394 | 0.001 | 0.000 | 0.001 | 0.046 | 0.016 | 0.017 | 0.023 | 0.000 | 0.000 | 0.000 | 0.000 | 0.000 | 0.001 | 0.001 | 419 | 8.8 |
| 19.4 | 0.116 | 0.000 | 0.000 | 0.000 | 0.016 | 0.003 | 0.004 | 0.007 | 0.000 | 0.000 | 0.000 | 0.000 | 0.000 | 0.000 | 0.000 | 217 | 4.63 |
| 19.6 | 0.009 | 0.000 | 0.000 | 0.000 | 0.001 | 0.000 | 0.000 | 0.001 | 0.000 | 0.000 | 0.000 | 0.000 | 0.000 | 0.000 | 0.000 | 70.9 | 1.53 |
| 25.4 | 0.000 | 0.000 | 0.000 | 0.000 | 0.000 | 0.000 | 0.000 | 0.000 | 0.013 | 0.000 | 0.000 | 0.000 | 0.000 | 0.000 | 0.000 | 57.1 | 3.54 |
| 25.6 | 0.000 | 0.000 | 0.000 | 0.000 | 0.000 | 0.000 | 0.000 | 0.000 | 0.090 | 0.000 | 0.000 | 0.000 | 0.000 | 0.000 | 0.000 | 112 | 6.95 |
| 25.8 | 0.000 | 0.000 | 0.000 | 0.000 | 0.000 | 0.000 | 0.000 | 0.000 | 0.106 | 0.000 | 0.000 | 0.000 | 0.000 | 0.000 | 0.000 | 119 | 7.37 |
| 26.0 | 0.000 | 0.000 | 0.000 | 0.000 | 0.000 | 0.000 | 0.000 | 0.000 | 0.021 | 0.000 | 0.000 | 0.000 | 0.000 | 0.000 | 0.000 | 67.9 | 4.22 |
| 26.2 | 0.000 | 0.000 | 0.000 | 0.000 | 0.000 | 0.000 | 0.000 | 0.000 | 0.001 | 0.000 | 0.000 | 0.000 | 0.000 | 0.000 | 0.000 | 21 | 1.3 |
| 28.8 | 0.000 | 0.000 | 0.001 | 0.000 | 0.000 | 0.000 | 0.000 | 0.000 | 0.000 | 0.000 | 0.000 | 0.000 | 0.000 | 0.000 | 0.000 | 43.1 | 1.72 |
| 29.0 | 0.000 | 0.000 | 0.027 | 0.000 | 0.000 | 0.000 | 0.000 | 0.000 | 0.000 | 0.000 | 0.000 | 0.000 | 0.000 | 0.000 | 0.000 | 169 | 6.72 |
| 29.2 | 0.000 | 0.000 | 0.236 | 0.000 | 0.000 | 0.000 | 0.000 | 0.000 | 0.000 | 0.000 | 0.000 | 0.000 | 0.000 | 0.000 | 0.000 | 359 | 14.3 |
| 29.4 | 0.000 | 0.000 | 0.351 | 0.000 | 0.000 | 0.000 | 0.000 | 0.000 | 0.000 | 0.000 | 0.000 | 0.000 | 0.000 | 0.000 | 0.000 | 412 | 16.4 |
| 29.6 | 0.000 | 0.000 | 0.090 | 0.000 | 0.000 | 0.000 | 0.000 | 0.000 | 0.000 | 0.000 | 0.000 | 0.000 | 0.000 | 0.000 | 0.000 | 256 | 10.2 |
| 29.8 | 0.000 | 0.000 | 0.004 | 0.000 | 0.000 | 0.000 | 0.000 | 0.000 | 0.000 | 0.000 | 0.000 | 0.000 | 0.000 | 0.000 | 0.000 | 86.3 | 3.43 |

The peaks at 1.5 keV are below. A peak's place in LAK is the energy that has the same share of the electrons above it.

| Phase | Binding energy (eV) | In LAK (eV) | Height (b/eV per atom) | Made of |
| --- | --- | --- | --- | --- |
| F1-1 | 1.2 ± <0.1 | 1.2 | 1160 | Ag d 81%, Au d 16% |
| F1-1 | 4.1 ± <0.1 | 4.1 | 308 | Ag d 46%, O p 13%, Au d 13%, V d 10% |
| F1-1 | 9.4 ± 0.1 | 9.5 | 289 | Rb p 99% |
| F1-1 | 12.1 ± 0.2 | 12.3 | 525 | K p 99% |
| F1-1 | 18.0 ± 0.5 | 18.5 | 787 | O s 91% |
| F1-1 | 19.0 ± 0.6 | 19.6 | 540 | O s 91% |
| F1-1 | 25.7 ± 0.2 | 25.9 | 125 | Rb s 100% |
| F1-1 | 29.3 ± 0.5 | 29.8 | 415 | K s 100% |

### KV2AgO6, a competing phase

In r²SCAN, on a 5×4×4 mesh, the highest filled level is at 2.5936 eV. The settings and the last cycles are below, and then, as a sample of VASP's projections, those of the highest filled band at the first k-point. The atoms are 12 O, 2 K, 4 V, 2 Ag, in that order.

```
ENCUT = 500
ISMEAR = 0
SIGMA = 0.03
METAGGA = R2SCAN
LORBIT = 1
RWIGS = 0.85 1.45 1.45 1.45

       N       E                     dE             d eps       ncg     rms          rms(c)
DAV:   9    -0.236372992452E+03    0.34608E-04   -0.15012E-04  7232   0.149E-01    0.197E-02
DAV:  10    -0.236372987091E+03    0.53601E-05   -0.29586E-05  4768   0.827E-02
   1 F= -.23637299E+03 E0= -.23637299E+03  d E =-.133002E-11

band    90 # energy    2.55441998 # occ.  2.00000000
ion      s     py     pz     px    dxy    dyz    dz2    dxz  x2-y2  fy3x2   fxyz   fyz2    fz3   fxz2   fzx2    fx3    tot
    1  0.000  0.002  0.000  0.003  0.000  0.000  0.000  0.000  0.000  0.000  0.000  0.000  0.000  0.000  0.000  0.000  0.005
    2  0.000  0.002  0.000  0.003  0.000  0.000  0.000  0.000  0.000  0.000  0.000  0.000  0.000  0.000  0.000  0.000  0.005
    3  0.000  0.002  0.000  0.003  0.000  0.000  0.000  0.000  0.000  0.000  0.000  0.000  0.000  0.000  0.000  0.000  0.005
    4  0.000  0.002  0.000  0.003  0.000  0.000  0.000  0.000  0.000  0.000  0.000  0.000  0.000  0.000  0.000  0.000  0.005
    5  0.001  0.015  0.000  0.007  0.000  0.000  0.000  0.000  0.000  0.000  0.000  0.000  0.000  0.000  0.000  0.000  0.023
    6  0.001  0.015  0.000  0.007  0.000  0.000  0.000  0.000  0.000  0.000  0.000  0.000  0.000  0.000  0.000  0.000  0.023
    7  0.001  0.015  0.000  0.007  0.000  0.000  0.000  0.000  0.000  0.000  0.000  0.000  0.000  0.000  0.000  0.000  0.023
    8  0.001  0.015  0.000  0.007  0.000  0.000  0.000  0.000  0.000  0.000  0.000  0.000  0.000  0.000  0.000  0.000  0.023
    9  0.002  0.018  0.000  0.005  0.000  0.000  0.000  0.000  0.000  0.000  0.000  0.000  0.000  0.000  0.000  0.000  0.026
   10  0.002  0.018  0.000  0.005  0.000  0.000  0.000  0.000  0.000  0.000  0.000  0.000  0.000  0.000  0.000  0.000  0.026
   11  0.002  0.018  0.000  0.005  0.000  0.000  0.000  0.000  0.000  0.000  0.000  0.000  0.000  0.000  0.000  0.000  0.026
   12  0.002  0.018  0.000  0.005  0.000  0.000  0.000  0.000  0.000  0.000  0.000  0.000  0.000  0.000  0.000  0.000  0.026
   13  0.000  0.000  0.000  0.001  0.000  0.000  0.000  0.000  0.000  0.000  0.000  0.000  0.000  0.000  0.000  0.000  0.001
   14  0.000  0.000  0.000  0.001  0.000  0.000  0.000  0.000  0.000  0.000  0.000  0.000  0.000  0.000  0.000  0.000  0.001
   15  0.003  0.004  0.000  0.000  0.004  0.001  0.003  0.012  0.003  0.000  0.000  0.000  0.000  0.000  0.001  0.000  0.032
   16  0.003  0.004  0.000  0.000  0.004  0.001  0.003  0.012  0.003  0.000  0.000  0.000  0.000  0.000  0.001  0.000  0.032
   17  0.003  0.004  0.000  0.000  0.004  0.001  0.003  0.012  0.003  0.000  0.000  0.000  0.000  0.000  0.001  0.000  0.032
   18  0.003  0.004  0.000  0.000  0.004  0.001  0.003  0.012  0.003  0.000  0.000  0.000  0.000  0.000  0.001  0.000  0.032
   19  0.000  0.000  0.000  0.000  0.274  0.028  0.000  0.000  0.000  0.000  0.000  0.000  0.000  0.000  0.000  0.000  0.302
   20  0.000  0.000  0.000  0.000  0.274  0.028  0.000  0.000  0.000  0.000  0.000  0.000  0.000  0.000  0.000  0.000  0.302
tot    0.027  0.156  0.005  0.060  0.566  0.060  0.013  0.048  0.012  0.000  0.001  0.000  0.000  0.000  0.003  0.000  0.951
```

In LAK, on a 5×4×4 mesh, the highest filled level is at 2.7161 eV. The settings and the last cycles are below, and then, as a sample of VASP's projections, those of the highest filled band at the first k-point. The atoms are 12 O, 2 K, 4 V, 2 Ag, in that order.

```
ENCUT = 500
ISMEAR = 0
SIGMA = 0.03
METAGGA = LAK
LORBIT = 1
RWIGS = 0.85 1.45 1.45 1.45

       N       E                     dE             d eps       ncg     rms          rms(c)
DAV:  10    -0.570758376669E+02   -0.25712E-04   -0.10292E-04  6192   0.967E-02    0.898E-03
DAV:  11    -0.570758505217E+02   -0.12855E-04   -0.20882E-05  4608   0.733E-02
   1 F= -.57075851E+02 E0= -.57075851E+02  d E =-.706734E-19

band    90 # energy    2.67764755 # occ.  2.00000000
ion      s     py     pz     px    dxy    dyz    dz2    dxz  x2-y2  fy3x2   fxyz   fyz2    fz3   fxz2   fzx2    fx3    tot
    1  0.000  0.002  0.000  0.002  0.000  0.000  0.000  0.000  0.000  0.000  0.000  0.000  0.000  0.000  0.000  0.000  0.005
    2  0.000  0.002  0.000  0.002  0.000  0.000  0.000  0.000  0.000  0.000  0.000  0.000  0.000  0.000  0.000  0.000  0.005
    3  0.000  0.002  0.000  0.002  0.000  0.000  0.000  0.000  0.000  0.000  0.000  0.000  0.000  0.000  0.000  0.000  0.005
    4  0.000  0.002  0.000  0.002  0.000  0.000  0.000  0.000  0.000  0.000  0.000  0.000  0.000  0.000  0.000  0.000  0.005
    5  0.001  0.015  0.000  0.007  0.000  0.000  0.000  0.000  0.000  0.000  0.000  0.000  0.000  0.000  0.000  0.000  0.023
    6  0.001  0.015  0.000  0.007  0.000  0.000  0.000  0.000  0.000  0.000  0.000  0.000  0.000  0.000  0.000  0.000  0.023
    7  0.001  0.015  0.000  0.007  0.000  0.000  0.000  0.000  0.000  0.000  0.000  0.000  0.000  0.000  0.000  0.000  0.023
    8  0.001  0.015  0.000  0.007  0.000  0.000  0.000  0.000  0.000  0.000  0.000  0.000  0.000  0.000  0.000  0.000  0.023
    9  0.002  0.017  0.000  0.005  0.000  0.000  0.000  0.000  0.000  0.000  0.000  0.000  0.000  0.000  0.000  0.000  0.024
   10  0.002  0.017  0.000  0.005  0.000  0.000  0.000  0.000  0.000  0.000  0.000  0.000  0.000  0.000  0.000  0.000  0.024
   11  0.002  0.017  0.000  0.005  0.000  0.000  0.000  0.000  0.000  0.000  0.000  0.000  0.000  0.000  0.000  0.000  0.024
   12  0.002  0.017  0.000  0.005  0.000  0.000  0.000  0.000  0.000  0.000  0.000  0.000  0.000  0.000  0.000  0.000  0.024
   13  0.000  0.000  0.000  0.001  0.000  0.000  0.000  0.000  0.000  0.000  0.000  0.000  0.000  0.000  0.000  0.000  0.001
   14  0.000  0.000  0.000  0.001  0.000  0.000  0.000  0.000  0.000  0.000  0.000  0.000  0.000  0.000  0.000  0.000  0.001
   15  0.003  0.004  0.000  0.000  0.004  0.001  0.003  0.011  0.003  0.000  0.000  0.000  0.000  0.000  0.001  0.000  0.031
   16  0.003  0.004  0.000  0.000  0.004  0.001  0.003  0.011  0.003  0.000  0.000  0.000  0.000  0.000  0.001  0.000  0.031
   17  0.003  0.004  0.000  0.000  0.004  0.001  0.003  0.011  0.003  0.000  0.000  0.000  0.000  0.000  0.001  0.000  0.031
   18  0.003  0.004  0.000  0.000  0.004  0.001  0.003  0.011  0.003  0.000  0.000  0.000  0.000  0.000  0.001  0.000  0.031
   19  0.000  0.000  0.000  0.000  0.281  0.027  0.000  0.000  0.000  0.000  0.000  0.000  0.000  0.000  0.000  0.000  0.308
   20  0.000  0.000  0.000  0.000  0.281  0.027  0.000  0.000  0.000  0.000  0.000  0.000  0.000  0.000  0.000  0.000  0.308
tot    0.026  0.150  0.005  0.058  0.579  0.059  0.013  0.045  0.011  0.000  0.001  0.000  0.000  0.000  0.003  0.000  0.951
```

The filled states of r²SCAN, per eV and atom, summed from VASP's projections with a Gaussian of standard deviation 0.15 eV, and the two spectra in barns per eV and atom, are below. Rows with next to no filled states are left out.

| Binding energy (eV) | O s | O p | K s | K p | V s | V p | V d | V f | Ag s | Ag p | Ag d | At 1.5 keV | At 6 keV |
| --- | --- | --- | --- | --- | --- | --- | --- | --- | --- | --- | --- | --- | --- |
| -0.4 | 0.000 | 0.001 | 0.000 | 0.000 | 0.000 | 0.000 | 0.000 | 0.000 | 0.000 | 0.000 | 0.003 | 92.4 | 1.08 |
| -0.2 | 0.001 | 0.022 | 0.000 | 0.000 | 0.001 | 0.001 | 0.010 | 0.001 | 0.000 | 0.000 | 0.070 | 317 | 3.69 |
| 0.0 | 0.006 | 0.106 | 0.000 | 0.000 | 0.004 | 0.007 | 0.051 | 0.005 | 0.000 | 0.000 | 0.340 | 642 | 7.47 |
| 0.2 | 0.009 | 0.140 | 0.000 | 0.000 | 0.004 | 0.010 | 0.080 | 0.006 | 0.000 | 0.000 | 0.490 | 794 | 9.22 |
| 0.4 | 0.005 | 0.073 | 0.000 | 0.000 | 0.001 | 0.005 | 0.052 | 0.003 | 0.000 | 0.000 | 0.293 | 640 | 7.41 |
| 0.6 | 0.001 | 0.021 | 0.000 | 0.000 | 0.000 | 0.001 | 0.011 | 0.001 | 0.000 | 0.000 | 0.077 | 475 | 5.49 |
| 0.8 | 0.000 | 0.067 | 0.000 | 0.000 | 0.000 | 0.004 | 0.006 | 0.004 | 0.000 | 0.000 | 0.186 | 645 | 7.44 |
| 1.0 | 0.001 | 0.155 | 0.000 | 0.001 | 0.001 | 0.009 | 0.020 | 0.009 | 0.001 | 0.000 | 0.546 | 1060 | 12.2 |
| 1.2 | 0.001 | 0.172 | 0.000 | 0.000 | 0.002 | 0.010 | 0.032 | 0.010 | 0.001 | 0.000 | 0.782 | 1250 | 14.4 |
| 1.4 | 0.001 | 0.112 | 0.000 | 0.000 | 0.001 | 0.006 | 0.022 | 0.006 | 0.000 | 0.000 | 0.466 | 971 | 11.2 |
| 1.6 | 0.001 | 0.182 | 0.000 | 0.001 | 0.001 | 0.008 | 0.011 | 0.011 | 0.000 | 0.001 | 0.114 | 549 | 6.31 |
| 1.8 | 0.001 | 0.431 | 0.000 | 0.002 | 0.001 | 0.018 | 0.018 | 0.027 | 0.001 | 0.001 | 0.097 | 351 | 4 |
| 2.0 | 0.002 | 0.553 | 0.000 | 0.002 | 0.003 | 0.023 | 0.025 | 0.034 | 0.001 | 0.002 | 0.139 | 336 | 3.83 |
| 2.2 | 0.002 | 0.539 | 0.000 | 0.002 | 0.004 | 0.025 | 0.029 | 0.032 | 0.001 | 0.003 | 0.138 | 329 | 3.78 |
| 2.4 | 0.002 | 0.430 | 0.000 | 0.001 | 0.005 | 0.023 | 0.032 | 0.024 | 0.001 | 0.003 | 0.098 | 275 | 3.24 |
| 2.6 | 0.002 | 0.373 | 0.000 | 0.001 | 0.009 | 0.023 | 0.039 | 0.018 | 0.001 | 0.004 | 0.054 | 216 | 2.68 |
| 2.8 | 0.003 | 0.446 | 0.000 | 0.001 | 0.014 | 0.034 | 0.055 | 0.019 | 0.002 | 0.006 | 0.047 | 191 | 2.5 |
| 3.0 | 0.003 | 0.417 | 0.000 | 0.002 | 0.014 | 0.039 | 0.059 | 0.014 | 0.003 | 0.005 | 0.044 | 196 | 2.62 |
| 3.2 | 0.003 | 0.440 | 0.000 | 0.003 | 0.013 | 0.046 | 0.081 | 0.011 | 0.004 | 0.005 | 0.057 | 219 | 2.92 |
| 3.4 | 0.003 | 0.468 | 0.000 | 0.004 | 0.014 | 0.046 | 0.108 | 0.011 | 0.005 | 0.005 | 0.070 | 247 | 3.31 |
| 3.6 | 0.003 | 0.482 | 0.000 | 0.004 | 0.022 | 0.041 | 0.141 | 0.012 | 0.004 | 0.006 | 0.071 | 274 | 3.74 |
| 3.8 | 0.003 | 0.537 | 0.000 | 0.004 | 0.033 | 0.039 | 0.181 | 0.015 | 0.005 | 0.006 | 0.081 | 302 | 4.17 |
| 4.0 | 0.003 | 0.548 | 0.001 | 0.005 | 0.035 | 0.031 | 0.222 | 0.015 | 0.005 | 0.005 | 0.092 | 321 | 4.36 |
| 4.2 | 0.004 | 0.542 | 0.001 | 0.006 | 0.030 | 0.024 | 0.262 | 0.015 | 0.004 | 0.006 | 0.095 | 315 | 4.13 |
| 4.4 | 0.003 | 0.513 | 0.001 | 0.005 | 0.019 | 0.018 | 0.281 | 0.013 | 0.003 | 0.006 | 0.074 | 278 | 3.52 |
| 4.6 | 0.002 | 0.493 | 0.001 | 0.004 | 0.012 | 0.014 | 0.290 | 0.011 | 0.006 | 0.005 | 0.052 | 225 | 2.88 |
| 4.8 | 0.001 | 0.401 | 0.002 | 0.003 | 0.011 | 0.011 | 0.239 | 0.009 | 0.012 | 0.003 | 0.029 | 178 | 2.5 |
| 5.0 | 0.001 | 0.369 | 0.001 | 0.002 | 0.025 | 0.020 | 0.229 | 0.014 | 0.013 | 0.002 | 0.011 | 155 | 2.43 |
| 5.2 | 0.000 | 0.560 | 0.000 | 0.001 | 0.051 | 0.048 | 0.376 | 0.027 | 0.007 | 0.001 | 0.007 | 141 | 2.27 |
| 5.4 | 0.000 | 0.340 | 0.000 | 0.000 | 0.026 | 0.032 | 0.245 | 0.017 | 0.002 | 0.000 | 0.004 | 99.6 | 1.54 |
| 5.6 | 0.000 | 0.046 | 0.000 | 0.000 | 0.003 | 0.005 | 0.035 | 0.002 | 0.000 | 0.000 | 0.001 | 43.9 | 0.649 |
| 5.8 | 0.000 | 0.001 | 0.000 | 0.000 | 0.000 | 0.000 | 0.001 | 0.000 | 0.000 | 0.000 | 0.000 | 11.2 | 0.157 |
| 11.6 | 0.000 | 0.000 | 0.000 | 0.030 | 0.000 | 0.000 | 0.000 | 0.000 | 0.000 | 0.000 | 0.000 | 181 | 2.13 |
| 11.8 | 0.003 | 0.002 | 0.000 | 0.493 | 0.000 | 0.000 | 0.001 | 0.000 | 0.000 | 0.000 | 0.000 | 485 | 5.7 |
| 12.0 | 0.007 | 0.006 | 0.000 | 1.429 | 0.001 | 0.001 | 0.003 | 0.000 | 0.000 | 0.000 | 0.000 | 705 | 8.29 |
| 12.2 | 0.003 | 0.003 | 0.000 | 0.731 | 0.000 | 0.000 | 0.001 | 0.000 | 0.000 | 0.000 | 0.000 | 557 | 6.54 |
| 12.4 | 0.000 | 0.000 | 0.000 | 0.066 | 0.000 | 0.000 | 0.000 | 0.000 | 0.000 | 0.000 | 0.000 | 239 | 2.8 |
| 12.6 | 0.000 | 0.000 | 0.000 | 0.001 | 0.000 | 0.000 | 0.000 | 0.000 | 0.000 | 0.000 | 0.000 | 55.5 | 0.652 |
| 17.4 | 0.017 | 0.000 | 0.000 | 0.000 | 0.000 | 0.002 | 0.002 | 0.000 | 0.000 | 0.000 | 0.000 | 151 | 2.91 |
| 17.6 | 0.272 | 0.001 | 0.000 | 0.001 | 0.003 | 0.031 | 0.037 | 0.007 | 0.000 | 0.001 | 0.001 | 436 | 8.44 |
| 17.8 | 0.822 | 0.003 | 0.000 | 0.002 | 0.011 | 0.091 | 0.109 | 0.022 | 0.001 | 0.002 | 0.003 | 765 | 14.9 |
| 18.0 | 0.856 | 0.004 | 0.000 | 0.002 | 0.031 | 0.080 | 0.099 | 0.030 | 0.001 | 0.003 | 0.003 | 889 | 17.5 |
| 18.2 | 0.726 | 0.003 | 0.000 | 0.002 | 0.039 | 0.059 | 0.074 | 0.029 | 0.002 | 0.002 | 0.003 | 730 | 14.5 |
| 18.4 | 0.221 | 0.001 | 0.000 | 0.001 | 0.011 | 0.018 | 0.023 | 0.009 | 0.001 | 0.001 | 0.001 | 465 | 9.28 |
| 18.6 | 0.165 | 0.000 | 0.000 | 0.000 | 0.004 | 0.016 | 0.019 | 0.005 | 0.000 | 0.000 | 0.000 | 364 | 7.27 |
| 18.8 | 0.439 | 0.001 | 0.000 | 0.001 | 0.021 | 0.037 | 0.043 | 0.016 | 0.000 | 0.000 | 0.000 | 443 | 8.95 |
| 19.0 | 0.514 | 0.002 | 0.000 | 0.001 | 0.048 | 0.030 | 0.033 | 0.026 | 0.000 | 0.000 | 0.000 | 469 | 9.66 |
| 19.2 | 0.287 | 0.001 | 0.000 | 0.001 | 0.036 | 0.012 | 0.012 | 0.017 | 0.000 | 0.000 | 0.000 | 333 | 6.96 |
| 19.4 | 0.048 | 0.000 | 0.000 | 0.000 | 0.007 | 0.002 | 0.002 | 0.003 | 0.000 | 0.000 | 0.000 | 148 | 3.12 |
| 19.6 | 0.002 | 0.000 | 0.000 | 0.000 | 0.000 | 0.000 | 0.000 | 0.000 | 0.000 | 0.000 | 0.000 | 39.3 | 0.838 |
| 28.8 | 0.000 | 0.000 | 0.004 | 0.000 | 0.000 | 0.000 | 0.000 | 0.000 | 0.000 | 0.000 | 0.000 | 104 | 4.13 |
| 29.0 | 0.000 | 0.000 | 0.101 | 0.000 | 0.000 | 0.000 | 0.000 | 0.000 | 0.000 | 0.000 | 0.000 | 323 | 12.9 |
| 29.2 | 0.000 | 0.000 | 0.452 | 0.000 | 0.000 | 0.000 | 0.000 | 0.000 | 0.000 | 0.000 | 0.000 | 544 | 21.6 |
| 29.4 | 0.000 | 0.000 | 0.342 | 0.000 | 0.000 | 0.000 | 0.000 | 0.000 | 0.000 | 0.000 | 0.000 | 493 | 19.6 |
| 29.6 | 0.000 | 0.000 | 0.044 | 0.000 | 0.000 | 0.000 | 0.000 | 0.000 | 0.000 | 0.000 | 0.000 | 242 | 9.62 |
| 29.8 | 0.000 | 0.000 | 0.001 | 0.000 | 0.000 | 0.000 | 0.000 | 0.000 | 0.000 | 0.000 | 0.000 | 64 | 2.55 |

The peaks at 1.5 keV are below. A peak's place in LAK is the energy that has the same share of the electrons above it.

| Phase | Binding energy (eV) | In LAK (eV) | Height (b/eV per atom) | Made of |
| --- | --- | --- | --- | --- |
| KV2AgO6 | 0.2 ± <0.1 | 0.2 | 794 | Ag d 96% |
| KV2AgO6 | 1.2 ± <0.1 | 1.2 | 1250 | Ag d 98% |
| KV2AgO6 | 4.1 ± <0.1 | 4.1 | 322 | Ag d 59%, O p 14%, V d 11% |
| KV2AgO6 | 12.0 ± 0.2 | 12.2 | 705 | K p 99% |
| KV2AgO6 | 18.0 ± 0.5 | 18.5 | 889 | O s 91% |
| KV2AgO6 | 18.9 ± 0.6 | 19.5 | 476 | O s 91% |
| KV2AgO6 | 29.3 ± 0.5 | 29.8 | 559 | K s 100% |

### RbV3O8, a competing phase

In r²SCAN, on a 6×4×4 mesh, the highest filled level is at 1.6013 eV. The settings and the last cycles are below, and then, as a sample of VASP's projections, those of the highest filled band at the first k-point. The atoms are 16 O, 6 V, 2 Rb, in that order.

```
ENCUT = 500
ISMEAR = 0
SIGMA = 0.03
METAGGA = R2SCAN
LORBIT = 1
RWIGS = 0.85 1.45 1.45

       N       E                     dE             d eps       ncg     rms          rms(c)
DAV:  12    -0.286040162421E+03    0.46290E-04   -0.19564E-04 12032   0.171E-01    0.353E-01
DAV:  13    -0.286040166566E+03   -0.41459E-05   -0.19439E-04 11816   0.930E-02
   1 F= -.28604017E+03 E0= -.28604017E+03  d E =-.183296E-64

band    96 # energy    1.60125926 # occ.  2.00000000
ion      s     py     pz     px    dxy    dyz    dz2    dxz  x2-y2  fy3x2   fxyz   fyz2    fz3   fxz2   fzx2    fx3    tot
    1  0.000  0.020  0.020  0.004  0.000  0.000  0.000  0.000  0.000  0.000  0.000  0.000  0.000  0.000  0.000  0.000  0.044
    2  0.000  0.020  0.020  0.004  0.000  0.000  0.000  0.000  0.000  0.000  0.000  0.000  0.000  0.000  0.000  0.000  0.044
    3  0.000  0.020  0.020  0.004  0.000  0.000  0.000  0.000  0.000  0.000  0.000  0.000  0.000  0.000  0.000  0.000  0.044
    4  0.000  0.020  0.020  0.004  0.000  0.000  0.000  0.000  0.000  0.000  0.000  0.000  0.000  0.000  0.000  0.000  0.044
    5  0.000  0.004  0.003  0.008  0.000  0.000  0.000  0.000  0.000  0.000  0.000  0.000  0.000  0.000  0.000  0.000  0.015
    6  0.000  0.004  0.003  0.008  0.000  0.000  0.000  0.000  0.000  0.000  0.000  0.000  0.000  0.000  0.000  0.000  0.015
    7  0.000  0.004  0.003  0.008  0.000  0.000  0.000  0.000  0.000  0.000  0.000  0.000  0.000  0.000  0.000  0.000  0.015
    8  0.000  0.004  0.003  0.008  0.000  0.000  0.000  0.000  0.000  0.000  0.000  0.000  0.000  0.000  0.000  0.000  0.015
    9  0.000  0.001  0.000  0.000  0.000  0.000  0.000  0.000  0.000  0.000  0.000  0.000  0.000  0.000  0.000  0.000  0.001
   10  0.000  0.001  0.000  0.000  0.000  0.000  0.000  0.000  0.000  0.000  0.000  0.000  0.000  0.000  0.000  0.000  0.001
   11  0.000  0.002  0.000  0.000  0.000  0.000  0.000  0.000  0.000  0.000  0.000  0.000  0.000  0.000  0.000  0.000  0.003
   12  0.000  0.002  0.000  0.000  0.000  0.000  0.000  0.000  0.000  0.000  0.000  0.000  0.000  0.000  0.000  0.000  0.003
   13  0.000  0.056  0.013  0.045  0.000  0.000  0.000  0.000  0.000  0.000  0.000  0.000  0.000  0.000  0.000  0.000  0.115
   14  0.000  0.056  0.013  0.045  0.000  0.000  0.000  0.000  0.000  0.000  0.000  0.000  0.000  0.000  0.000  0.000  0.115
   15  0.000  0.056  0.013  0.045  0.000  0.000  0.000  0.000  0.000  0.000  0.000  0.000  0.000  0.000  0.000  0.000  0.115
   16  0.000  0.056  0.013  0.045  0.000  0.000  0.000  0.000  0.000  0.000  0.000  0.000  0.000  0.000  0.000  0.000  0.115
   17  0.000  0.000  0.001  0.000  0.007  0.002  0.000  0.001  0.003  0.000  0.000  0.000  0.001  0.002  0.002  0.000  0.019
   18  0.000  0.000  0.001  0.000  0.007  0.002  0.000  0.001  0.003  0.000  0.000  0.000  0.001  0.002  0.002  0.000  0.019
   19  0.000  0.000  0.001  0.000  0.007  0.002  0.000  0.001  0.003  0.000  0.000  0.000  0.001  0.002  0.002  0.000  0.019
   20  0.000  0.000  0.001  0.000  0.007  0.002  0.000  0.001  0.003  0.000  0.000  0.000  0.001  0.002  0.002  0.000  0.019
   21  0.000  0.000  0.000  0.000  0.002  0.000  0.000  0.000  0.000  0.002  0.000  0.000  0.000  0.000  0.000  0.000  0.004
   22  0.000  0.000  0.000  0.000  0.002  0.000  0.000  0.000  0.000  0.002  0.000  0.000  0.000  0.000  0.000  0.000  0.004
   23 -0.000  0.000  0.000  0.000  0.000  0.000  0.000  0.000  0.000  0.000  0.000  0.000  0.000  0.000  0.000  0.000  0.000
   24 -0.000  0.000  0.000  0.000  0.000  0.000  0.000  0.000  0.000  0.000  0.000  0.000  0.000  0.000  0.000  0.000  0.000
tot    0.001  0.326  0.150  0.230  0.030  0.010  0.000  0.004  0.011  0.004  0.001  0.002  0.002  0.010  0.006  0.001  0.789
```

In LAK, on a 6×4×4 mesh, the highest filled level is at 1.7056 eV. The settings and the last cycles are below, and then, as a sample of VASP's projections, those of the highest filled band at the first k-point. The atoms are 16 O, 6 V, 2 Rb, in that order.

```
ENCUT = 500
ISMEAR = 0
SIGMA = 0.03
METAGGA = LAK
LORBIT = 1
RWIGS = 0.85 1.45 1.45

       N       E                     dE             d eps       ncg     rms          rms(c)
DAV:  18    -0.120876339601E+03    0.73977E-04   -0.21337E-04 11744   0.929E-02    0.471E-02
DAV:  19    -0.120876346055E+03   -0.64537E-05   -0.84801E-05  8448   0.766E-02
   1 F= -.12087635E+03 E0= -.12087635E+03  d E =-.574009E-59

band    96 # energy    1.70558127 # occ.  2.00000000
ion      s     py     pz     px    dxy    dyz    dz2    dxz  x2-y2  fy3x2   fxyz   fyz2    fz3   fxz2   fzx2    fx3    tot
    1  0.000  0.021  0.021  0.004  0.000  0.000  0.000  0.000  0.000  0.000  0.000  0.000  0.000  0.000  0.000  0.000  0.046
    2  0.000  0.021  0.021  0.004  0.000  0.000  0.000  0.000  0.000  0.000  0.000  0.000  0.000  0.000  0.000  0.000  0.046
    3  0.000  0.021  0.021  0.004  0.000  0.000  0.000  0.000  0.000  0.000  0.000  0.000  0.000  0.000  0.000  0.000  0.046
    4  0.000  0.021  0.021  0.004  0.000  0.000  0.000  0.000  0.000  0.000  0.000  0.000  0.000  0.000  0.000  0.000  0.046
    5  0.000  0.004  0.003  0.008  0.000  0.000  0.000  0.000  0.000  0.000  0.000  0.000  0.000  0.000  0.000  0.000  0.014
    6  0.000  0.004  0.003  0.008  0.000  0.000  0.000  0.000  0.000  0.000  0.000  0.000  0.000  0.000  0.000  0.000  0.014
    7  0.000  0.004  0.003  0.008  0.000  0.000  0.000  0.000  0.000  0.000  0.000  0.000  0.000  0.000  0.000  0.000  0.014
    8  0.000  0.004  0.003  0.008  0.000  0.000  0.000  0.000  0.000  0.000  0.000  0.000  0.000  0.000  0.000  0.000  0.014
    9  0.000  0.001  0.000  0.000  0.000  0.000  0.000  0.000  0.000  0.000  0.000  0.000  0.000  0.000  0.000  0.000  0.001
   10  0.000  0.001  0.000  0.000  0.000  0.000  0.000  0.000  0.000  0.000  0.000  0.000  0.000  0.000  0.000  0.000  0.001
   11  0.000  0.002  0.000  0.000  0.000  0.000  0.000  0.000  0.000  0.000  0.000  0.000  0.000  0.000  0.000  0.000  0.002
   12  0.000  0.002  0.000  0.000  0.000  0.000  0.000  0.000  0.000  0.000  0.000  0.000  0.000  0.000  0.000  0.000  0.002
   13  0.000  0.055  0.013  0.045  0.000  0.000  0.000  0.000  0.000  0.000  0.000  0.000  0.000  0.000  0.000  0.000  0.113
   14  0.000  0.055  0.013  0.045  0.000  0.000  0.000  0.000  0.000  0.000  0.000  0.000  0.000  0.000  0.000  0.000  0.113
   15  0.000  0.055  0.013  0.045  0.000  0.000  0.000  0.000  0.000  0.000  0.000  0.000  0.000  0.000  0.000  0.000  0.113
   16  0.000  0.055  0.013  0.045  0.000  0.000  0.000  0.000  0.000  0.000  0.000  0.000  0.000  0.000  0.000  0.000  0.113
   17  0.000  0.000  0.001  0.000  0.007  0.002  0.000  0.001  0.003  0.000  0.000  0.000  0.001  0.003  0.002  0.000  0.019
   18  0.000  0.000  0.001  0.000  0.007  0.002  0.000  0.001  0.003  0.000  0.000  0.000  0.001  0.003  0.002  0.000  0.019
   19  0.000  0.000  0.001  0.000  0.007  0.002  0.000  0.001  0.003  0.000  0.000  0.000  0.001  0.003  0.002  0.000  0.019
   20  0.000  0.000  0.001  0.000  0.007  0.002  0.000  0.001  0.003  0.000  0.000  0.000  0.001  0.003  0.002  0.000  0.019
   21  0.000  0.000  0.000  0.000  0.001  0.000  0.000  0.000  0.000  0.002  0.000  0.000  0.000  0.000  0.000  0.000  0.004
   22  0.000  0.000  0.000  0.000  0.001  0.000  0.000  0.000  0.000  0.002  0.000  0.000  0.000  0.000  0.000  0.000  0.004
   23  0.000  0.000  0.000  0.000  0.000  0.000  0.000  0.000  0.000  0.000  0.000  0.000  0.000  0.000  0.000  0.000  0.000
   24  0.000  0.000  0.000  0.000  0.000  0.000  0.000  0.000  0.000  0.000  0.000  0.000  0.000  0.000  0.000  0.000  0.000
tot    0.001  0.327  0.151  0.227  0.030  0.009  0.000  0.004  0.011  0.004  0.001  0.002  0.002  0.010  0.006  0.001  0.787
```

The filled states of r²SCAN, per eV and atom, summed from VASP's projections with a Gaussian of standard deviation 0.15 eV, and the two spectra in barns per eV and atom, are below. Rows with next to no filled states are left out.

| Binding energy (eV) | O s | O p | V s | V p | V d | V f | Rb s | Rb p | At 1.5 keV | At 6 keV |
| --- | --- | --- | --- | --- | --- | --- | --- | --- | --- | --- |
| -0.4 | 0.000 | 0.001 | 0.000 | 0.000 | 0.000 | 0.000 | 0.000 | 0.000 | 2.39 | 0.0174 |
| -0.2 | 0.000 | 0.032 | 0.000 | 0.000 | 0.002 | 0.002 | 0.000 | 0.000 | 9.69 | 0.0733 |
| 0.0 | 0.000 | 0.209 | 0.001 | 0.003 | 0.011 | 0.012 | 0.000 | 0.000 | 24.8 | 0.198 |
| 0.2 | 0.001 | 0.420 | 0.001 | 0.010 | 0.021 | 0.027 | 0.000 | 0.001 | 45.2 | 0.391 |
| 0.4 | 0.002 | 0.501 | 0.002 | 0.022 | 0.030 | 0.033 | 0.000 | 0.001 | 67.3 | 0.64 |
| 0.6 | 0.003 | 0.675 | 0.004 | 0.042 | 0.054 | 0.042 | 0.000 | 0.002 | 86.4 | 0.893 |
| 0.8 | 0.004 | 0.685 | 0.006 | 0.043 | 0.067 | 0.042 | 0.000 | 0.003 | 91.9 | 1.02 |
| 1.0 | 0.004 | 0.515 | 0.008 | 0.029 | 0.061 | 0.032 | 0.000 | 0.002 | 82.4 | 0.966 |
| 1.2 | 0.003 | 0.355 | 0.007 | 0.020 | 0.056 | 0.021 | 0.000 | 0.001 | 73.2 | 0.922 |
| 1.4 | 0.002 | 0.364 | 0.012 | 0.026 | 0.076 | 0.022 | 0.000 | 0.001 | 80.5 | 1.11 |
| 1.6 | 0.004 | 0.495 | 0.023 | 0.042 | 0.113 | 0.029 | 0.000 | 0.002 | 103 | 1.54 |
| 1.8 | 0.006 | 0.588 | 0.033 | 0.052 | 0.154 | 0.032 | 0.000 | 0.003 | 127 | 1.97 |
| 2.0 | 0.008 | 0.611 | 0.037 | 0.053 | 0.186 | 0.030 | 0.000 | 0.004 | 140 | 2.19 |
| 2.2 | 0.008 | 0.578 | 0.034 | 0.049 | 0.204 | 0.026 | 0.000 | 0.005 | 140 | 2.16 |
| 2.4 | 0.008 | 0.512 | 0.026 | 0.042 | 0.212 | 0.022 | 0.000 | 0.006 | 133 | 1.97 |
| 2.6 | 0.008 | 0.480 | 0.020 | 0.038 | 0.225 | 0.019 | 0.000 | 0.006 | 123 | 1.73 |
| 2.8 | 0.007 | 0.426 | 0.016 | 0.030 | 0.218 | 0.016 | 0.000 | 0.005 | 114 | 1.53 |
| 3.0 | 0.006 | 0.409 | 0.015 | 0.027 | 0.221 | 0.014 | 0.000 | 0.005 | 110 | 1.44 |
| 3.2 | 0.006 | 0.440 | 0.016 | 0.035 | 0.239 | 0.014 | 0.000 | 0.005 | 110 | 1.42 |
| 3.4 | 0.005 | 0.391 | 0.015 | 0.035 | 0.220 | 0.011 | 0.000 | 0.005 | 106 | 1.37 |
| 3.6 | 0.004 | 0.360 | 0.015 | 0.033 | 0.215 | 0.010 | 0.000 | 0.005 | 99.1 | 1.28 |
| 3.8 | 0.003 | 0.330 | 0.014 | 0.027 | 0.214 | 0.008 | 0.000 | 0.004 | 90.6 | 1.15 |
| 4.0 | 0.002 | 0.282 | 0.010 | 0.019 | 0.193 | 0.006 | 0.000 | 0.004 | 83.5 | 1.03 |
| 4.2 | 0.002 | 0.304 | 0.011 | 0.019 | 0.209 | 0.005 | 0.000 | 0.004 | 80.9 | 0.991 |
| 4.4 | 0.002 | 0.309 | 0.013 | 0.018 | 0.210 | 0.006 | 0.000 | 0.003 | 80 | 1.05 |
| 4.6 | 0.002 | 0.277 | 0.021 | 0.017 | 0.179 | 0.005 | 0.000 | 0.003 | 77 | 1.15 |
| 4.8 | 0.001 | 0.229 | 0.026 | 0.017 | 0.144 | 0.005 | 0.000 | 0.001 | 70.4 | 1.2 |
| 5.0 | 0.001 | 0.213 | 0.030 | 0.019 | 0.121 | 0.006 | 0.000 | 0.001 | 56.4 | 1.06 |
| 5.2 | 0.001 | 0.086 | 0.015 | 0.008 | 0.045 | 0.003 | 0.000 | 0.000 | 33.4 | 0.665 |
| 5.4 | 0.000 | 0.008 | 0.002 | 0.001 | 0.004 | 0.000 | 0.000 | 0.000 | 12.6 | 0.262 |
| 7.4 | 0.000 | 0.000 | 0.000 | 0.000 | 0.000 | 0.000 | 0.000 | 0.015 | 192 | 5.64 |
| 7.6 | 0.001 | 0.003 | 0.000 | 0.000 | 0.001 | 0.000 | 0.000 | 0.267 | 562 | 16.5 |
| 7.8 | 0.002 | 0.012 | 0.001 | 0.001 | 0.005 | 0.001 | 0.000 | 0.956 | 917 | 26.9 |
| 8.0 | 0.002 | 0.009 | 0.001 | 0.001 | 0.004 | 0.000 | 0.000 | 0.748 | 836 | 24.6 |
| 8.2 | 0.000 | 0.002 | 0.000 | 0.000 | 0.001 | 0.000 | 0.000 | 0.131 | 426 | 12.5 |
| 8.4 | 0.000 | 0.000 | 0.000 | 0.000 | 0.000 | 0.000 | 0.000 | 0.005 | 122 | 3.58 |
| 16.2 | 0.003 | 0.000 | 0.000 | 0.000 | 0.000 | 0.000 | 0.000 | 0.000 | 60.2 | 1.18 |
| 16.4 | 0.079 | 0.001 | 0.003 | 0.010 | 0.012 | 0.003 | 0.000 | 0.000 | 213 | 4.17 |
| 16.6 | 0.442 | 0.003 | 0.016 | 0.054 | 0.070 | 0.018 | 0.000 | 0.000 | 444 | 8.69 |
| 16.8 | 0.579 | 0.004 | 0.020 | 0.070 | 0.089 | 0.024 | 0.000 | 0.000 | 625 | 12.2 |
| 17.0 | 0.508 | 0.003 | 0.013 | 0.054 | 0.057 | 0.021 | 0.000 | 0.000 | 767 | 15 |
| 17.2 | 0.916 | 0.004 | 0.021 | 0.088 | 0.097 | 0.037 | 0.000 | 0.000 | 910 | 17.8 |
| 17.4 | 0.916 | 0.005 | 0.026 | 0.080 | 0.110 | 0.034 | 0.000 | 0.000 | 881 | 17.3 |
| 17.6 | 0.485 | 0.003 | 0.024 | 0.037 | 0.051 | 0.018 | 0.000 | 0.000 | 635 | 12.6 |
| 17.8 | 0.234 | 0.001 | 0.020 | 0.016 | 0.016 | 0.008 | 0.000 | 0.000 | 378 | 7.66 |
| 18.0 | 0.157 | 0.001 | 0.016 | 0.009 | 0.009 | 0.005 | 0.000 | 0.000 | 243 | 5.05 |
| 18.2 | 0.159 | 0.001 | 0.019 | 0.008 | 0.007 | 0.005 | 0.000 | 0.000 | 204 | 4.33 |
| 18.4 | 0.173 | 0.001 | 0.025 | 0.007 | 0.006 | 0.005 | 0.000 | 0.000 | 188 | 4.06 |
| 18.6 | 0.136 | 0.001 | 0.023 | 0.004 | 0.003 | 0.004 | 0.000 | 0.000 | 148 | 3.22 |
| 18.8 | 0.056 | 0.000 | 0.011 | 0.001 | 0.001 | 0.002 | 0.000 | 0.000 | 84.3 | 1.86 |
| 19.0 | 0.008 | 0.000 | 0.001 | 0.000 | 0.000 | 0.000 | 0.000 | 0.000 | 32 | 0.711 |
| 23.8 | 0.000 | 0.000 | 0.000 | 0.000 | 0.000 | 0.000 | 0.003 | 0.000 | 79.2 | 4.91 |
| 24.0 | 0.000 | 0.000 | 0.000 | 0.000 | 0.000 | 0.000 | 0.087 | 0.000 | 243 | 15.1 |
| 24.2 | 0.000 | 0.000 | 0.000 | 0.000 | 0.000 | 0.000 | 0.375 | 0.000 | 404 | 25 |
| 24.4 | 0.000 | 0.000 | 0.000 | 0.000 | 0.000 | 0.000 | 0.273 | 0.000 | 362 | 22.5 |
| 24.6 | 0.000 | 0.000 | 0.000 | 0.000 | 0.000 | 0.000 | 0.034 | 0.000 | 175 | 10.9 |
| 24.8 | 0.000 | 0.000 | 0.000 | 0.000 | 0.000 | 0.000 | 0.001 | 0.000 | 45.8 | 2.84 |

The peaks at 1.5 keV are below. A peak's place in LAK is the energy that has the same share of the electrons above it.

| Phase | Binding energy (eV) | In LAK (eV) | Height (b/eV per atom) | Made of |
| --- | --- | --- | --- | --- |
| RbV3O8 | 0.8 ± <0.1 | 0.8 | 91.9 | O p 54%, V p 22% |
| RbV3O8 | 2.1 ± <0.1 | 2.1 | 141 | O p 33%, V d 19%, V p 19%, V s 17% |
| RbV3O8 | 7.9 ± 0.1 | 8.0 | 941 | Rb p 100% |
| RbV3O8 | 17.3 ± 0.6 | 17.9 | 928 | O s 93% |
| RbV3O8 | 24.3 ± 0.1 | 24.4 | 413 | Rb s 100% |

### RbVO3, a competing phase

In r²SCAN, on a 5×5×3 mesh, the highest filled level is at 0.5109 eV. The settings and the last cycles are below, and then, as a sample of VASP's projections, those of the highest filled band at the first k-point. The atoms are 12 O, 4 V, 4 Rb, in that order.

```
ENCUT = 500
ISMEAR = 0
SIGMA = 0.03
METAGGA = R2SCAN
LORBIT = 1
RWIGS = 0.85 1.45 1.45

       N       E                     dE             d eps       ncg     rms          rms(c)
DAV:  11    -0.252207860191E+03    0.82455E-04   -0.19945E-04  5264   0.963E-02    0.217E-01
DAV:  12    -0.252207856233E+03    0.39579E-05   -0.18817E-05  2784   0.831E-02
   1 F= -.25220786E+03 E0= -.25220786E+03  d E =-.411193E-15

band    80 # energy    0.37617275 # occ.  2.00000000
ion      s     py     pz     px    dxy    dyz    dz2    dxz  x2-y2  fy3x2   fxyz   fyz2    fz3   fxz2   fzx2    fx3    tot
    1  0.000  0.029  0.034  0.000  0.000  0.000  0.000  0.000  0.000  0.000  0.000  0.000  0.000  0.000  0.000  0.000  0.063
    2  0.000  0.029  0.034  0.000  0.000  0.000  0.000  0.000  0.000  0.000  0.000  0.000  0.000  0.000  0.000  0.000  0.063
    3  0.000  0.029  0.034  0.000  0.000  0.000  0.000  0.000  0.000  0.000  0.000  0.000  0.000  0.000  0.000  0.000  0.063
    4  0.000  0.029  0.034  0.000  0.000  0.000  0.000  0.000  0.000  0.000  0.000  0.000  0.000  0.000  0.000  0.000  0.063
    5  0.000  0.000  0.097  0.000  0.000  0.000  0.000  0.000  0.000  0.000  0.000  0.000  0.000  0.000  0.000  0.000  0.097
    6  0.000  0.000  0.097  0.000  0.000  0.000  0.000  0.000  0.000  0.000  0.000  0.000  0.000  0.000  0.000  0.000  0.097
    7  0.000  0.000  0.097  0.000  0.000  0.000  0.000  0.000  0.000  0.000  0.000  0.000  0.000  0.000  0.000  0.000  0.097
    8  0.000  0.000  0.097  0.000  0.000  0.000  0.000  0.000  0.000  0.000  0.000  0.000  0.000  0.000  0.000  0.000  0.097
    9  0.000  0.000  0.015  0.000  0.000  0.000  0.000  0.000  0.000  0.000  0.000  0.000  0.000  0.000  0.000  0.000  0.015
   10  0.000  0.000  0.015  0.000  0.000  0.000  0.000  0.000  0.000  0.000  0.000  0.000  0.000  0.000  0.000  0.000  0.015
   11  0.000  0.000  0.015  0.000  0.000  0.000  0.000  0.000  0.000  0.000  0.000  0.000  0.000  0.000  0.000  0.000  0.015
   12  0.000  0.000  0.015  0.000  0.000  0.000  0.000  0.000  0.000  0.000  0.000  0.000  0.000  0.000  0.000  0.000  0.015
   13  0.000  0.000  0.004  0.000  0.000  0.005  0.000  0.001  0.000  0.000  0.000  0.000  0.010  0.000  0.002  0.000  0.023
   14  0.000  0.000  0.004  0.000  0.000  0.005  0.000  0.001  0.000  0.000  0.000  0.000  0.010  0.000  0.002  0.000  0.023
   15  0.000  0.000  0.004  0.000  0.000  0.005  0.000  0.001  0.000  0.000  0.000  0.000  0.010  0.000  0.002  0.000  0.023
   16  0.000  0.000  0.004  0.000  0.000  0.005  0.000  0.001  0.000  0.000  0.000  0.000  0.010  0.000  0.002  0.000  0.023
   17  0.000  0.000  0.000  0.000  0.000  0.000  0.000  0.000  0.000  0.000  0.000  0.000  0.000  0.000  0.000  0.000  0.000
   18 -0.000  0.000  0.000  0.000  0.000  0.000  0.000  0.000  0.000  0.000  0.000  0.000  0.000  0.000  0.000  0.000  0.000
   19 -0.000  0.000  0.000  0.000  0.000  0.000  0.000  0.000  0.000  0.000  0.000  0.000  0.000  0.000  0.000  0.000  0.000
   20 -0.000  0.000  0.000  0.000  0.000  0.000  0.000  0.000  0.000  0.000  0.000  0.000  0.000  0.000  0.000  0.000  0.000
tot    0.000  0.115  0.601  0.000  0.000  0.019  0.000  0.006  0.000  0.000  0.001  0.000  0.042  0.000  0.008  0.000  0.791
```

In LAK, on a 5×5×3 mesh, the highest filled level is at 0.5720 eV. The settings and the last cycles are below, and then, as a sample of VASP's projections, those of the highest filled band at the first k-point. The atoms are 12 O, 4 V, 4 Rb, in that order.

```
ENCUT = 500
ISMEAR = 0
SIGMA = 0.03
METAGGA = LAK
LORBIT = 1
RWIGS = 0.85 1.45 1.45

       N       E                     dE             d eps       ncg     rms          rms(c)
DAV:  15    -0.511398991457E+02    0.88511E-04   -0.74246E-05  3448   0.946E-02    0.213E-02
DAV:  16    -0.511398979585E+02    0.11872E-05   -0.20004E-05  2664   0.626E-02
   1 F= -.51139898E+02 E0= -.51139898E+02  d E =-.122724E-10

band    80 # energy    0.44943666 # occ.  2.00000000
ion      s     py     pz     px    dxy    dyz    dz2    dxz  x2-y2  fy3x2   fxyz   fyz2    fz3   fxz2   fzx2    fx3    tot
    1  0.000  0.028  0.033  0.000  0.000  0.000  0.000  0.000  0.000  0.000  0.000  0.000  0.000  0.000  0.000  0.000  0.061
    2  0.000  0.028  0.033  0.000  0.000  0.000  0.000  0.000  0.000  0.000  0.000  0.000  0.000  0.000  0.000  0.000  0.061
    3  0.000  0.028  0.033  0.000  0.000  0.000  0.000  0.000  0.000  0.000  0.000  0.000  0.000  0.000  0.000  0.000  0.061
    4  0.000  0.028  0.033  0.000  0.000  0.000  0.000  0.000  0.000  0.000  0.000  0.000  0.000  0.000  0.000  0.000  0.061
    5  0.000  0.000  0.098  0.000  0.000  0.000  0.000  0.000  0.000  0.000  0.000  0.000  0.000  0.000  0.000  0.000  0.098
    6  0.000  0.000  0.098  0.000  0.000  0.000  0.000  0.000  0.000  0.000  0.000  0.000  0.000  0.000  0.000  0.000  0.098
    7  0.000  0.000  0.098  0.000  0.000  0.000  0.000  0.000  0.000  0.000  0.000  0.000  0.000  0.000  0.000  0.000  0.098
    8  0.000  0.000  0.098  0.000  0.000  0.000  0.000  0.000  0.000  0.000  0.000  0.000  0.000  0.000  0.000  0.000  0.098
    9  0.000  0.000  0.015  0.000  0.000  0.000  0.000  0.000  0.000  0.000  0.000  0.000  0.000  0.000  0.000  0.000  0.015
   10  0.000  0.000  0.015  0.000  0.000  0.000  0.000  0.000  0.000  0.000  0.000  0.000  0.000  0.000  0.000  0.000  0.015
   11  0.000  0.000  0.015  0.000  0.000  0.000  0.000  0.000  0.000  0.000  0.000  0.000  0.000  0.000  0.000  0.000  0.015
   12  0.000  0.000  0.015  0.000  0.000  0.000  0.000  0.000  0.000  0.000  0.000  0.000  0.000  0.000  0.000  0.000  0.015
   13  0.000  0.000  0.004  0.000  0.000  0.005  0.000  0.001  0.000  0.000  0.000  0.000  0.010  0.000  0.002  0.000  0.023
   14  0.000  0.000  0.004  0.000  0.000  0.005  0.000  0.001  0.000  0.000  0.000  0.000  0.010  0.000  0.002  0.000  0.023
   15  0.000  0.000  0.004  0.000  0.000  0.005  0.000  0.001  0.000  0.000  0.000  0.000  0.010  0.000  0.002  0.000  0.023
   16  0.000  0.000  0.004  0.000  0.000  0.005  0.000  0.001  0.000  0.000  0.000  0.000  0.010  0.000  0.002  0.000  0.023
   17  0.000  0.000  0.000  0.000  0.000  0.000  0.000  0.000  0.000  0.000  0.000  0.000  0.000  0.000  0.000  0.000  0.000
   18  0.000  0.000  0.000  0.000  0.000  0.000  0.000  0.000  0.000  0.000  0.000  0.000  0.000  0.000  0.000  0.000  0.000
   19  0.000  0.000  0.000  0.000  0.000  0.000  0.000  0.000  0.000  0.000  0.000  0.000  0.000  0.000  0.000  0.000  0.000
   20  0.000  0.000  0.000  0.000  0.000  0.000  0.000  0.000  0.000  0.000  0.000  0.000  0.000  0.000  0.000  0.000  0.000
tot    0.000  0.112  0.601  0.000  0.000  0.019  0.000  0.006  0.000  0.000  0.001  0.000  0.042  0.000  0.008  0.000  0.790
```

The filled states of r²SCAN, per eV and atom, summed from VASP's projections with a Gaussian of standard deviation 0.15 eV, and the two spectra in barns per eV and atom, are below. Rows with next to no filled states are left out.

| Binding energy (eV) | O s | O p | V s | V p | V d | V f | Rb s | Rb p | At 1.5 keV | At 6 keV |
| --- | --- | --- | --- | --- | --- | --- | --- | --- | --- | --- |
| -0.4 | 0.000 | 0.003 | 0.000 | 0.000 | 0.000 | 0.000 | 0.000 | 0.000 | 6.09 | 0.0642 |
| -0.2 | 0.000 | 0.077 | 0.000 | 0.003 | 0.001 | 0.005 | 0.000 | 0.000 | 22.4 | 0.242 |
| 0.0 | 0.001 | 0.423 | 0.001 | 0.017 | 0.006 | 0.029 | 0.000 | 0.003 | 49.4 | 0.542 |
| 0.2 | 0.001 | 0.703 | 0.002 | 0.027 | 0.014 | 0.049 | 0.000 | 0.006 | 68.5 | 0.76 |
| 0.4 | 0.001 | 0.500 | 0.001 | 0.020 | 0.014 | 0.034 | 0.000 | 0.004 | 69.2 | 0.776 |
| 0.6 | 0.001 | 0.398 | 0.003 | 0.019 | 0.017 | 0.025 | 0.000 | 0.002 | 70.3 | 0.851 |
| 0.8 | 0.002 | 0.521 | 0.008 | 0.032 | 0.033 | 0.029 | 0.000 | 0.004 | 90.1 | 1.26 |
| 1.0 | 0.004 | 0.639 | 0.020 | 0.055 | 0.061 | 0.027 | 0.000 | 0.008 | 121 | 1.91 |
| 1.2 | 0.005 | 0.700 | 0.030 | 0.068 | 0.091 | 0.025 | 0.001 | 0.010 | 144 | 2.43 |
| 1.4 | 0.005 | 0.625 | 0.033 | 0.065 | 0.109 | 0.018 | 0.001 | 0.010 | 149 | 2.54 |
| 1.6 | 0.005 | 0.529 | 0.025 | 0.055 | 0.136 | 0.014 | 0.001 | 0.009 | 139 | 2.32 |
| 1.8 | 0.005 | 0.447 | 0.017 | 0.043 | 0.164 | 0.011 | 0.000 | 0.008 | 126 | 2 |
| 2.0 | 0.006 | 0.416 | 0.018 | 0.030 | 0.198 | 0.011 | 0.000 | 0.007 | 122 | 1.86 |
| 2.2 | 0.006 | 0.459 | 0.022 | 0.022 | 0.239 | 0.013 | 0.000 | 0.010 | 126 | 1.91 |
| 2.4 | 0.006 | 0.537 | 0.026 | 0.017 | 0.287 | 0.014 | 0.001 | 0.015 | 128 | 1.93 |
| 2.6 | 0.004 | 0.443 | 0.018 | 0.012 | 0.247 | 0.011 | 0.001 | 0.014 | 121 | 1.74 |
| 2.8 | 0.003 | 0.395 | 0.007 | 0.009 | 0.238 | 0.007 | 0.001 | 0.014 | 112 | 1.51 |
| 3.0 | 0.003 | 0.455 | 0.003 | 0.006 | 0.283 | 0.007 | 0.001 | 0.019 | 106 | 1.38 |
| 3.2 | 0.002 | 0.409 | 0.004 | 0.004 | 0.255 | 0.007 | 0.002 | 0.017 | 89.3 | 1.18 |
| 3.4 | 0.001 | 0.187 | 0.002 | 0.002 | 0.117 | 0.004 | 0.001 | 0.006 | 66 | 0.96 |
| 3.6 | 0.000 | 0.091 | 0.011 | 0.007 | 0.053 | 0.004 | 0.000 | 0.001 | 68.4 | 1.16 |
| 3.8 | 0.000 | 0.367 | 0.050 | 0.040 | 0.226 | 0.020 | 0.000 | 0.002 | 97.5 | 1.7 |
| 4.0 | 0.000 | 0.474 | 0.047 | 0.053 | 0.327 | 0.025 | 0.000 | 0.002 | 101 | 1.67 |
| 4.2 | 0.000 | 0.136 | 0.009 | 0.016 | 0.102 | 0.007 | 0.000 | 0.001 | 60.7 | 0.942 |
| 4.4 | 0.000 | 0.008 | 0.000 | 0.001 | 0.006 | 0.000 | 0.000 | 0.000 | 20.5 | 0.297 |
| 7.4 | 0.000 | 0.000 | 0.000 | 0.000 | 0.000 | 0.000 | 0.000 | 0.001 | 79.2 | 2.33 |
| 7.6 | 0.000 | 0.000 | 0.000 | 0.000 | 0.000 | 0.000 | 0.000 | 0.049 | 375 | 11 |
| 7.8 | 0.001 | 0.004 | 0.000 | 0.000 | 0.001 | 0.000 | 0.000 | 0.558 | 1040 | 30.6 |
| 8.0 | 0.004 | 0.013 | 0.001 | 0.001 | 0.005 | 0.001 | 0.000 | 1.558 | 1770 | 52.1 |
| 8.2 | 0.006 | 0.017 | 0.001 | 0.001 | 0.007 | 0.001 | 0.000 | 1.668 | 1940 | 56.9 |
| 8.4 | 0.004 | 0.011 | 0.000 | 0.001 | 0.005 | 0.001 | 0.000 | 1.026 | 1400 | 41.2 |
| 8.6 | 0.001 | 0.003 | 0.000 | 0.000 | 0.001 | 0.000 | 0.000 | 0.241 | 664 | 19.5 |
| 8.8 | 0.000 | 0.000 | 0.000 | 0.000 | 0.000 | 0.000 | 0.000 | 0.013 | 196 | 5.76 |
| 15.8 | 0.012 | 0.000 | 0.000 | 0.001 | 0.002 | 0.000 | 0.000 | 0.000 | 127 | 2.43 |
| 16.0 | 0.212 | 0.001 | 0.002 | 0.025 | 0.031 | 0.006 | 0.000 | 0.000 | 391 | 7.55 |
| 16.2 | 0.759 | 0.005 | 0.008 | 0.089 | 0.111 | 0.021 | 0.000 | 0.001 | 737 | 14.4 |
| 16.4 | 0.914 | 0.006 | 0.033 | 0.093 | 0.114 | 0.033 | 0.001 | 0.002 | 909 | 17.9 |
| 16.6 | 0.785 | 0.005 | 0.052 | 0.065 | 0.080 | 0.035 | 0.001 | 0.002 | 757 | 15.2 |
| 16.8 | 0.221 | 0.002 | 0.016 | 0.017 | 0.021 | 0.010 | 0.000 | 0.001 | 416 | 8.41 |
| 17.0 | 0.015 | 0.000 | 0.001 | 0.001 | 0.001 | 0.001 | 0.000 | 0.000 | 180 | 3.63 |
| 17.2 | 0.064 | 0.000 | 0.001 | 0.006 | 0.008 | 0.002 | 0.000 | 0.000 | 194 | 3.85 |
| 17.4 | 0.338 | 0.001 | 0.011 | 0.030 | 0.037 | 0.011 | 0.000 | 0.000 | 366 | 7.37 |
| 17.6 | 0.550 | 0.001 | 0.038 | 0.038 | 0.045 | 0.024 | 0.000 | 0.001 | 484 | 9.89 |
| 17.8 | 0.402 | 0.001 | 0.043 | 0.020 | 0.020 | 0.022 | 0.001 | 0.001 | 402 | 8.36 |
| 18.0 | 0.095 | 0.000 | 0.012 | 0.004 | 0.004 | 0.006 | 0.000 | 0.000 | 206 | 4.34 |
| 18.2 | 0.005 | 0.000 | 0.001 | 0.000 | 0.000 | 0.000 | 0.000 | 0.000 | 63.2 | 1.34 |
| 24.0 | 0.000 | 0.000 | 0.000 | 0.000 | 0.000 | 0.000 | 0.002 | 0.000 | 103 | 6.41 |
| 24.2 | 0.000 | 0.000 | 0.000 | 0.000 | 0.000 | 0.000 | 0.074 | 0.000 | 401 | 24.9 |
| 24.4 | 0.000 | 0.000 | 0.000 | 0.000 | 0.000 | 0.000 | 0.617 | 0.000 | 847 | 52.6 |
| 24.6 | 0.000 | 0.000 | 0.000 | 0.000 | 0.000 | 0.000 | 0.911 | 0.000 | 972 | 60.4 |
| 24.8 | 0.000 | 0.000 | 0.000 | 0.000 | 0.000 | 0.000 | 0.239 | 0.000 | 606 | 37.6 |
| 25.0 | 0.000 | 0.000 | 0.000 | 0.000 | 0.000 | 0.000 | 0.011 | 0.000 | 205 | 12.7 |

The peaks at 1.5 keV are below. A peak's place in LAK is the energy that has the same share of the electrons above it.

| Phase | Binding energy (eV) | In LAK (eV) | Height (b/eV per atom) | Made of |
| --- | --- | --- | --- | --- |
| RbVO3 | 1.3 ± <0.1 | 1.3 | 149 | O p 35%, V p 23%, Rb p 15%, V s 14% |
| RbVO3 | 3.9 ± <0.1 | 3.9 | 106 | V d 29%, O p 25%, V s 25%, V p 18% |
| RbVO3 | 8.1 ± 0.1 | 8.2 | 1950 | Rb p 100% |
| RbVO3 | 16.4 ± 0.5 | 16.9 | 909 | O s 91% |
| RbVO3 | 17.6 ± 0.5 | 18.1 | 484 | O s 91% |
| RbVO3 | 24.5 ± 0.1 | 24.6 | 980 | Rb s 100% |

### KVO3, a competing phase

In r²SCAN, on a 5×5×3 mesh, the highest filled level is at 1.2086 eV. The settings and the last cycles are below, and then, as a sample of VASP's projections, those of the highest filled band at the first k-point. The atoms are 12 O, 4 K, 4 V, in that order.

```
ENCUT = 500
ISMEAR = 0
SIGMA = 0.03
METAGGA = R2SCAN
LORBIT = 1
RWIGS = 0.85 1.45 1.45

       N       E                     dE             d eps       ncg     rms          rms(c)
DAV:  13    -0.221421855513E+03    0.24468E-04   -0.24465E-05  2736   0.774E-02    0.267E-02
DAV:  14    -0.221421853431E+03    0.20815E-05   -0.48926E-05  3120   0.862E-02
   1 F= -.22142185E+03 E0= -.22142185E+03  d E =-.109660E-32

band    80 # energy    1.12914178 # occ.  2.00000000
ion      s     py     pz     px    dxy    dyz    dz2    dxz  x2-y2  fy3x2   fxyz   fyz2    fz3   fxz2   fzx2    fx3    tot
    1  0.000  0.000  0.102  0.000  0.000  0.000  0.000  0.000  0.000  0.000  0.000  0.000  0.000  0.000  0.000  0.000  0.102
    2  0.000  0.000  0.102  0.000  0.000  0.000  0.000  0.000  0.000  0.000  0.000  0.000  0.000  0.000  0.000  0.000  0.102
    3  0.000  0.000  0.102  0.000  0.000  0.000  0.000  0.000  0.000  0.000  0.000  0.000  0.000  0.000  0.000  0.000  0.102
    4  0.000  0.000  0.102  0.000  0.000  0.000  0.000  0.000  0.000  0.000  0.000  0.000  0.000  0.000  0.000  0.000  0.102
    5  0.000  0.000  0.021  0.000  0.000  0.000  0.000  0.000  0.000  0.000  0.000  0.000  0.000  0.000  0.000  0.000  0.021
    6  0.000  0.000  0.021  0.000  0.000  0.000  0.000  0.000  0.000  0.000  0.000  0.000  0.000  0.000  0.000  0.000  0.021
    7  0.000  0.000  0.021  0.000  0.000  0.000  0.000  0.000  0.000  0.000  0.000  0.000  0.000  0.000  0.000  0.000  0.021
    8  0.000  0.000  0.021  0.000  0.000  0.000  0.000  0.000  0.000  0.000  0.000  0.000  0.000  0.000  0.000  0.000  0.021
    9  0.000  0.021  0.031  0.000  0.000  0.000  0.000  0.000  0.000  0.000  0.000  0.000  0.000  0.000  0.000  0.000  0.052
   10  0.000  0.021  0.031  0.000  0.000  0.000  0.000  0.000  0.000  0.000  0.000  0.000  0.000  0.000  0.000  0.000  0.052
   11  0.000  0.021  0.031  0.000  0.000  0.000  0.000  0.000  0.000  0.000  0.000  0.000  0.000  0.000  0.000  0.000  0.052
   12  0.000  0.021  0.031  0.000  0.000  0.000  0.000  0.000  0.000  0.000  0.000  0.000  0.000  0.000  0.000  0.000  0.052
   13  0.000  0.000  0.000  0.000  0.000  0.000  0.000  0.000  0.000  0.000  0.000  0.000  0.000  0.000  0.000  0.000  0.000
   14  0.000  0.000  0.000  0.000  0.000  0.000  0.000  0.000  0.000  0.000  0.000  0.000  0.000  0.000  0.000  0.000  0.000
   15  0.000  0.000  0.000  0.000  0.000  0.000  0.000  0.000  0.000  0.000  0.000  0.000  0.000  0.000  0.000  0.000  0.000
   16  0.000  0.000  0.000  0.000  0.000  0.000  0.000  0.000  0.000  0.000  0.000  0.000  0.000  0.000  0.000  0.000  0.000
   17  0.000  0.000  0.005  0.000  0.000  0.005  0.000  0.001  0.000  0.000  0.000  0.000  0.010  0.000  0.002  0.000  0.023
   18  0.000  0.000  0.005  0.000  0.000  0.005  0.000  0.001  0.000  0.000  0.000  0.000  0.010  0.000  0.002  0.000  0.023
   19  0.000  0.000  0.005  0.000  0.000  0.005  0.000  0.001  0.000  0.000  0.000  0.000  0.010  0.000  0.002  0.000  0.023
   20  0.000  0.000  0.005  0.000  0.000  0.005  0.000  0.001  0.000  0.000  0.000  0.000  0.010  0.000  0.002  0.000  0.023
tot    0.000  0.083  0.637  0.000  0.000  0.021  0.000  0.005  0.000  0.000  0.001  0.000  0.041  0.000  0.006  0.000  0.794
```

In LAK, on a 5×5×3 mesh, the highest filled level is at 1.2645 eV. The settings and the last cycles are below, and then, as a sample of VASP's projections, those of the highest filled band at the first k-point. The atoms are 12 O, 4 K, 4 V, in that order.

```
ENCUT = 500
ISMEAR = 0
SIGMA = 0.03
METAGGA = LAK
LORBIT = 1
RWIGS = 0.85 1.45 1.45

       N       E                     dE             d eps       ncg     rms          rms(c)
DAV:   9    -0.121852801759E+03    0.32032E-04   -0.29539E-04  4864   0.224E-01    0.450E-02
DAV:  10    -0.121852813832E+03   -0.12074E-04   -0.17153E-04  4888   0.173E-01
   1 F= -.12185281E+03 E0= -.12185281E+03  d E =-.175812E-34

band    80 # energy    1.19810957 # occ.  2.00000000
ion      s     py     pz     px    dxy    dyz    dz2    dxz  x2-y2  fy3x2   fxyz   fyz2    fz3   fxz2   fzx2    fx3    tot
    1  0.000  0.000  0.103  0.000  0.000  0.000  0.000  0.000  0.000  0.000  0.000  0.000  0.000  0.000  0.000  0.000  0.103
    2  0.000  0.000  0.103  0.000  0.000  0.000  0.000  0.000  0.000  0.000  0.000  0.000  0.000  0.000  0.000  0.000  0.103
    3  0.000  0.000  0.103  0.000  0.000  0.000  0.000  0.000  0.000  0.000  0.000  0.000  0.000  0.000  0.000  0.000  0.103
    4  0.000  0.000  0.103  0.000  0.000  0.000  0.000  0.000  0.000  0.000  0.000  0.000  0.000  0.000  0.000  0.000  0.103
    5  0.000  0.000  0.020  0.000  0.000  0.000  0.000  0.000  0.000  0.000  0.000  0.000  0.000  0.000  0.000  0.000  0.020
    6  0.000  0.000  0.020  0.000  0.000  0.000  0.000  0.000  0.000  0.000  0.000  0.000  0.000  0.000  0.000  0.000  0.020
    7  0.000  0.000  0.020  0.000  0.000  0.000  0.000  0.000  0.000  0.000  0.000  0.000  0.000  0.000  0.000  0.000  0.020
    8  0.000  0.000  0.020  0.000  0.000  0.000  0.000  0.000  0.000  0.000  0.000  0.000  0.000  0.000  0.000  0.000  0.020
    9  0.000  0.020  0.030  0.000  0.000  0.000  0.000  0.000  0.000  0.000  0.000  0.000  0.000  0.000  0.000  0.000  0.051
   10  0.000  0.020  0.030  0.000  0.000  0.000  0.000  0.000  0.000  0.000  0.000  0.000  0.000  0.000  0.000  0.000  0.051
   11  0.000  0.020  0.030  0.000  0.000  0.000  0.000  0.000  0.000  0.000  0.000  0.000  0.000  0.000  0.000  0.000  0.051
   12  0.000  0.020  0.030  0.000  0.000  0.000  0.000  0.000  0.000  0.000  0.000  0.000  0.000  0.000  0.000  0.000  0.051
   13  0.000  0.000  0.000  0.000  0.000  0.000  0.000  0.000  0.000  0.000  0.000  0.000  0.000  0.000  0.000  0.000  0.000
   14  0.000  0.000  0.000  0.000  0.000  0.000  0.000  0.000  0.000  0.000  0.000  0.000  0.000  0.000  0.000  0.000  0.000
   15  0.000  0.000  0.000  0.000  0.000  0.000  0.000  0.000  0.000  0.000  0.000  0.000  0.000  0.000  0.000  0.000  0.000
   16  0.000  0.000  0.000  0.000  0.000  0.000  0.000  0.000  0.000  0.000  0.000  0.000  0.000  0.000  0.000  0.000  0.000
   17  0.000  0.000  0.005  0.000  0.000  0.005  0.000  0.001  0.000  0.000  0.000  0.000  0.010  0.000  0.002  0.000  0.024
   18  0.000  0.000  0.005  0.000  0.000  0.005  0.000  0.001  0.000  0.000  0.000  0.000  0.010  0.000  0.002  0.000  0.024
   19  0.000  0.000  0.005  0.000  0.000  0.005  0.000  0.001  0.000  0.000  0.000  0.000  0.010  0.000  0.002  0.000  0.024
   20  0.000  0.000  0.005  0.000  0.000  0.005  0.000  0.001  0.000  0.000  0.000  0.000  0.010  0.000  0.002  0.000  0.024
tot    0.000  0.081  0.636  0.000  0.000  0.021  0.000  0.005  0.000  0.000  0.001  0.000  0.041  0.000  0.006  0.000  0.793
```

The filled states of r²SCAN, per eV and atom, summed from VASP's projections with a Gaussian of standard deviation 0.15 eV, and the two spectra in barns per eV and atom, are below. Rows with next to no filled states are left out.

| Binding energy (eV) | O s | O p | K s | K p | K d | V s | V p | V d | V f | At 1.5 keV | At 6 keV |
| --- | --- | --- | --- | --- | --- | --- | --- | --- | --- | --- | --- |
| -0.4 | 0.000 | 0.003 | 0.000 | 0.000 | 0.000 | 0.000 | 0.000 | 0.000 | 0.000 | 4.91 | 0.0385 |
| -0.2 | 0.000 | 0.066 | 0.000 | 0.000 | 0.000 | 0.000 | 0.003 | 0.001 | 0.004 | 18.5 | 0.147 |
| 0.0 | 0.001 | 0.382 | 0.000 | 0.001 | 0.002 | 0.001 | 0.016 | 0.007 | 0.025 | 42.2 | 0.338 |
| 0.2 | 0.001 | 0.690 | 0.000 | 0.004 | 0.004 | 0.002 | 0.029 | 0.017 | 0.046 | 61.4 | 0.504 |
| 0.4 | 0.001 | 0.558 | 0.001 | 0.003 | 0.003 | 0.002 | 0.024 | 0.016 | 0.037 | 64.6 | 0.557 |
| 0.6 | 0.001 | 0.409 | 0.000 | 0.002 | 0.002 | 0.003 | 0.020 | 0.017 | 0.026 | 63.7 | 0.621 |
| 0.8 | 0.002 | 0.464 | 0.000 | 0.002 | 0.002 | 0.006 | 0.027 | 0.031 | 0.026 | 76.6 | 0.888 |
| 1.0 | 0.004 | 0.610 | 0.001 | 0.004 | 0.003 | 0.018 | 0.048 | 0.062 | 0.028 | 102 | 1.36 |
| 1.2 | 0.005 | 0.721 | 0.001 | 0.006 | 0.004 | 0.029 | 0.065 | 0.094 | 0.027 | 123 | 1.76 |
| 1.4 | 0.006 | 0.615 | 0.001 | 0.005 | 0.004 | 0.031 | 0.060 | 0.102 | 0.020 | 125 | 1.86 |
| 1.6 | 0.005 | 0.490 | 0.001 | 0.005 | 0.003 | 0.025 | 0.048 | 0.116 | 0.014 | 118 | 1.72 |
| 1.8 | 0.006 | 0.470 | 0.001 | 0.005 | 0.003 | 0.021 | 0.044 | 0.167 | 0.012 | 113 | 1.56 |
| 2.0 | 0.006 | 0.461 | 0.001 | 0.005 | 0.003 | 0.020 | 0.037 | 0.204 | 0.013 | 110 | 1.44 |
| 2.2 | 0.005 | 0.413 | 0.001 | 0.005 | 0.002 | 0.019 | 0.024 | 0.206 | 0.012 | 107 | 1.35 |
| 2.4 | 0.005 | 0.460 | 0.001 | 0.007 | 0.003 | 0.020 | 0.018 | 0.241 | 0.012 | 105 | 1.27 |
| 2.6 | 0.004 | 0.454 | 0.001 | 0.007 | 0.003 | 0.019 | 0.015 | 0.244 | 0.011 | 101 | 1.16 |
| 2.8 | 0.003 | 0.402 | 0.001 | 0.007 | 0.002 | 0.012 | 0.011 | 0.229 | 0.008 | 95.2 | 0.971 |
| 3.0 | 0.003 | 0.421 | 0.001 | 0.008 | 0.002 | 0.006 | 0.009 | 0.256 | 0.007 | 89.9 | 0.811 |
| 3.2 | 0.002 | 0.416 | 0.003 | 0.009 | 0.001 | 0.005 | 0.005 | 0.256 | 0.008 | 82.1 | 0.715 |
| 3.4 | 0.001 | 0.316 | 0.003 | 0.006 | 0.001 | 0.005 | 0.003 | 0.195 | 0.006 | 70.6 | 0.716 |
| 3.6 | 0.000 | 0.152 | 0.001 | 0.002 | 0.000 | 0.009 | 0.006 | 0.093 | 0.005 | 73.1 | 1.02 |
| 3.8 | 0.000 | 0.334 | 0.000 | 0.001 | 0.000 | 0.043 | 0.036 | 0.207 | 0.017 | 97 | 1.57 |
| 4.0 | 0.000 | 0.496 | 0.000 | 0.001 | 0.000 | 0.049 | 0.055 | 0.342 | 0.026 | 102 | 1.62 |
| 4.2 | 0.000 | 0.165 | 0.000 | 0.000 | 0.000 | 0.011 | 0.018 | 0.124 | 0.008 | 64.5 | 0.974 |
| 4.4 | 0.000 | 0.011 | 0.000 | 0.000 | 0.000 | 0.001 | 0.001 | 0.009 | 0.001 | 23.1 | 0.327 |
| 10.2 | 0.000 | 0.000 | 0.000 | 0.002 | 0.000 | 0.000 | 0.000 | 0.000 | 0.000 | 84.1 | 0.989 |
| 10.4 | 0.000 | 0.000 | 0.000 | 0.101 | 0.000 | 0.000 | 0.000 | 0.000 | 0.000 | 374 | 4.4 |
| 10.6 | 0.005 | 0.003 | 0.000 | 1.066 | 0.000 | 0.000 | 0.001 | 0.002 | 0.000 | 939 | 11 |
| 10.8 | 0.012 | 0.009 | 0.000 | 2.510 | 0.000 | 0.001 | 0.002 | 0.005 | 0.001 | 1340 | 15.8 |
| 11.0 | 0.007 | 0.005 | 0.000 | 1.552 | 0.000 | 0.001 | 0.001 | 0.003 | 0.001 | 1100 | 13 |
| 11.2 | 0.001 | 0.001 | 0.000 | 0.269 | 0.000 | 0.000 | 0.000 | 0.000 | 0.000 | 525 | 6.16 |
| 11.4 | 0.000 | 0.000 | 0.000 | 0.011 | 0.000 | 0.000 | 0.000 | 0.000 | 0.000 | 144 | 1.7 |
| 15.8 | 0.006 | 0.000 | 0.000 | 0.000 | 0.000 | 0.000 | 0.001 | 0.001 | 0.000 | 92.8 | 1.78 |
| 16.0 | 0.133 | 0.001 | 0.000 | 0.000 | 0.000 | 0.001 | 0.016 | 0.019 | 0.004 | 319 | 6.14 |
| 16.2 | 0.646 | 0.004 | 0.000 | 0.002 | 0.000 | 0.007 | 0.075 | 0.094 | 0.018 | 661 | 12.8 |
| 16.4 | 0.896 | 0.005 | 0.000 | 0.004 | 0.000 | 0.025 | 0.095 | 0.117 | 0.029 | 887 | 17.4 |
| 16.6 | 0.849 | 0.006 | 0.001 | 0.005 | 0.000 | 0.051 | 0.073 | 0.089 | 0.036 | 808 | 16.1 |
| 16.8 | 0.345 | 0.002 | 0.000 | 0.002 | 0.000 | 0.024 | 0.028 | 0.033 | 0.016 | 494 | 9.91 |
| 17.0 | 0.033 | 0.000 | 0.000 | 0.000 | 0.000 | 0.002 | 0.003 | 0.003 | 0.002 | 222 | 4.46 |
| 17.2 | 0.050 | 0.000 | 0.000 | 0.000 | 0.000 | 0.001 | 0.005 | 0.006 | 0.001 | 189 | 3.75 |
| 17.4 | 0.298 | 0.001 | 0.000 | 0.001 | 0.000 | 0.009 | 0.027 | 0.034 | 0.010 | 342 | 6.83 |
| 17.6 | 0.527 | 0.001 | 0.000 | 0.002 | 0.000 | 0.034 | 0.038 | 0.046 | 0.022 | 473 | 9.6 |
| 17.8 | 0.436 | 0.001 | 0.000 | 0.002 | 0.000 | 0.046 | 0.022 | 0.023 | 0.023 | 419 | 8.66 |
| 18.0 | 0.132 | 0.000 | 0.000 | 0.001 | 0.000 | 0.016 | 0.006 | 0.005 | 0.008 | 233 | 4.87 |
| 18.2 | 0.009 | 0.000 | 0.000 | 0.000 | 0.000 | 0.001 | 0.000 | 0.000 | 0.001 | 78.2 | 1.65 |
| 27.6 | 0.000 | 0.000 | 0.005 | 0.000 | 0.000 | 0.000 | 0.000 | 0.000 | 0.000 | 181 | 7.18 |
| 27.8 | 0.000 | 0.000 | 0.161 | 0.000 | 0.000 | 0.000 | 0.000 | 0.000 | 0.000 | 595 | 23.7 |
| 28.0 | 0.000 | 0.000 | 0.844 | 0.000 | 0.000 | 0.000 | 0.000 | 0.000 | 0.000 | 1060 | 42.2 |
| 28.2 | 0.000 | 0.000 | 0.759 | 0.000 | 0.000 | 0.000 | 0.000 | 0.000 | 0.000 | 1020 | 40.7 |
| 28.4 | 0.000 | 0.000 | 0.117 | 0.000 | 0.000 | 0.000 | 0.000 | 0.000 | 0.000 | 533 | 21.2 |
| 28.6 | 0.000 | 0.000 | 0.003 | 0.000 | 0.000 | 0.000 | 0.000 | 0.000 | 0.000 | 150 | 5.98 |

The peaks at 1.5 keV are below. A peak's place in LAK is the energy that has the same share of the electrons above it.

| Phase | Binding energy (eV) | In LAK (eV) | Height (b/eV per atom) | Made of |
| --- | --- | --- | --- | --- |
| KVO3 | 1.3 ± <0.1 | 1.3 | 126 | O p 41%, V p 25%, V s 15%, V d 11% |
| KVO3 | 3.9 ± <0.1 | 3.9 | 105 | V d 30%, O p 26%, V s 24%, V p 18% |
| KVO3 | 10.8 ± 0.1 | 10.9 | 1340 | K p 99% |
| KVO3 | 16.5 ± 0.5 | 17.0 | 888 | O s 91% |
| KVO3 | 17.6 ± 0.5 | 18.1 | 473 | O s 91% |
| KVO3 | 28.1 ± 0.4 | 28.5 | 1120 | K s 100% |

### AgAuO2, a competing phase

In r²SCAN, on a 7×5×5 mesh, the highest filled level is at 4.8775 eV. The settings and the last cycles are below, and then, as a sample of VASP's projections, those of the highest filled band at the first k-point. The atoms are 4 O, 2 Ag, 2 Au, in that order.

```
ENCUT = 500
ISMEAR = 0
SIGMA = 0.03
METAGGA = R2SCAN
LORBIT = 1
RWIGS = 0.85 1.45 1.36

       N       E                     dE             d eps       ncg     rms          rms(c)
DAV:   5    -0.164088914344E+03   -0.21308E-04   -0.24113E-04  9944   0.216E-01    0.586E-02
DAV:   6    -0.164088918226E+03   -0.38827E-05   -0.98577E-06  4584   0.737E-02
   1 F= -.16408892E+03 E0= -.16408892E+03  d E =-.518718E-40

band    50 # energy    4.87753115 # occ.  2.00000000
ion      s     py     pz     px    dxy    dyz    dz2    dxz  x2-y2  fy3x2   fxyz   fyz2    fz3   fxz2   fzx2    fx3    tot
    1  0.000  0.063  0.014  0.000  0.000  0.000  0.000  0.000  0.000  0.000  0.000  0.000  0.000  0.000  0.000  0.000  0.078
    2  0.000  0.063  0.014  0.000  0.000  0.000  0.000  0.000  0.000  0.000  0.000  0.000  0.000  0.000  0.000  0.000  0.078
    3  0.000  0.063  0.014  0.000  0.000  0.000  0.000  0.000  0.000  0.000  0.000  0.000  0.000  0.000  0.000  0.000  0.078
    4  0.000  0.063  0.014  0.000  0.000  0.000  0.000  0.000  0.000  0.000  0.000  0.000  0.000  0.000  0.000  0.000  0.078
    5  0.031  0.000  0.000  0.000  0.045  0.018  0.008  0.042  0.031  0.000  0.000  0.000  0.000  0.000  0.000  0.000  0.176
    6  0.031  0.000  0.000  0.000  0.045  0.018  0.008  0.042  0.031  0.000  0.000  0.000  0.000  0.000  0.000  0.000  0.176
    7  0.003  0.000  0.000  0.000  0.001  0.007  0.073  0.000  0.024  0.000  0.000  0.000  0.000  0.000  0.000  0.000  0.109
    8  0.003  0.000  0.000  0.000  0.001  0.007  0.073  0.000  0.024  0.000  0.000  0.000  0.000  0.000  0.000  0.000  0.109
tot    0.069  0.252  0.057  0.002  0.094  0.051  0.163  0.085  0.111  0.000  0.000  0.000  0.000  0.000  0.000  0.000  0.883
```

In LAK, on a 7×5×5 mesh, the highest filled level is at 5.0783 eV. The settings and the last cycles are below, and then, as a sample of VASP's projections, those of the highest filled band at the first k-point. The atoms are 4 O, 2 Ag, 2 Au, in that order.

```
ENCUT = 500
ISMEAR = 0
SIGMA = 0.03
METAGGA = LAK
LORBIT = 1
RWIGS = 0.85 1.45 1.36

       N       E                     dE             d eps       ncg     rms          rms(c)
DAV:   8     0.149779307169E+03   -0.27283E-04   -0.37270E-04 10856   0.259E-01    0.208E-02
DAV:   9     0.149779303336E+03   -0.38334E-05   -0.47614E-05  7136   0.619E-02
   1 F= 0.14977930E+03 E0= 0.14977930E+03  d E =-.138445E-90

band    50 # energy    5.07830048 # occ.  2.00000000
ion      s     py     pz     px    dxy    dyz    dz2    dxz  x2-y2  fy3x2   fxyz   fyz2    fz3   fxz2   fzx2    fx3    tot
    1  0.000  0.064  0.014  0.001  0.000  0.000  0.000  0.000  0.000  0.000  0.000  0.000  0.000  0.000  0.000  0.000  0.079
    2  0.000  0.064  0.014  0.001  0.000  0.000  0.000  0.000  0.000  0.000  0.000  0.000  0.000  0.000  0.000  0.000  0.079
    3  0.000  0.064  0.014  0.001  0.000  0.000  0.000  0.000  0.000  0.000  0.000  0.000  0.000  0.000  0.000  0.000  0.079
    4  0.000  0.064  0.014  0.001  0.000  0.000  0.000  0.000  0.000  0.000  0.000  0.000  0.000  0.000  0.000  0.000  0.079
    5  0.030  0.000  0.000  0.000  0.045  0.019  0.008  0.043  0.030  0.000  0.000  0.000  0.000  0.000  0.000  0.000  0.175
    6  0.030  0.000  0.000  0.000  0.045  0.019  0.008  0.043  0.030  0.000  0.000  0.000  0.000  0.000  0.000  0.000  0.175
    7  0.003  0.000  0.000  0.000  0.001  0.007  0.072  0.000  0.025  0.000  0.000  0.000  0.000  0.000  0.000  0.000  0.108
    8  0.003  0.000  0.000  0.000  0.001  0.007  0.072  0.000  0.025  0.000  0.000  0.000  0.000  0.000  0.000  0.000  0.108
tot    0.068  0.255  0.057  0.002  0.093  0.052  0.159  0.087  0.109  0.000  0.000  0.000  0.000  0.000  0.000  0.000  0.881
```

The filled states of r²SCAN, per eV and atom, summed from VASP's projections with a Gaussian of standard deviation 0.15 eV, and the two spectra in barns per eV and atom, are below. Rows with next to no filled states are left out.

| Binding energy (eV) | O s | O p | Ag s | Ag p | Ag d | Au s | Au p | Au d | Au f | At 1.5 keV | At 6 keV |
| --- | --- | --- | --- | --- | --- | --- | --- | --- | --- | --- | --- |
| -0.2 | 0.000 | 0.001 | 0.000 | 0.000 | 0.001 | 0.000 | 0.000 | 0.001 | 0.000 | 36.4 | 0.822 |
| 0.0 | 0.000 | 0.015 | 0.003 | 0.000 | 0.016 | 0.000 | 0.000 | 0.008 | 0.000 | 129 | 2.86 |
| 0.2 | 0.001 | 0.067 | 0.014 | 0.001 | 0.076 | 0.002 | 0.001 | 0.031 | 0.000 | 313 | 6.8 |
| 0.4 | 0.004 | 0.146 | 0.031 | 0.002 | 0.170 | 0.003 | 0.003 | 0.060 | 0.001 | 541 | 11.7 |
| 0.6 | 0.006 | 0.211 | 0.045 | 0.003 | 0.242 | 0.003 | 0.005 | 0.084 | 0.002 | 700 | 15.1 |
| 0.8 | 0.006 | 0.201 | 0.039 | 0.004 | 0.224 | 0.002 | 0.005 | 0.081 | 0.002 | 725 | 15.9 |
| 1.0 | 0.005 | 0.153 | 0.019 | 0.004 | 0.148 | 0.001 | 0.005 | 0.076 | 0.002 | 729 | 16.6 |
| 1.2 | 0.005 | 0.196 | 0.009 | 0.005 | 0.179 | 0.003 | 0.008 | 0.125 | 0.002 | 886 | 20.8 |
| 1.4 | 0.007 | 0.297 | 0.010 | 0.006 | 0.301 | 0.010 | 0.012 | 0.185 | 0.004 | 1170 | 27.5 |
| 1.6 | 0.008 | 0.364 | 0.014 | 0.008 | 0.387 | 0.021 | 0.011 | 0.223 | 0.006 | 1410 | 32.7 |
| 1.8 | 0.006 | 0.324 | 0.011 | 0.009 | 0.371 | 0.021 | 0.010 | 0.207 | 0.006 | 1600 | 35.9 |
| 2.0 | 0.004 | 0.296 | 0.007 | 0.011 | 0.483 | 0.019 | 0.015 | 0.212 | 0.006 | 1960 | 41.3 |
| 2.2 | 0.005 | 0.315 | 0.005 | 0.013 | 0.830 | 0.030 | 0.019 | 0.263 | 0.008 | 2570 | 50.3 |
| 2.4 | 0.005 | 0.257 | 0.005 | 0.012 | 1.157 | 0.038 | 0.014 | 0.283 | 0.006 | 3140 | 58 |
| 2.6 | 0.005 | 0.164 | 0.005 | 0.008 | 1.328 | 0.028 | 0.008 | 0.254 | 0.004 | 3390 | 60.7 |
| 2.8 | 0.004 | 0.132 | 0.006 | 0.007 | 1.161 | 0.018 | 0.007 | 0.271 | 0.004 | 3290 | 60.9 |
| 3.0 | 0.004 | 0.139 | 0.006 | 0.006 | 0.900 | 0.016 | 0.009 | 0.353 | 0.004 | 3080 | 62.6 |
| 3.2 | 0.004 | 0.143 | 0.005 | 0.006 | 0.766 | 0.018 | 0.009 | 0.451 | 0.004 | 2920 | 66.1 |
| 3.4 | 0.005 | 0.157 | 0.006 | 0.005 | 0.598 | 0.019 | 0.009 | 0.518 | 0.004 | 2740 | 68.2 |
| 3.6 | 0.006 | 0.177 | 0.006 | 0.006 | 0.455 | 0.022 | 0.010 | 0.555 | 0.005 | 2450 | 65.6 |
| 3.8 | 0.005 | 0.176 | 0.005 | 0.006 | 0.312 | 0.018 | 0.009 | 0.487 | 0.005 | 2010 | 56.3 |
| 4.0 | 0.003 | 0.168 | 0.005 | 0.006 | 0.192 | 0.011 | 0.009 | 0.326 | 0.005 | 1520 | 44 |
| 4.2 | 0.003 | 0.174 | 0.005 | 0.006 | 0.133 | 0.008 | 0.010 | 0.252 | 0.005 | 1190 | 35.4 |
| 4.4 | 0.002 | 0.191 | 0.005 | 0.005 | 0.133 | 0.007 | 0.012 | 0.268 | 0.005 | 1070 | 32.5 |
| 4.6 | 0.002 | 0.194 | 0.005 | 0.005 | 0.121 | 0.006 | 0.015 | 0.267 | 0.005 | 1020 | 31.6 |
| 4.8 | 0.002 | 0.184 | 0.006 | 0.005 | 0.094 | 0.005 | 0.015 | 0.252 | 0.005 | 971 | 30.8 |
| 5.0 | 0.002 | 0.184 | 0.007 | 0.006 | 0.072 | 0.003 | 0.013 | 0.263 | 0.005 | 928 | 30.1 |
| 5.2 | 0.002 | 0.198 | 0.007 | 0.007 | 0.063 | 0.003 | 0.015 | 0.258 | 0.004 | 898 | 29.6 |
| 5.4 | 0.003 | 0.198 | 0.005 | 0.008 | 0.058 | 0.003 | 0.016 | 0.236 | 0.003 | 900 | 29.8 |
| 5.6 | 0.004 | 0.240 | 0.004 | 0.009 | 0.066 | 0.004 | 0.020 | 0.277 | 0.003 | 946 | 31.3 |
| 5.8 | 0.005 | 0.269 | 0.005 | 0.007 | 0.082 | 0.006 | 0.022 | 0.299 | 0.003 | 948 | 31.2 |
| 6.0 | 0.004 | 0.219 | 0.005 | 0.005 | 0.075 | 0.005 | 0.017 | 0.237 | 0.002 | 822 | 26.9 |
| 6.2 | 0.003 | 0.142 | 0.004 | 0.003 | 0.044 | 0.004 | 0.010 | 0.153 | 0.002 | 651 | 21.5 |
| 6.4 | 0.004 | 0.113 | 0.002 | 0.003 | 0.021 | 0.006 | 0.005 | 0.137 | 0.001 | 615 | 21 |
| 6.6 | 0.007 | 0.181 | 0.003 | 0.005 | 0.024 | 0.013 | 0.006 | 0.227 | 0.002 | 774 | 27 |
| 6.8 | 0.010 | 0.287 | 0.008 | 0.007 | 0.039 | 0.027 | 0.008 | 0.347 | 0.002 | 972 | 34.2 |
| 7.0 | 0.009 | 0.303 | 0.013 | 0.007 | 0.045 | 0.034 | 0.007 | 0.350 | 0.002 | 1000 | 35.3 |
| 7.2 | 0.006 | 0.223 | 0.011 | 0.004 | 0.035 | 0.025 | 0.005 | 0.250 | 0.001 | 847 | 29.9 |
| 7.4 | 0.004 | 0.158 | 0.007 | 0.002 | 0.021 | 0.015 | 0.005 | 0.178 | 0.001 | 675 | 23.9 |
| 7.6 | 0.003 | 0.143 | 0.004 | 0.002 | 0.013 | 0.013 | 0.004 | 0.172 | 0.001 | 617 | 22.1 |
| 7.8 | 0.002 | 0.175 | 0.003 | 0.002 | 0.011 | 0.020 | 0.003 | 0.221 | 0.001 | 645 | 23.4 |
| 8.0 | 0.001 | 0.202 | 0.002 | 0.002 | 0.011 | 0.027 | 0.002 | 0.259 | 0.000 | 605 | 22.1 |
| 8.2 | 0.000 | 0.107 | 0.001 | 0.001 | 0.006 | 0.017 | 0.000 | 0.133 | 0.000 | 405 | 14.9 |
| 8.4 | 0.000 | 0.016 | 0.000 | 0.000 | 0.001 | 0.003 | 0.000 | 0.019 | 0.000 | 171 | 6.3 |
| 8.6 | 0.000 | 0.001 | 0.000 | 0.000 | 0.000 | 0.000 | 0.000 | 0.001 | 0.000 | 43.3 | 1.59 |
| 18.8 | 0.008 | 0.000 | 0.000 | 0.000 | 0.000 | 0.000 | 0.000 | 0.000 | 0.000 | 103 | 2.32 |
| 19.0 | 0.148 | 0.001 | 0.000 | 0.002 | 0.001 | 0.000 | 0.006 | 0.002 | 0.002 | 348 | 7.86 |
| 19.2 | 0.671 | 0.003 | 0.003 | 0.006 | 0.006 | 0.001 | 0.026 | 0.016 | 0.009 | 706 | 16 |
| 19.4 | 0.910 | 0.004 | 0.004 | 0.008 | 0.009 | 0.004 | 0.028 | 0.041 | 0.010 | 916 | 21 |
| 19.6 | 0.632 | 0.003 | 0.004 | 0.004 | 0.007 | 0.009 | 0.013 | 0.040 | 0.004 | 856 | 19.9 |
| 19.8 | 0.485 | 0.003 | 0.003 | 0.004 | 0.005 | 0.018 | 0.006 | 0.029 | 0.002 | 681 | 16.1 |
| 20.0 | 0.404 | 0.003 | 0.003 | 0.003 | 0.004 | 0.022 | 0.004 | 0.021 | 0.001 | 501 | 12 |
| 20.2 | 0.222 | 0.001 | 0.002 | 0.002 | 0.002 | 0.015 | 0.001 | 0.009 | 0.000 | 311 | 7.49 |
| 20.4 | 0.071 | 0.000 | 0.001 | 0.000 | 0.001 | 0.006 | 0.000 | 0.003 | 0.000 | 145 | 3.52 |
| 20.6 | 0.008 | 0.000 | 0.000 | 0.000 | 0.000 | 0.001 | 0.000 | 0.000 | 0.000 | 47.1 | 1.15 |

The peaks at 1.5 keV are below. A peak's place in LAK is the energy that has the same share of the electrons above it.

| Phase | Binding energy (eV) | In LAK (eV) | Height (b/eV per atom) | Made of |
| --- | --- | --- | --- | --- |
| AgAuO2 | 2.6 ± <0.1 | 2.6 | 3390 | Ag d 76%, Au d 22% |
| AgAuO2 | 6.9 ± 0.1 | 6.8 | 1020 | Au d 85% |
| AgAuO2 | 19.4 ± 0.4 | 19.8 | 916 | O s 85% |

### Au, a competing phase

In r²SCAN, on a 16×16×16 mesh, the Fermi level is at 8.4047 eV. The settings and the last cycles are below, and then, as a sample of VASP's projections, those of the highest filled band at the first k-point. The atoms are 1 Au, in that order.

```
ENCUT = 500
ISMEAR = 0
SIGMA = 0.1
METAGGA = R2SCAN
LORBIT = 1
RWIGS = 1.36

       N       E                     dE             d eps       ncg     rms          rms(c)
DAV:   6    -0.498871970980E+02   -0.29542E-05   -0.63013E-07  5930   0.192E-02    0.152E-03
DAV:   7    -0.498871971951E+02   -0.97067E-07   -0.12618E-07  3438   0.574E-03
   1 F= -.49887197E+02 E0= -.49886600E+02  d E =-.119536E-02

band    10 # energy    5.03746413 # occ.  2.00000000
ion      s     py     pz     px    dxy    dyz    dz2    dxz  x2-y2  fy3x2   fxyz   fyz2    fz3   fxz2   fzx2    fx3    tot
    1  0.000  0.000  0.000  0.000  0.000  0.000  0.922  0.000  0.011  0.000  0.000  0.000  0.000  0.000  0.000  0.000  0.933
```

In LAK, on a 16×16×16 mesh, the Fermi level is at 8.8358 eV. The settings and the last cycles are below, and then, as a sample of VASP's projections, those of the highest filled band at the first k-point. The atoms are 1 Au, in that order.

```
ENCUT = 500
ISMEAR = 0
SIGMA = 0.1
METAGGA = LAK
LORBIT = 1
RWIGS = 1.36

       N       E                     dE             d eps       ncg     rms          rms(c)
DAV:   6     0.565319766975E+02   -0.15720E-04   -0.30006E-05  7826   0.779E-02    0.438E-03
DAV:   7     0.565319768091E+02    0.11156E-06   -0.20762E-07  3802   0.164E-02
   1 F= 0.56531977E+02 E0= 0.56532601E+02  d E =-.124794E-02

band    10 # energy    5.32888820 # occ.  2.00000000
ion      s     py     pz     px    dxy    dyz    dz2    dxz  x2-y2  fy3x2   fxyz   fyz2    fz3   fxz2   fzx2    fx3    tot
    1  0.000  0.000  0.000  0.000  0.000  0.000  0.934  0.000  0.000  0.000  0.000  0.000  0.000  0.000  0.000  0.000  0.934
```

The filled states of r²SCAN, per eV and atom, summed from VASP's projections with a Gaussian of standard deviation 0.15 eV, and the two spectra in barns per eV and atom, are below. Rows with next to no filled states are left out.

| Binding energy (eV) | Au s | Au p | Au d | Au f | At 1.5 keV | At 6 keV |
| --- | --- | --- | --- | --- | --- | --- |
| -0.4 | 0.000 | 0.000 | 0.001 | 0.000 | 30.7 | 1.31 |
| -0.2 | 0.004 | 0.003 | 0.014 | 0.000 | 118 | 5.04 |
| 0.0 | 0.022 | 0.018 | 0.077 | 0.000 | 286 | 12.2 |
| 0.2 | 0.049 | 0.044 | 0.183 | 0.001 | 437 | 18.7 |
| 0.4 | 0.044 | 0.042 | 0.156 | 0.001 | 435 | 18.6 |
| 0.6 | 0.021 | 0.024 | 0.072 | 0.001 | 339 | 14.5 |
| 0.8 | 0.014 | 0.013 | 0.058 | 0.000 | 346 | 14.4 |
| 1.0 | 0.032 | 0.022 | 0.167 | 0.001 | 511 | 20.7 |
| 1.2 | 0.046 | 0.028 | 0.290 | 0.001 | 647 | 25.9 |
| 1.4 | 0.027 | 0.021 | 0.193 | 0.000 | 672 | 26.4 |
| 1.6 | 0.009 | 0.010 | 0.121 | 0.000 | 1010 | 38.3 |
| 1.8 | 0.011 | 0.009 | 0.552 | 0.001 | 2240 | 83.3 |
| 2.0 | 0.028 | 0.019 | 1.650 | 0.003 | 4070 | 151 |
| 2.2 | 0.022 | 0.017 | 2.299 | 0.004 | 5300 | 195 |
| 2.4 | 0.009 | 0.013 | 1.968 | 0.005 | 5320 | 196 |
| 2.6 | 0.008 | 0.017 | 1.671 | 0.005 | 4750 | 175 |
| 2.8 | 0.011 | 0.020 | 1.398 | 0.005 | 4360 | 161 |
| 3.0 | 0.017 | 0.028 | 1.611 | 0.007 | 4360 | 161 |
| 3.2 | 0.017 | 0.032 | 1.552 | 0.006 | 4540 | 168 |
| 3.4 | 0.021 | 0.039 | 1.767 | 0.008 | 4740 | 176 |
| 3.6 | 0.019 | 0.038 | 1.814 | 0.008 | 4700 | 174 |
| 3.8 | 0.014 | 0.038 | 1.477 | 0.006 | 4400 | 164 |
| 4.0 | 0.023 | 0.050 | 1.419 | 0.006 | 4310 | 161 |
| 4.2 | 0.036 | 0.058 | 1.544 | 0.006 | 4730 | 177 |
| 4.4 | 0.033 | 0.064 | 2.048 | 0.007 | 5460 | 203 |
| 4.6 | 0.031 | 0.062 | 2.290 | 0.007 | 5820 | 217 |
| 4.8 | 0.038 | 0.060 | 1.992 | 0.006 | 5520 | 206 |
| 5.0 | 0.033 | 0.050 | 1.682 | 0.006 | 4950 | 184 |
| 5.2 | 0.022 | 0.045 | 1.590 | 0.006 | 4490 | 167 |
| 5.4 | 0.016 | 0.048 | 1.501 | 0.005 | 4070 | 152 |
| 5.6 | 0.015 | 0.046 | 1.261 | 0.004 | 3600 | 134 |
| 5.8 | 0.022 | 0.039 | 1.060 | 0.003 | 3230 | 121 |
| 6.0 | 0.039 | 0.034 | 1.058 | 0.003 | 3160 | 119 |
| 6.2 | 0.070 | 0.033 | 1.172 | 0.003 | 3310 | 125 |
| 6.4 | 0.112 | 0.035 | 1.261 | 0.003 | 3420 | 131 |
| 6.6 | 0.145 | 0.033 | 1.204 | 0.003 | 3220 | 124 |
| 6.8 | 0.166 | 0.031 | 0.939 | 0.002 | 2640 | 103 |
| 7.0 | 0.162 | 0.025 | 0.560 | 0.001 | 1860 | 74.8 |
| 7.2 | 0.150 | 0.020 | 0.331 | 0.001 | 1170 | 48.9 |
| 7.4 | 0.112 | 0.013 | 0.168 | 0.000 | 677 | 29.7 |
| 7.6 | 0.096 | 0.012 | 0.063 | 0.000 | 363 | 17.3 |
| 7.8 | 0.080 | 0.010 | 0.026 | 0.000 | 193 | 10.3 |
| 8.0 | 0.052 | 0.006 | 0.010 | 0.000 | 114 | 6.82 |
| 8.2 | 0.060 | 0.006 | 0.008 | 0.000 | 83.1 | 5.41 |
| 8.4 | 0.058 | 0.005 | 0.005 | 0.000 | 67.5 | 4.6 |
| 8.6 | 0.040 | 0.003 | 0.002 | 0.000 | 53.8 | 3.8 |
| 8.8 | 0.042 | 0.003 | 0.001 | 0.000 | 44.6 | 3.25 |
| 9.0 | 0.040 | 0.002 | 0.001 | 0.000 | 37.7 | 2.8 |
| 9.2 | 0.028 | 0.001 | 0.000 | 0.000 | 30.3 | 2.29 |
| 9.4 | 0.027 | 0.001 | 0.000 | 0.000 | 23.4 | 1.78 |
| 9.6 | 0.017 | 0.000 | 0.000 | 0.000 | 16.1 | 1.24 |

The peaks at 1.5 keV are below. A peak's place in LAK is the energy that has the same share of the electrons above it.

| Phase | Binding energy (eV) | In LAK (eV) | Height (b/eV per atom) | Made of |
| --- | --- | --- | --- | --- |
| Au | 2.3 ± 0.1 | 2.4 | 5440 | Au d 99% |
| Au | 3.5 ± 0.1 | 3.6 | 4770 | Au d 99% |
| Au | 4.6 ± 0.1 | 4.7 | 5820 | Au d 98% |

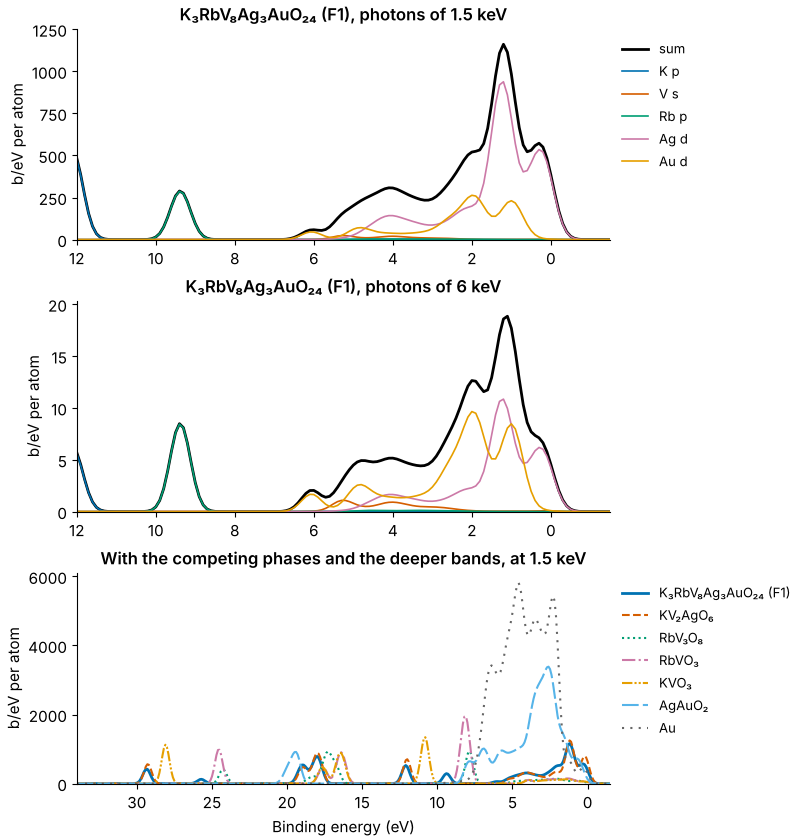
The valence photoemission of K3RbV8Ag3AuO24 (F1) in r²SCAN without spin–orbit coupling, by orbital at two photon energies, and beside its competing phases. Each crystal's energies are counted from its own valence top, or Fermi level if it has no gap, and lines are drawn 0.6 eV wide. The first two panels are scaled to the upper band, so a deeper peak may run off them.

### Wall times

Each is the whole time from the start to the converged result. Like runs can differ several times over from one machine to another.

```
VASP, r²SCAN, valence states, K3RbV8Ag3AuO24 (F1-1), 40 atoms, 500 eV, 4×4×3 k-points: 16.4 min on 16 virtual CPU cores (Intel(R) Xeon(R) Processor)
VASP, LAK, valence states, K3RbV8Ag3AuO24 (F1-1), 40 atoms, 500 eV, 4×4×3 k-points: 25.5 min on 16 virtual CPU cores (AMD EPYC)
VASP, r²SCAN, valence states, KV2AgO6, 20 atoms, 500 eV, 5×4×4 k-points: 4.0 min on 16 virtual CPU cores (AMD EPYC)
VASP, LAK, valence states, KV2AgO6, 20 atoms, 500 eV, 5×4×4 k-points: 3.9 min on 16 virtual CPU cores (AMD EPYC)
VASP, r²SCAN, valence states, RbV3O8, 24 atoms, 500 eV, 6×4×4 k-points: 10.9 min on 16 virtual CPU cores (Intel(R) Xeon(R) Processor)
VASP, LAK, valence states, RbV3O8, 24 atoms, 500 eV, 6×4×4 k-points: 11.9 min on 16 virtual CPU cores (Intel(R) Xeon(R) Processor)
VASP, r²SCAN, valence states, RbVO3, 20 atoms, 500 eV, 5×5×3 k-points: 4.7 min on 16 virtual CPU cores (Intel(R) Xeon(R) Processor)
VASP, LAK, valence states, RbVO3, 20 atoms, 500 eV, 5×5×3 k-points: 4.0 min on 16 virtual CPU cores (Intel(R) Xeon(R) Processor)
VASP, r²SCAN, valence states, KVO3, 20 atoms, 500 eV, 5×5×3 k-points: 3.3 min on 16 virtual CPU cores (AMD EPYC)
VASP, LAK, valence states, KVO3, 20 atoms, 500 eV, 5×5×3 k-points: 2.5 min on 16 virtual CPU cores (AMD EPYC)
VASP, r²SCAN, valence states, AgAuO2, 8 atoms, 500 eV, 7×5×5 k-points: 0.43 min on 16 virtual CPU cores (AMD EPYC)
VASP, LAK, valence states, AgAuO2, 8 atoms, 500 eV, 7×5×5 k-points: 1.0 min on 16 virtual CPU cores (Intel(R) Xeon(R) Processor)
VASP, r²SCAN, valence states, Au, 1 atoms, 500 eV, 16×16×16 k-points: 0.32 min on 16 virtual CPU cores (Intel(R) Xeon(R) Processor @ 2.80GHz)
VASP, LAK, valence states, Au, 1 atoms, 500 eV, 16×16×16 k-points: 0.23 min on 16 virtual CPU cores (AMD EPYC)
```

## Surface energies, cleavage and equilibrium shape of K₃RbV₈Ag₃AuO₂₄, polymorph F1

### Set-up

The slabs are cut from F1-1, the ordering of polymorph F1 that stands for the most weight at 300 K, 91%. Miller indices refer to the conventional C2 cell with a = 10.691, b = 9.851 and c = 11.504 Å, α = 90.0°, β = 101.4° and γ = 90.0°.

A face's energy γ is what it costs to make a unit of its area, found from a slab with two faces: γ = (E_slab − N e_crystal)/2A, where the slab has N atoms and A is the area of one side. It sets which faces a crystal shows, where it cleaves, and how much small particles or thin films pay for their surface.

The many faces and cuts are ranked first in PET-MAD, an open machine-learned potential trained on r²SCAN, with the D3 dispersion correction added. The faces tried are the lattice's densest planes and those whose planes of atoms lie furthest apart. Each is cut between every two planes of atoms, through a plane whose atoms can be shared between the two sides, and along the path that breaks the weakest bonds, which needn't be flat. Every slab has the crystal's own composition. The lowest cuts are relaxed with their middle held, first in their own symmetry and then after a random shake of 0.1 Å.

### The ranking in PET-MAD

| Face | Spacing of lattice planes (Å) | Widest empty space between planes of atoms (Å) | Faces of its kind, with their opposites |
| --- | --- | --- | --- |
| (001) | 11.28 | 0.92 | 2 |
| (110) | 7.18 | 1.03 | 4 |
| (1 1 −1) | 6.46 | 0.80 | 4 |
| (111) | 5.71 | 0.51 | 4 |
| (100) | 5.24 | 1.11 | 2 |
| (2 0 −1) | 5.16 | 0.33 | 2 |
| (010) | 4.92 | 0.99 | 2 |
| (1 1 −2) | 4.76 | 0.69 | 4 |
| (021) | 4.51 | 0.50 | 4 |
| (201) | 4.43 | 0.41 | 2 |

For the cuts that were relaxed the program returned the following, with energies in J/m². Each relaxation has at most 90 steps, and a shake is kept only if it gains over 0.02 J/m² and 4%. A result is rejected if an atom moves over 3 Å, atoms come too close, the slab swells by 2.4 Å or its surface energy falls below −0.03 J/m², which may also drop a real reconstruction. Broken bonds are counted for one surface cell, whose area is given. A bond's cutoff is put in the widest gap among that pair's distances in the crystal, between 1.15 and 1.4 times the shortest, which gives 2.97 Å for Ag–O, 2.58 Å for Au–O, 3.22 Å for K–O, 3.72 Å for Rb–O and 2.06 Å for V–O.

| Face | Atoms | Area (Å²) | Like sides | Broken bonds | Largest move (Å) | As cut | Relaxed | Shaken |
| --- | --- | --- | --- | --- | --- | --- | --- | --- |
| (110) | 80 | 82.7 | no | 3 K–O, 6 Ag–O, 2 Rb–O | 0.28 | 0.495 | 0.445 | 0.445 |
| (010) | 80 | 120.6 | no | 4 Rb–O, 6 Ag–O, 6 K–O | 0.48 | 0.521 | 0.459 | 0.459 |
| (001) | 80 | 52.7 | no | 4 K–O, 2 V–O, 2 Ag–O | 1.93 | 1.630 | 0.609 | 0.609 |
| (001) | 80 | 52.7 | no | 2 V–O, 1 K–O, 3 Rb–O, 1 Ag–O | 1.91 | 1.549 | 0.621 | 0.620 |
| (001) | 80 | 52.7 | no | 2 V–O, 4 K–O, 2 Ag–O | 1.49 | 1.569 | 0.672 | 0.670 |
| (2 0 −1) | 160 | 230.3 | yes | 2 Au–O, 12 Rb–O, 8 K–O, 8 Ag–O, 8 V–O | 2.50 | 1.849 | 0.698 | 0.696 |
| (100) | 80 | 113.3 | yes | 6 K–O, 12 Ag–O, 4 Rb–O | 0.47 | 0.880 | 0.700 | 0.700 |
| (1 1 −1) | 80 | 91.9 | no | 2 V–O, 3 Rb–O, 3 Ag–O, 3 K–O | 1.20 | 1.043 | 0.704 | 0.704 |
| (1 1 −1) | 80 | 91.9 | no | 3 Ag–O, 2 V–O, 3 K–O, 2 Rb–O, 1 Au–O | 1.72 | 1.258 | 0.709 | 0.709 |
| (001) | 160 | 105.3 | no | 4 V–O, 1 K–O, 7 Rb–O, 2 Ag–O | 2.03 | 1.695 | 0.860 | 0.728 |
| (111) | 80 | 103.9 | no | 2 V–O, 3 Rb–O, 7 Ag–O, 5 K–O | 1.14 | 1.225 | 0.734 | 0.734 |
| (2 0 −1) | 80 | 115.1 | no | 6 K–O, 5 Ag–O, 4 V–O, 4 Rb–O, 1 Au–O | 2.38 | 1.835 | 0.734 | 0.719 |
| (201) | 120 | 134.1 | no | 2 V–O, 7 Rb–O, 10 Ag–O, 12 K–O, 1 Au–O | 2.27 | 1.459 | 0.735 | rejected |
| (2 0 −1) | 160 | 230.3 | no | 2 Au–O, 12 Rb–O, 8 K–O, 8 Ag–O, 8 V–O | 2.70 | 1.859 | 0.742 | 0.741 |
| (1 1 −2) | 160 | 249.6 | no | 17 K–O, 6 Ag–O, 8 V–O, 10 Rb–O | 1.98 | 1.502 | 0.742 | 0.742 |
| (111) | 80 | 103.9 | no | 6 Ag–O, 2 V–O, 6 K–O, 3 Rb–O | 1.33 | 1.137 | 0.750 | 0.741 |
| (1 1 −2) | 80 | 124.8 | no | 3 Ag–O, 4 V–O, 5 Rb–O, 8 K–O | 2.81 | 1.485 | 0.755 | 0.755 |
| (010) | 80 | 120.6 | no | 12 Ag–O, 4 Rb–O, 6 K–O | 1.29 | 0.967 | 0.759 | 0.759 |
| (1 1 −2) | 80 | 124.8 | no | 9 K–O, 3 Ag–O, 4 V–O, 5 Rb–O | 1.53 | 1.528 | 0.823 | 0.823 |
| (111) | 80 | 103.9 | no | 2 V–O, 2 Rb–O, 6 Ag–O, 4 K–O, 1 Au–O | 1.42 | 1.320 | 0.823 | 0.823 |
| (021) | 80 | 131.6 | no | 2 V–O, 6 Rb–O, 7 Ag–O, 7 K–O | 1.67 | 1.147 | 0.829 | 0.829 |
| (010) | 80 | 120.6 | no | 5 Rb–O, 5 Ag–O, 1 V–O, 7 K–O, 2 Au–O | 1.33 | 1.261 | 0.833 | 0.833 |
| (1 1 −1) | 80 | 91.9 | no | 7 Ag–O, 2 V–O, 3 Rb–O, 3 K–O | 2.22 | 1.316 | 0.835 | 0.835 |
| (111) | 80 | 103.9 | no | 7 Ag–O, 2 V–O, 4 Rb–O, 5 K–O | 2.39 | 1.247 | 0.847 | 0.847 |
| (1 1 −1) | 80 | 91.9 | no | 3 Ag–O, 2 V–O, 8 K–O, 4 Rb–O | 1.19 | 1.161 | 0.851 (cut to 40 steps, as more were rejected) | rejected |
| (201) | 120 | 134.1 | no | 5 V–O, 5 Rb–O, 10 K–O, 8 Ag–O | 2.59 | 2.081 | 0.858 | 0.852 |
| (201) | 120 | 134.1 | no | 9 K–O, 2 V–O, 12 Ag–O, 5 Rb–O | 2.69 | 1.209 | 0.872 | 0.872 |
| (111) | 160 | 207.8 | no | 11 Ag–O, 5 V–O, 11 K–O, 7 Rb–O | 2.39 | 1.374 | 0.882 | 0.881 |
| (201) | 120 | 134.1 | no | 11 Ag–O, 2 V–O, 6 Rb–O, 10 K–O | 1.58 | 1.183 | 0.897 (cut to 40 steps, as more were rejected) | rejected |
| (2 0 −1) | 80 | 115.1 | no | 9 Ag–O, 2 V–O, 6 Rb–O, 8 K–O | 2.93 | 1.274 | 0.917 | 0.917 |
| (021) | 80 | 131.6 | no | 5 Rb–O, 9 Ag–O, 2 V–O, 6 K–O | 0.74 | 1.053 | 0.934 | 0.934 |
| (010) | 80 | 120.6 | no | 1 V–O, 5 Rb–O, 5 Ag–O, 6 K–O, 2 Au–O | 1.42 | 1.253 | 0.950 | 0.950 |
| (100) | 80 | 113.3 | no | 5 Ag–O, 2 V–O, 6 Rb–O, 9 K–O, 1 Au–O | 2.07 | 1.759 | 0.954 | 0.952 |
| (2 0 −1) | 80 | 115.1 | no | 6 K–O, 9 Ag–O, 2 V–O, 5 Rb–O | 1.74 | 1.228 | 0.992 | 0.992 |
| (110) | 160 | 165.5 | no | 4 K–O, 2 V–O, 13 Ag–O, 4 Rb–O | 2.53 | 1.369 | 1.011 | 1.011 |
| (1 1 −2) | 80 | 124.8 | no | 3 Ag–O, 4 V–O, 6 K–O, 5 Rb–O | 1.27 | 1.504 | 1.075 (cut to 40 steps, as more were rejected) | rejected |
| (1 1 −2) | 80 | 124.8 | no | 4 V–O, 5 Ag–O, 4 K–O, 4 Rb–O | 1.37 | 1.415 | 1.084 | 1.084 |
| (110) | 160 | 165.5 | no | 4 K–O, 12 Ag–O, 2 V–O, 4 Rb–O | 1.22 | 1.330 | 1.092 | 1.091 |
| (110) | 80 | 82.7 | no | 2 K–O, 6 Ag–O, 1 V–O, 2 Rb–O | 1.22 | 1.330 | 1.092 | 1.092 |
| (001) | 80 | 52.7 | no | 2 Rb–O, 2 V–O, 2 K–O, 1 Ag–O | 1.14 | 1.893 | 1.138 | 1.138 |
| (021) | 80 | 131.6 | no | 8 Ag–O, 4 V–O, 9 K–O, 2 Rb–O | 1.45 | 1.868 | 1.339 | 1.338 |
| (1 1 −2) | 80 | 124.8 | no | 4 Ag–O, 4 V–O, 10 K–O, 6 Rb–O | 1.59 | 1.672 | 1.392 (cut to 40 steps, as more were rejected) | rejected |
| (021) | 80 | 131.6 | no | 13 Ag–O, 5 Rb–O, 2 V–O, 6 K–O |  | 1.272 | rejected | rejected |
| (100) | 80 | 113.3 | no | 11 K–O, 6 Rb–O, 9 Ag–O, 1 Au–O |  | 1.331 | rejected | rejected |
| (1 1 −1) | 160 | 183.7 | no | 5 V–O, 5 Ag–O, 7 K–O, 6 Rb–O |  | 1.351 | rejected | rejected |
| (100) | 80 | 113.3 | no | 11 K–O, 9 Ag–O, 6 Rb–O, 1 Au–O |  | 1.558 | rejected | rejected |
| (2 0 −1) | 160 | 230.3 | yes | 14 Ag–O, 16 K–O, 8 V–O, 8 Rb–O |  | 1.868 | rejected | rejected |
| (021) | 160 | 263.1 | no | 3 Rb–O, 15 Ag–O, 9 V–O, 18 K–O |  | 1.904 | rejected | rejected |
| (001) | 160 | 105.3 | yes | 6 Ag–O, 8 K–O, 8 V–O |  | 4.056 | rejected | rejected |
| (100) | 80 | 113.3 | yes | 8 V–O, 2 Rb–O |  | 4.302 | rejected | rejected |

A face's best cut is its lowest, though a tie within 5% goes to one with like sides, and then to the one with fewest atoms. The whole ranking took 13.1 core-hours.

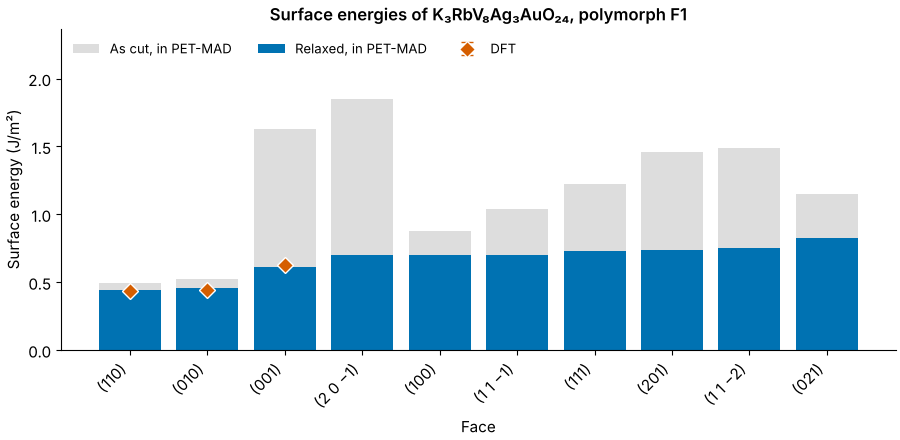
The energy of each face's best cut, before and after relaxing in PET-MAD, and in DFT for the faces that were run there, with their numerical errors where those are larger than the markers.

### The equilibrium shape

By Wulff's construction, the shape of least surface energy for its volume has each face at a distance from the centre in proportion to its γ. A face whose plane lies outside the others' doesn't appear. Where a slab's sides differ, both get their mean energy.

| Face | γ (J/m²) | Share of the area |
| --- | --- | --- |
| (110) | 0.445 | 54% |
| (010) | 0.459 | 15% |
| (001) | 0.609 | 24% |
| (2 0 −1) | 0.698 | 4% |
| (100) | 0.700 | none |
| (1 1 −1) | 0.704 | 1% |
| (111) | 0.734 | none |
| (201) | 0.735 | under 1% |
| (1 1 −2) | 0.755 | 3% |
| (021) | 0.829 | none |

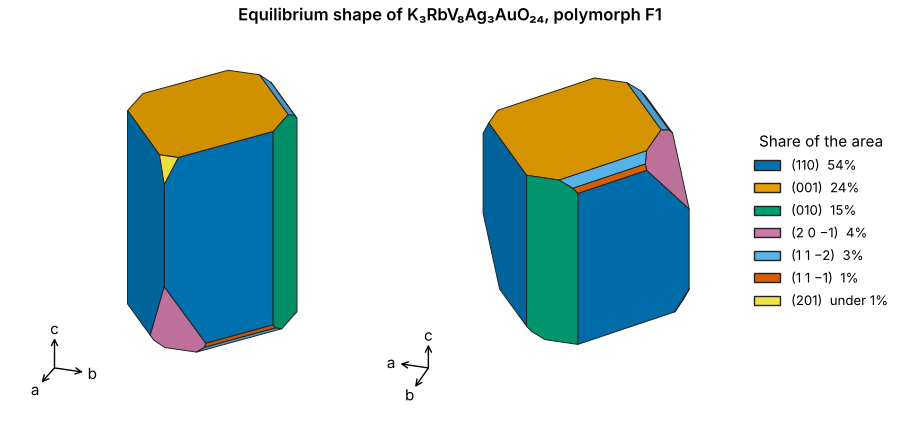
The equilibrium shape by Wulff's construction from PET-MAD's surface energies, seen from two directions. Faces that symmetry makes equal share a colour with their opposites, and the arrows are the cell's edges.

The mean over the area is Σ share × γ = 0.507 J/m², and the faces' spread about it is 18% of that. With the distances in units of γ, the shape has an area of 5.344 and a volume of 0.9029, so its shape factor A/V^(2/3) is 5.72, against (36π)^(1/3) = 4.84 for a sphere. The crystal has 14.85 Å³ an atom, so a particle whose volume is that of a cube of side L has a surface energy per atom of 31.64 meV/Å² × 5.72 × 14.85 Å³/L, which is 54 meV for 5 nm, 13 meV for 20 nm and 3 meV for 100 nm.

### Slabs in DFT

The faces (110), (010) and (001) are calculated in r²SCAN+rVV10, in VASP with a 600 eV cutoff. Each run starts from PET-MAD's slab. After each DFT point, the next geometry is the least of PET-MAD's energy with its slope corrected to DFT's forces, within 0.2 Å.

#### The (110) face

The slab has 80 atoms in 2 repeats of the crystal, and as cut is 13.7 Å thick between its outermost atoms, with 15.9 Å of vacuum. Its surface cell is 7.269 by 11.504 Å at 98.4°, with an area of 82.73 Å², and its k-mesh is 3×2×1. The cut breaks 3 K–O bonds, 6 Ag–O bonds and 2 Rb–O bonds in each surface cell. For speed the projectors are applied in real space, here and in the crystal's run. Its two sides differ, so a dipole correction is applied, and the energy is the mean of the two. The 34 atoms nearest the middle are held.

The crystal itself is calculated first, in a cell with the same surface vectors and a 3×2×3 mesh, so that errors of the mesh cancel. VASP printed:

```
  FREE ENERGIE OF THE ION-ELECTRON SYSTEM (eV)
  ---------------------------------------------------
  free  energy   TOTEN  =      -499.11489815 eV

  energy  without entropy=     -499.11489815  energy(sigma->0) =     -499.11489815

 POSITION                                       TOTAL-FORCE (eV/Angst)
 -----------------------------------------------------------------------------------
      3.94046      6.55127      1.09113        -0.008520      0.002494     -0.006717
      3.08420     -0.00761      6.10091         0.004923      0.012930      0.001746
      3.60756      9.41495      1.11529        -0.000382     -0.012263     -0.006629
      1.66124      8.48543      6.11331         0.013730     -0.002022      0.006983
      6.10148      8.14146      1.84332         0.011233      0.000197     -0.001458
     -0.54953      9.71245      5.00382        -0.006347     -0.006215     -0.016739
      4.62697     10.93856      3.22562         0.016210      0.007663      0.006134
      0.88469      6.96316      3.86544        -0.003658     -0.002529     -0.008996
      3.49118      7.64162      4.17188         0.004515      0.007965     -0.009295
      1.97821     10.42746      3.22291        -0.014653      0.003953      0.007053
     -0.99322     10.83706      0.51560        -0.005235     -0.006874      0.014333
      5.89861      7.09329      6.41766         0.007736      0.001008      0.000991
      4.85730      0.89646      1.28917        -0.008290      0.002821     -0.012832
      2.36108      5.69289      5.92056         0.004674     -0.000462      0.005002
      4.61660      1.80792      4.50341        -0.001474     -0.000088     -0.007724
      2.72923      4.67034      2.81890        -0.002488      0.002900     -0.003414
      6.93512      2.60990      2.13774         0.008841      0.003291      0.003422
      0.28467      3.94064      5.12198        -0.002892     -0.000439      0.010748
      4.61374      3.75604      0.99126        -0.005383      0.000358     -0.004238
      2.69454      2.84773      6.18610         0.007665     -0.002620      0.007636
      1.98975      1.47146      3.86799         0.000548      0.001534     -0.011211
      5.33557      5.30929      3.24647        -0.010436     -0.001519      0.003585
      0.23979      5.25793      0.58413         0.003966     -0.002683      0.001825
      7.10492      1.27148      6.66221         0.009885     -0.005850     -0.006189
      1.40282      7.65928      1.37357        -0.000120      0.000612     -0.005312
      2.17861      2.35895      1.37093         0.005338      0.000155     -0.000299
      5.01312      4.41469      5.72344        -0.000725     -0.000106      0.000779
      4.82417      8.09816      0.81405        -0.012687      0.009719     -0.003483
      0.49745      9.84208      6.22848        -0.002222      0.006621      0.010009
      3.34959     10.77508      2.24872        -0.008809     -0.008241      0.001853
      2.11431      7.18596      4.94629         0.002328      0.001235      0.012632
      5.79739      2.40059      0.95807        -0.012498     -0.002729     -0.001697
      1.47231      4.16219      6.24931        -0.009939      0.010226     -0.009590
      4.15522      5.08881      2.11129         0.011662     -0.009973      0.007738
      3.10465      1.49090      5.07191         0.005787     -0.010732      0.010902
      4.09336     10.09343      5.81347        -0.005569     -0.000818      0.005989
      5.87236      7.60548      4.10233         0.002140      0.004114      0.003537
      6.97419      1.63822      4.31177        -0.003113     -0.004257     -0.002491
      0.35454      4.79814      2.91661         0.003960      0.000582     -0.004258
      0.40332     10.61916      1.96514         0.000300      0.000044     -0.000323
 -----------------------------------------------------------------------------------
    total drift:                               -0.009748     -0.000666      0.006777
```

Its 40 atoms have −499.1149 eV, or −12.47787 eV each, and its largest force is 0.019 eV/Å. Those leftover forces are taken off the slab's, and the work that they do is added back to its energy, so that only the face moves the atoms.

The slab's point 1:

```
       N       E                     dE             d eps       ncg     rms          rms(c)
DAV:   1    -0.996658011537E+03   -0.99666E+03   -0.15398E+01  6645   0.320E+01    0.158E+01
DAV:   2    -0.993640709908E+03    0.30173E+01   -0.32276E+00  6735   0.231E+01    0.769E+00
DAV:   3    -0.993724163941E+03   -0.83454E-01   -0.57313E-01  7050   0.380E+00    0.655E+00
DAV:   4    -0.993693835893E+03    0.30328E-01   -0.15109E-01  7095   0.273E+00    0.209E+00
DAV:   5    -0.993683605265E+03    0.10231E-01   -0.60452E-02  7005   0.163E+00    0.153E+00
DAV:   6    -0.993683209276E+03    0.39599E-03   -0.10527E-02  7125   0.648E-01    0.141E+00
DAV:   7    -0.993681331555E+03    0.18777E-02   -0.60559E-03  6870   0.396E-01    0.948E-01
DAV:   8    -0.993677671311E+03    0.36602E-02   -0.87218E-03  6615   0.563E-01    0.265E-01
DAV:   9    -0.993677421361E+03    0.24995E-03   -0.36174E-03  7140   0.257E-01    0.133E-01
DAV:  10    -0.993677717036E+03   -0.29568E-03   -0.85854E-04  6735   0.151E-01    0.154E-01
DAV:  11    -0.993678538227E+03   -0.82119E-03   -0.31748E-04  4635   0.129E-01    0.886E-02
DAV:  12    -0.993680025188E+03   -0.14870E-02   -0.89176E-04  6105   0.133E-01    0.193E-01
DAV:  13    -0.993680238962E+03   -0.21377E-03   -0.40601E-04  5700   0.977E-02    0.139E-01
DAV:  14    -0.993680609379E+03   -0.37042E-03   -0.28005E-05  3090   0.507E-02    0.111E-01
DAV:  15    -0.993682270200E+03   -0.16608E-02   -0.12058E-03  5595   0.985E-02    0.669E-02
DAV:  16    -0.993682349496E+03   -0.79297E-04   -0.20716E-04  4440   0.642E-02    0.641E-02
DAV:  17    -0.993682500387E+03   -0.15089E-03   -0.36092E-05  3210   0.412E-02    0.572E-02
DAV:  18    -0.993683020019E+03   -0.51963E-03   -0.14679E-04  4245   0.538E-02    0.355E-02
DAV:  19    -0.993683228606E+03   -0.20859E-03   -0.12535E-04  4155   0.427E-02    0.303E-02
DAV:  20    -0.993683261794E+03   -0.33188E-04   -0.17104E-05  2880   0.357E-02    0.312E-02
DAV:  21    -0.993683314517E+03   -0.52722E-04   -0.12455E-05  2835   0.299E-02    0.246E-02
DAV:  22    -0.993683481413E+03   -0.16690E-03   -0.13167E-04  4200   0.341E-02    0.167E-02
DAV:  23    -0.993683515615E+03   -0.34201E-04   -0.10540E-05  2850   0.299E-02    0.213E-02
DAV:  24    -0.993683517977E+03   -0.23620E-05   -0.69513E-06  2700   0.222E-02
   1 F= -.99368352E+03 E0= -.99368352E+03  d E =-.325519E-22

  FREE ENERGIE OF THE ION-ELECTRON SYSTEM (eV)
  ---------------------------------------------------
  free  energy   TOTEN  =      -993.68351798 eV

  energy  without entropy=     -993.68351798  energy(sigma->0) =     -993.68351798

 dipolmoment           0.000000      0.000000      0.643487 electrons x Angstroem

 POSITION                                       TOTAL-FORCE (eV/Angst)
 -----------------------------------------------------------------------------------
      0.93366      7.16170      7.87084         0.092654      0.045196      0.020720
      1.92474      1.45367      7.94130         0.076903      0.047609      0.079759
      3.66161      7.58934      8.26839        -0.146205     -0.001143      0.059274
      4.64353      1.73676      8.50696        -0.175757     -0.004178      0.026186
     -0.53577      9.73403      9.05040         0.022930     -0.054707      0.041109
      0.20403      3.99314      9.20695         0.070011     -0.043834      0.030906
      2.32387      5.72888      9.89165         0.010446     -0.018113      0.080391
      3.08840      0.01945     10.10810        -0.045720      0.014022      0.003799
      1.73938      8.55688     10.11561        -0.041543      0.037999     -0.030531
      2.70175      2.90673     10.16231        -0.062917      0.009369     -0.031116
      5.90507      7.05520     10.51755         0.057192      0.001779     -0.019228
     -0.15869      1.25542     10.74642         0.071498     -0.022554     -0.015301
     -0.36993      9.85726     11.74082         0.040202      0.000004     -0.029405
      0.87406      4.30953     11.81239         0.028903     -0.029366     -0.098068
      5.20756      2.77546     12.25363         0.060233     -0.103170     -0.195708
      4.53428      5.57070     12.35351        -0.079448      0.054964     -0.100577
      4.20137      8.43438     12.37766         0.047191     -0.031024     -0.165631
      3.77905     11.29797     12.55154         0.025030      0.145240     -0.185395
     -0.57348      7.16089     13.10569         0.033250      0.034930      0.070888
      0.26016      1.62933     13.40011        -0.108767      0.014249     -0.189750
      3.32305      3.68976     14.08127         0.053748     -0.001272     -0.102321
      2.57203      9.44689     14.48528        -0.007100      0.010702     -0.090081
      5.22078      9.95798     14.48799        -0.072923     -0.005504     -0.169880
      5.92939      4.32872     14.50884        -0.113640     -0.055200     -0.218810
      1.47851      5.98258     15.12781        -0.055845     -0.047849     -0.219255
      2.58357      0.49089     15.13036        -0.128849     -0.033055     -0.247311
      4.08500      6.66104     15.43425         0.049568      0.024539     -0.140338
      5.21041      0.82735     15.76579         0.003647     -0.016066     -0.123461
      0.04429      8.73188     16.26619        -0.066182     -0.011893     -0.234873
      0.87848      2.96006     16.38435        -0.109436     -0.047103     -0.228062
      2.95490      4.71231     17.18293         0.116970      0.146122     -0.105475
      2.00595     10.39390     17.36329         0.065623      0.186899     -0.137830
      2.25505      7.50486     17.37568         0.088025     -0.111838     -0.179970
      3.28836      1.86716     17.44847        -0.003299     -0.135960     -0.079744
     -0.72953      6.01242     17.61680         0.003107      0.001663     -0.119152
      0.34364      0.27965     17.94456         0.028329     -0.003324     -0.161464
      0.17595      8.91532     18.93633        -0.006504      0.008739     -0.030884
      1.41715      3.32073     19.01102         0.058644     -0.017848     -0.280882
      5.66982      1.66283     19.53299         0.106550     -0.144146     -0.074060
      5.24877      4.50487     19.56888         0.005669      0.190207     -0.173462
      4.91162      7.33253     19.53811         0.002001      0.007243     -0.020102
      4.44257     10.22351     19.82255        -0.041753     -0.093450     -0.066137
      0.20279      6.11747     20.15353         0.011749      0.054141      0.027033
      0.85191      0.67357     20.56857        -0.100329     -0.030607     -0.080313
      3.72107      2.85021     21.21245         0.163952      0.012025     -0.109913
      3.14292      8.24599     21.55141        -0.117118      0.008542      0.061913
      5.77508      8.72047     21.77683         0.120901     -0.010708      0.085300
      6.46147      3.15615     21.72398        -0.122927     -0.043218     -0.058159
      4.98390      4.47553      9.82401        -0.018996      0.003216      0.029280
      2.77243      1.37838     12.63330         0.010790      0.040488      0.015716
      1.99663      6.67870     12.63594         0.019717      0.001914      0.054714
      5.60694      3.43412     16.98581         0.008603     -0.065622      0.143564
      3.29505      0.33152     19.82418         0.024391      0.042715      0.053801
      2.73970      5.59332     20.00008         0.019549     -0.039088      0.029094
      2.17294      7.24787      8.94028         0.042614     -0.061858     -0.040622
      3.09077      1.52202      9.08609         0.155432     -0.082677     -0.033410
      0.51849      9.86180     10.27725        -0.011822     -0.007566      0.046772
      1.44052      4.20565     10.27181        -0.058504      0.082266      0.039446
      5.41419      7.11556     12.09140        -0.015286      0.009225      0.059495
      6.39121      1.42002     12.22044        -0.024180     -0.015900      0.353579
      4.74904      4.10823     13.37367         0.014372     -0.023329      0.451010
      3.94341      9.79450     13.51109         0.015025     -0.010659      0.303833
      2.70813      6.20539     16.20866        -0.037715      0.056699      0.488496
      3.69846      0.51033     16.33428         0.086754      0.072776      0.426751
      1.09126      8.86151     17.49085        -0.077315     -0.017817      0.150104
      2.06572      3.18846     17.50910        -0.070009      0.009068      0.286935
      6.14565      6.04617     19.22502        -0.054299     -0.138337      0.022452
      6.95209      0.37707     19.45572         0.012668      0.086041      0.179810
      5.27271      3.04979     20.60227        -0.018889      0.019598      0.290249
      4.59728      8.65606     20.72494        -0.091351      0.132302     -0.045961
      4.13173     10.17160      9.82810        -0.008546     -0.003318      0.029390
      4.68718      9.11286     17.07584         0.012216     -0.039948      0.240109
      5.99085      7.52550      8.27353        -0.001554      0.061433     -0.080077
      6.96452      1.83506      8.48512        -0.027899     -0.057784     -0.093186
      0.94836      3.81756     14.17898         0.012985      0.033992      0.097475
     -0.80260      6.62490     15.36470         0.020589      0.002167      0.148099
      0.29923      0.65764     15.57415         0.003132      0.011607      0.220230
      1.40041      2.82177     21.30403         0.014994      0.009581      0.159711
      0.99714      9.63859     13.22751         0.045810      0.006325     -0.032303
      1.60110      8.58354     20.33268         0.088061     -0.056563     -0.069187
 -----------------------------------------------------------------------------------
    total drift:                                0.005101      0.003874      0.012839
```

The slab's point 2, which is its lowest:

```
       N       E                     dE             d eps       ncg     rms          rms(c)
DAV:   1    -0.987565677741E+03   -0.98757E+03   -0.39151E+02  6000   0.117E+02    0.624E+00
DAV:   2    -0.993052635822E+03   -0.54870E+01   -0.51919E+01  5925   0.260E+01    0.157E+00
DAV:   3    -0.993690770841E+03   -0.63814E+00   -0.63181E+00  7200   0.909E+00    0.165E+00
DAV:   4    -0.993728156656E+03   -0.37386E-01   -0.50050E-01  7065   0.299E+00    0.146E+00
DAV:   5    -0.993718423523E+03    0.97331E-02   -0.57233E-02  7020   0.108E+00    0.110E+00
DAV:   6    -0.993712470534E+03    0.59530E-02   -0.65975E-02  6825   0.108E+00    0.393E-01
DAV:   7    -0.993717742925E+03   -0.52724E-02   -0.29435E-02  7005   0.606E-01    0.352E-01
DAV:   8    -0.993714459216E+03    0.32837E-02   -0.83045E-03  6900   0.465E-01    0.196E-01
DAV:   9    -0.993714480192E+03   -0.20976E-04   -0.57013E-03  6885   0.245E-01    0.146E-01
DAV:  10    -0.993714575055E+03   -0.94863E-04   -0.94793E-04  5430   0.170E-01    0.113E-01
DAV:  11    -0.993714670603E+03   -0.95548E-04   -0.67780E-04  5745   0.135E-01    0.512E-02
DAV:  12    -0.993714696133E+03   -0.25530E-04   -0.20697E-04  4830   0.890E-02    0.444E-02
DAV:  13    -0.993714806676E+03   -0.11054E-03   -0.11727E-04  4275   0.466E-02    0.338E-02
DAV:  14    -0.993714910417E+03   -0.10374E-03   -0.37272E-05  3435   0.414E-02    0.124E-02
DAV:  15    -0.993714942799E+03   -0.32382E-04   -0.37140E-05  3000   0.372E-02    0.822E-03
DAV:  16    -0.993715003970E+03   -0.61171E-04   -0.20509E-05  2820   0.293E-02    0.518E-03
DAV:  17    -0.993715094617E+03   -0.90647E-04   -0.54342E-05  3375   0.279E-02    0.611E-03
DAV:  18    -0.993715134489E+03   -0.39872E-04   -0.12162E-05  2700   0.283E-02    0.533E-03
DAV:  19    -0.993715157293E+03   -0.22804E-04   -0.10264E-05  2655   0.224E-02
   1 F= -.99371516E+03 E0= -.99371516E+03  d E =-.990267E-30

  FREE ENERGIE OF THE ION-ELECTRON SYSTEM (eV)
  ---------------------------------------------------
  free  energy   TOTEN  =      -993.71515729 eV

  energy  without entropy=     -993.71515729  energy(sigma->0) =     -993.71515729

 dipolmoment           0.000000      0.000000      0.589545 electrons x Angstroem

 POSITION                                       TOTAL-FORCE (eV/Angst)
 -----------------------------------------------------------------------------------
      0.93410      7.16585      7.87417        -0.021164      0.002251      0.002685
      1.91612      1.44547      7.96402        -0.002959     -0.003983     -0.018694
      3.64418      7.58953      8.29776         0.002104      0.006386     -0.000961
      4.63245      1.71245      8.51009        -0.003386     -0.004283     -0.001737
     -0.55548      9.71704      9.07008        -0.012100     -0.003743     -0.014464
      0.21419      3.95145      9.19275        -0.011157     -0.008181      0.002637
      2.30751      5.72431      9.92015         0.001306     -0.005420      0.004819
      3.06985      0.00947     10.12638         0.001691      0.008411      0.009582
      1.71698      8.55009     10.12741         0.013882     -0.008315      0.008059
      2.70009      2.90137     10.16379         0.000397     -0.001832      0.024985
      5.91971      7.05453     10.51823         0.003167     -0.000472      0.012680
     -0.15268      1.24951     10.74904         0.002840     -0.006575     -0.001902
     -0.38340      9.85373     11.75699        -0.013821     -0.007432      0.027671
      0.84473      4.28247     11.80403        -0.003638     -0.004021      0.015671
      5.20756      2.77546     12.25363         0.039373     -0.094263     -0.200358
      4.53428      5.57070     12.35351        -0.060447      0.074297     -0.107597
      4.20137      8.43438     12.37766         0.055913     -0.049762     -0.178321
      3.77905     11.29797     12.55154         0.010256      0.131732     -0.167725
     -0.57348      7.16089     13.10569         0.050256      0.024170      0.116880
      0.26016      1.62933     13.40011        -0.118904      0.002111     -0.166518
      3.32305      3.68976     14.08127         0.046137      0.000612     -0.105923
      2.57203      9.44689     14.48528        -0.013503      0.012997     -0.104718
      5.22078      9.95798     14.48799        -0.082887     -0.007389     -0.170395
      5.92939      4.32872     14.50884        -0.116511     -0.058517     -0.219484
      1.47851      5.98258     15.12781        -0.056638     -0.052852     -0.224924
      2.58357      0.49089     15.13036        -0.115488     -0.033953     -0.243497
      4.08500      6.66104     15.43425         0.034325      0.025120     -0.141572
      5.21041      0.82735     15.76579        -0.002255     -0.014663     -0.120685
      0.04429      8.73188     16.26619        -0.051705     -0.002935     -0.236561
      0.87848      2.96006     16.38435        -0.051899     -0.027474     -0.163242
      2.95490      4.71231     17.18293         0.073431      0.085481     -0.053863
      2.00595     10.39390     17.36329         0.065987      0.191614     -0.126077
      2.25505      7.50486     17.37568         0.080782     -0.106961     -0.185374
      3.28836      1.86716     17.44847        -0.020594     -0.106240     -0.033997
     -0.74718      6.02483     17.59739         0.005103      0.011010      0.013088
      0.35015      0.28360     17.92254         0.003988     -0.002977      0.016417
      0.17184      8.91421     18.93134         0.005057     -0.008281      0.038248
      1.40654      3.31493     19.00833        -0.001342     -0.003459      0.036656
      5.70078      1.66874     19.52721         0.002145      0.006987      0.001635
      5.25982      4.51405     19.55209        -0.008399     -0.005537      0.003798
      4.90682      7.33980     19.54538        -0.006689      0.000285      0.004482
      4.44055     10.22401     19.79283        -0.002578      0.003986     -0.005190
      0.20431      6.14122     20.13431         0.005785      0.002152     -0.019281
      0.86418      0.66610     20.55568         0.019997      0.006120      0.007926
      3.74447      2.85115     21.19054         0.009504      0.008870     -0.009711
      3.13646      8.26844     21.55780        -0.029285      0.011086     -0.010139
      5.77329      8.74452     21.77343         0.015878      0.014089      0.012857
      6.46902      3.15576     21.73293        -0.004819     -0.005839     -0.017008
      4.99270      4.46431      9.84404         0.004238     -0.003721      0.009801
      2.77243      1.37838     12.63330         0.002584      0.043219      0.030080
      1.99663      6.67870     12.63594         0.008689     -0.026222      0.051973
      5.60694      3.43412     16.98581         0.004829     -0.066620      0.113865
      3.32559      0.34379     19.84740         0.014974      0.001080     -0.007107
      2.74434      5.57149     20.03701         0.002614     -0.012322     -0.014733
      2.15785      7.23745      8.95890         0.007984      0.011405      0.010190
      3.08693      1.50664      9.10129        -0.011293     -0.007740      0.003034
      0.50106      9.85239     10.29442         0.005804      0.007656      0.001588
      1.43010      4.19099     10.27225         0.004990     -0.006782     -0.019175
      5.41688      7.11533     12.09002        -0.015033      0.010847     -0.021192
      6.39121      1.42002     12.22044         0.075298     -0.019481      0.283540
      4.74904      4.10823     13.37367         0.022372     -0.025534      0.458618
      3.94341      9.79450     13.51109         0.034443     -0.009279      0.319255
      2.70813      6.20539     16.20866        -0.025786      0.048833      0.497996
      3.69846      0.51033     16.33428         0.068405      0.067690      0.422583
      1.09126      8.86151     17.49085        -0.044575     -0.005613      0.023091
      2.06244      3.18761     17.51559         0.007723      0.005900     -0.046930
      6.14258      6.05852     19.21086         0.000090      0.006064     -0.009251
      6.96778      0.37606     19.44097        -0.018527     -0.002662     -0.031923
      5.29684      3.05943     20.59626         0.009640     -0.019169     -0.006905
      4.59103      8.67375     20.72330         0.002435     -0.014998     -0.022319
      4.11475     10.15969      9.85728        -0.006077      0.000802      0.002483
      4.68718      9.11286     17.07584         0.006932     -0.053148      0.210096
      5.97694      7.55595      8.25318         0.006151      0.010896      0.009215
      6.94400      1.78859      8.44827         0.009298     -0.001306      0.008783
      0.94836      3.81756     14.17898         0.013306      0.033055      0.096783
     -0.80260      6.62490     15.36470         0.019527      0.015057      0.092186
      0.29923      0.65764     15.57415         0.004583      0.019071      0.178756
      1.41628      2.80191     21.35672         0.002887     -0.005859     -0.001182
      0.99714      9.63859     13.22751         0.053542     -0.001051      0.035743
      1.61276      8.58055     20.31247        -0.009181      0.005530      0.010200
 -----------------------------------------------------------------------------------
    total drift:                                0.003291      0.004806     -0.014921
```

The whole job in r²SCAN+rVV10, with the crystal's run, took 40 minutes on a machine with 60 CPU cores. For each point the relaxation's driver returned the following. Its force is the largest on a free atom, after the crystal's are taken off.

| Point | Energy (eV) | Work added back (eV) | Largest force (eV/Å) | Surface energy (J/m²) | Expected further fall (J/m²) | Electronic cycles |
| --- | --- | --- | --- | --- | --- | --- |
| 1 | −993.6835 | −0.0066 | 0.303 | 0.4396 | 0.0030 | 24 |
| 2 | −993.7152 | −0.0058 | 0.042 | 0.4366 | 0.0002 | 19 |

At the lowest point, γ = (E_slab + W − N e_crystal)/2A = (−993.7152 + (−0.0058) − 80 × (−12.47787))/(2 × 82.73) = 0.02725 eV/Å², or 0.437 J/m². PET-MAD gave 0.445. The largest force on a held atom is 0.50 eV/Å. The relaxation ends here, since a further step is expected to gain under 0.004 J/m².

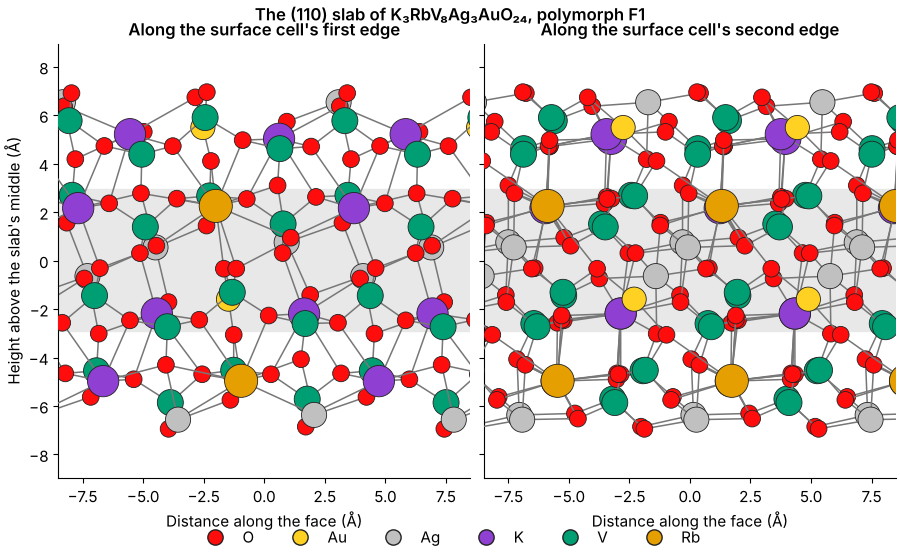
The (110) slab at its lowest point in DFT, seen edge on from two directions, with vacuum above and below. The grey band spans the atoms that were held where the crystal has them.

To test the thickness, the same cut is relaxed in PET-MAD with more repeats and a deeper skin of free atoms, in the cut's own symmetry. It returned:

| Atoms | Thickness (Å) | Energy (eV) | Crystal's energy per atom (eV) | γ (J/m²) |
| --- | --- | --- | --- | --- |
| 80 | 13.74 | −627.1186 | −7.896378 | 0.4446 |
| 120 | 20.91 | −943.0076 | −7.896378 | 0.4413 |

To test the mesh, the first point is run again on 4×3×1, with the crystal on 4×3×4. The crystal's energy and then the slab's:

```
  FREE ENERGIE OF THE ION-ELECTRON SYSTEM (eV)
  ---------------------------------------------------
  free  energy   TOTEN  =      -499.11467219 eV

  energy  without entropy=     -499.11467219  energy(sigma->0) =     -499.11467219

  FREE ENERGIE OF THE ION-ELECTRON SYSTEM (eV)
  ---------------------------------------------------
  free  energy   TOTEN  =      -993.68229932 eV

  energy  without entropy=     -993.68229932  energy(sigma->0) =     -993.68229932
```

With −0.0057 eV of work added back, they give 0.4397 J/m² against 0.4396, a change of +0.0001.

Once relaxed it has O and Ag outermost. The atom that moved most is K 54, by 0.30 Å. The atoms are numbered in the order of VASP's output. In the table x and y lie in the face and z is the height above the slab's middle, all in Å. The move is from the atom's place in the crystal, and a positive outward move is away from the middle. Neighbours are counted out to the bonds' cutoffs.

| Atom | x | y | z | Move | Outward | Neighbours in the crystal, as cut and relaxed |
| --- | --- | --- | --- | --- | --- | --- |
| O 1 | 0.934 | 7.166 | −6.944 | 0.222 | +0.076 | 4, 2, 2 |
| O 2 | 1.916 | 1.445 | −6.854 | 0.079 | −0.011 | 3, 2, 2 |
| O 3 | 3.644 | 7.590 | −6.521 | 0.167 | −0.041 | 3, 3, 3 |
| O 4 | 4.632 | 1.712 | −6.308 | 0.124 | +0.078 | 4, 4, 4 |
| O 5 | −0.555 | 9.717 | −5.748 | 0.020 | +0.018 | 3, 3, 3 |
| O 6 | 0.214 | 3.951 | −5.626 | 0.073 | +0.014 | 4, 3, 3 |
| O 7 | 2.308 | 5.724 | −4.898 | 0.105 | +0.085 | 4, 4, 4 |
| O 8 | 1.398 | 11.392 | −4.692 | 0.063 | +0.059 | 4, 4, 4 |
| O 9 | 1.717 | 8.550 | −4.691 | 0.111 | +0.070 | 4, 4, 4 |
| O 10 | 2.700 | 2.901 | −4.655 | 0.120 | +0.107 | 4, 4, 4 |
| O 11 | 5.920 | 7.055 | −4.300 | 0.047 | −0.016 | 4, 4, 4 |
| O 12 | −0.153 | 1.250 | −4.069 | 0.025 | −0.002 | 3, 3, 3 |
| O 13 | −0.383 | 9.854 | −3.061 | 0.027 | +0.021 | 3, 3, 3 |
| O 14 | 0.845 | 4.282 | −3.014 | 0.044 | +0.042 | 3, 3, 3 |
| O 15 | 5.208 | 2.775 | −2.565 | held |  | 4, 4, 4 |
| O 16 | 4.534 | 5.571 | −2.465 | held |  | 4, 4, 4 |
| O 17 | 4.201 | 8.434 | −2.441 | held |  | 4, 4, 4 |
| O 18 | 3.779 | 11.298 | −2.267 | held |  | 4, 4, 4 |
| O 19 | −0.573 | 7.161 | −1.713 | held |  | 3, 3, 3 |
| O 20 | 0.260 | 1.629 | −1.418 | held |  | 4, 4, 4 |
| O 21 | 3.323 | 3.690 | −0.737 | held |  | 3, 3, 3 |
| O 22 | 2.572 | 9.447 | −0.333 | held |  | 3, 3, 3 |
| O 23 | 5.221 | 9.958 | −0.330 | held |  | 3, 3, 3 |
| O 24 | 5.929 | 4.329 | −0.309 | held |  | 4, 4, 4 |
| O 25 | 1.479 | 5.983 | 0.309 | held |  | 4, 4, 4 |
| O 26 | 2.584 | 0.491 | 0.312 | held |  | 3, 3, 3 |
| O 27 | 4.085 | 6.661 | 0.616 | held |  | 3, 3, 3 |
| O 28 | 5.210 | 0.827 | 0.947 | held |  | 4, 4, 4 |
| O 29 | 0.044 | 8.732 | 1.448 | held |  | 3, 3, 3 |
| O 30 | 0.878 | 2.960 | 1.566 | held |  | 4, 4, 4 |
| O 31 | 2.955 | 4.712 | 2.365 | held |  | 4, 4, 4 |
| O 32 | 2.006 | 10.394 | 2.545 | held |  | 4, 4, 4 |
| O 33 | 2.255 | 7.505 | 2.557 | held |  | 4, 4, 3 |
| O 34 | 3.288 | 1.867 | 2.630 | held |  | 4, 4, 4 |
| O 35 | −0.747 | 6.025 | 2.779 | 0.124 | −0.083 | 4, 4, 4 |
| O 36 | 0.350 | 0.284 | 3.104 | 0.080 | −0.002 | 3, 3, 3 |
| O 37 | 0.172 | 8.914 | 4.113 | 0.051 | −0.024 | 3, 3, 3 |
| O 38 | 1.407 | 3.315 | 4.190 | 0.032 | −0.016 | 3, 3, 3 |
| O 39 | 5.701 | 1.669 | 4.709 | 0.188 | +0.096 | 4, 4, 4 |
| O 40 | 5.260 | 4.514 | 4.734 | 0.154 | +0.021 | 4, 4, 4 |
| O 41 | 4.907 | 7.340 | 4.727 | 0.160 | −0.010 | 4, 4, 4 |
| O 42 | 4.441 | 10.224 | 4.975 | 0.132 | +0.063 | 4, 4, 4 |
| O 43 | 0.204 | 6.141 | 5.316 | 0.240 | −0.149 | 3, 2, 2 |
| O 44 | 0.864 | 0.666 | 5.737 | 0.030 | −0.022 | 4, 3, 3 |
| O 45 | 3.744 | 2.851 | 6.372 | 0.234 | −0.069 | 3, 3, 4 |
| O 46 | 3.136 | 8.268 | 6.739 | 0.226 | −0.105 | 3, 2, 3 |
| O 47 | 5.773 | 8.745 | 6.955 | 0.260 | +0.108 | 3, 1, 1 |
| O 48 | 6.469 | 3.156 | 6.915 | 0.205 | +0.046 | 4, 2, 2 |
| K 49 | 4.993 | 4.464 | −4.974 | 0.065 | −0.036 | 8, 7, 7 |
| K 50 | 2.772 | 1.378 | −2.185 | held |  | 7, 7, 7 |
| K 51 | 1.997 | 6.679 | −2.182 | held |  | 7, 7, 7 |
| K 52 | 5.607 | 3.434 | 2.167 | held |  | 8, 8, 8 |
| K 53 | 3.326 | 0.344 | 5.029 | 0.077 | +0.036 | 7, 6, 6 |
| K 54 | 2.744 | 5.571 | 5.219 | 0.299 | +0.223 | 7, 6, 7 |
| V 55 | 2.158 | 7.237 | −5.859 | 0.099 | +0.072 | 4, 4, 4 |
| V 56 | 3.087 | 1.507 | −5.717 | 0.060 | +0.055 | 4, 4, 4 |
| V 57 | 0.501 | 9.852 | −4.524 | 0.022 | +0.019 | 4, 4, 4 |
| V 58 | 1.430 | 4.191 | −4.546 | 0.080 | +0.062 | 4, 4, 4 |
| V 59 | 5.417 | 7.115 | −2.728 | 0.014 | −0.014 | 4, 4, 4 |
| V 60 | 6.391 | 1.420 | −2.598 | held |  | 4, 4, 4 |
| V 61 | 4.749 | 4.108 | −1.445 | held |  | 4, 4, 4 |
| V 62 | 3.943 | 9.794 | −1.307 | held |  | 4, 4, 4 |
| V 63 | 2.708 | 6.205 | 1.390 | held |  | 4, 4, 4 |
| V 64 | 3.698 | 0.510 | 1.516 | held |  | 4, 4, 4 |
| V 65 | 1.091 | 8.862 | 2.673 | held |  | 4, 4, 4 |
| V 66 | 2.062 | 3.188 | 2.697 | 0.008 | +0.004 | 4, 4, 4 |
| V 67 | 6.143 | 6.059 | 4.393 | 0.159 | −0.043 | 4, 4, 4 |
| V 68 | 6.968 | 0.376 | 4.623 | 0.078 | +0.043 | 4, 4, 4 |
| V 69 | 5.297 | 3.059 | 5.778 | 0.094 | +0.045 | 4, 4, 4 |
| V 70 | 4.591 | 8.674 | 5.905 | 0.154 | +0.034 | 4, 4, 4 |
| Rb 71 | 4.115 | 10.160 | −4.961 | 0.081 | +0.041 | 12, 10, 10 |
| Rb 72 | 4.687 | 9.113 | 2.258 | held |  | 12, 12, 12 |
| Ag 73 | 5.977 | 7.556 | −6.565 | 0.133 | −0.066 | 6, 4, 4 |
| Ag 74 | 6.944 | 1.789 | −6.370 | 0.162 | −0.052 | 6, 4, 4 |
| Ag 75 | 0.948 | 3.818 | −0.639 | held |  | 6, 6, 6 |
| Ag 76 | −0.803 | 6.625 | 0.546 | held |  | 6, 6, 6 |
| Ag 77 | 0.299 | 0.658 | 0.756 | held |  | 6, 6, 6 |
| Ag 78 | 1.416 | 2.802 | 6.538 | 0.131 | 0.000 | 6, 4, 4 |
| Au 79 | 0.997 | 9.639 | −1.591 | held |  | 2, 2, 2 |
| Au 80 | 1.613 | 8.581 | 5.494 | 0.123 | −0.093 | 2, 2, 2 |

These are the cut slab's bonds that have an atom within 2 Å of the outermost ones, with the same pairs of atoms after relaxing.

| Bond | Count | Mean and range as cut (Å) | Relaxed (Å) |
| --- | --- | --- | --- |
| Ag–O | 12 | 2.394 (2.33 to 2.51) | 2.340 (2.28 to 2.42) |
| Au–O | 2 | 2.025 (2.02) | 2.008 (1.99 to 2.02) |
| K–O | 19 | 2.837 (2.64 to 3.05) | 2.864 (2.58 to 3.33) |
| Rb–O | 11 | 3.093 (2.77 to 3.55) | 3.094 (2.75 to 3.65) |
| V–O | 21 | 1.714 (1.62 to 1.82) | 1.713 (1.58 to 1.81) |

No surface stress is taken from this slab, since a held atom is under more than 0.5 eV/Å or has lost a neighbour.

By Tersoff and Hamann's rule, an STM's current follows the density of the states between the Fermi level and the bias, at the tip. The tip is set to follow the density that those states have on average 2.5 Å above the outermost atom, or 8 times their largest near 5 Å if that is more. From VASP's partial densities the program returned:

| States | Window on the slab's zero (eV) | Levels in it | Density followed (e/Å³) | Lowest and highest tip (Å) | Corrugation (Å) |
| --- | --- | --- | --- | --- | --- |
| filled | −2.45 to −1.94 | 27 | 5.71e−05 | −1.41 and 2.72 | at least 4.13 |

The tip is kept between −2.0 and 5 Å. An image that rests on few levels depends on the k-mesh. A crystal with a gap would have to be doped, or be a thin film on a conductor, to be imaged.

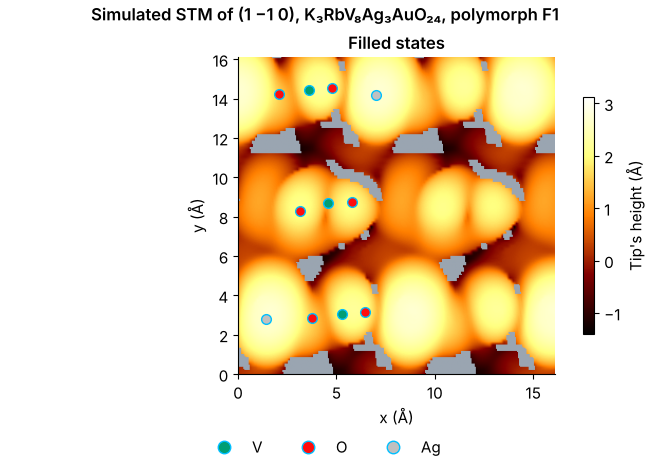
The (110) slab's upper side, which is (1 −1 0), in a simulated constant-current STM, from its filled states within 0.5 eV of the gap. Heights are from the outermost atom, and the atoms within 1.2 Å of that are marked in the left half. In the grey areas the tip came within 1.5 Å of an atom, or within 0.15 Å of its lowest allowed height, before it reached that current, and gaps of under about 1 Å between such areas are grey too.

#### The (010) face

The slab has 80 atoms in 2 repeats of the crystal, and as cut is 10.0 Å thick between its outermost atoms, with 15.9 Å of vacuum. Its surface cell is 10.691 by 11.504 Å at 101.4°, with an area of 120.57 Å², and its k-mesh is 2×2×1. The cut breaks 4 Rb–O bonds, 6 Ag–O bonds and 6 K–O bonds in each surface cell. For speed the projectors are applied in real space, here and in the crystal's run. Its two sides differ, so a dipole correction is applied, and the energy is the mean of the two. The 32 atoms nearest the middle are held.

The crystal itself is calculated first, in a cell with the same surface vectors and a 2×2×4 mesh, so that errors of the mesh cancel. VASP printed:

```
  FREE ENERGIE OF THE ION-ELECTRON SYSTEM (eV)
  ---------------------------------------------------
  free  energy   TOTEN  =      -499.11436146 eV

  energy  without entropy=     -499.11436146  energy(sigma->0) =     -499.11436146

 POSITION                                       TOTAL-FORCE (eV/Angst)
 -----------------------------------------------------------------------------------
     10.80524      7.12859      3.60616        -0.011384      0.002499      0.001194
      8.79490      1.30816      3.56428         0.002325      0.011610     -0.002577
     10.31398      9.96918      3.56428        -0.002325     -0.011610     -0.002577
      6.97778      9.72472      3.69210         0.013865     -0.001744     -0.003283
      2.06240      8.80596      2.53163         0.006417     -0.000354     -0.007514
      4.49451     10.79027      4.25956        -0.013211     -0.007726     -0.005924
     14.61437      0.48707      4.25956         0.013211      0.007726     -0.005924
      5.03715      7.91219      2.73190        -0.009002     -0.005117     -0.003045
      7.09753      8.62589      1.12148        -0.003609      0.006405     -0.011904
      5.09223     11.25765      1.17790        -0.006406      0.003863      0.012338
      3.32540      0.01969      1.17790         0.006406     -0.003863      0.012338
     -0.26519      8.38659      1.18117         0.005583      0.001958     -0.007609
     12.13110      1.55262      3.69210        -0.013865      0.001744     -0.003283
      7.61918      6.93179      3.35541         0.005845      0.000374      0.001065
      8.68282      2.89075      1.18117        -0.005583     -0.001958     -0.007609
      5.90134      5.49882      0.94769        -0.005191      0.000490      0.001437
      3.38049      3.36515      2.73190         0.009002      0.005117     -0.003045
      5.71670      5.08757      4.35495         0.001237      0.000356      0.008721
     11.48970      4.34555      3.35541        -0.005845     -0.000374      0.001065
      8.30364      4.14875      3.60616         0.011384     -0.002499      0.001194
      6.35523      2.47138      2.53163        -0.006417      0.000354     -0.007514
     13.39218      6.18977      4.35495        -0.001237     -0.000356      0.008721
      2.51629      5.77852      0.94769         0.005191     -0.000490      0.001437
      1.32010      2.65145      1.12148         0.003609     -0.006405     -0.011904
      3.68137      8.26462      0.49581        -0.003332     -0.000224     -0.003784
      4.73627      3.01272      0.49581         0.003332      0.000224     -0.003784
      9.55444      5.63867      1.54197        -0.000000      0.000000      0.001586
     11.12724      8.62374      2.65147        -0.009525      0.009018      0.005500
      6.07479     11.08447      4.42957         0.000081      0.008983      0.008343
     13.03409      0.19287      4.42957        -0.000081     -0.008983      0.008343
      6.64666      8.27925      2.66410         0.010619      0.001730      0.006651
     12.46222      2.99809      2.66410        -0.010619     -0.001730      0.006651
      7.32666      5.45968      4.34956        -0.013563      0.008581     -0.003605
     11.78222      5.81766      4.34956         0.013563     -0.008581     -0.003605
      7.98165      2.65360      2.65147         0.009525     -0.009018      0.005500
     10.69125      0.00000      1.66553        -0.000000      0.000000      0.005932
      3.45970      8.58067      4.38628         0.003586      0.003566     -0.003013
      4.95793      2.69667      4.38628        -0.003586     -0.003566     -0.003013
      4.20882      5.63867      2.61528        -0.000000      0.000000     -0.000551
      5.34562      0.00000      1.30949        -0.000000      0.000000      0.007051
 -----------------------------------------------------------------------------------
    total drift:                                0.002909     -0.000022      0.006140
```

Its 40 atoms have −499.1144 eV, or −12.47786 eV each, and its largest force is 0.016 eV/Å. Those leftover forces are taken off the slab's, and the work that they do is added back to its energy, so that only the face moves the atoms.

The slab's point 1:

```
       N       E                     dE             d eps       ncg     rms          rms(c)
DAV:   1    -0.993095852416E+03   -0.99310E+03   -0.15360E+01  6600   0.273E+01    0.150E+01
DAV:   2    -0.991525399749E+03    0.15705E+01   -0.19826E+00  6825   0.179E+01    0.883E+00
DAV:   3    -0.991564890081E+03   -0.39490E-01   -0.35007E-01  7140   0.332E+00    0.682E+00
DAV:   4    -0.991574829780E+03   -0.99397E-02   -0.22752E-01  6975   0.246E+00    0.187E+00
DAV:   5    -0.991565296412E+03    0.95334E-02   -0.41456E-02  7200   0.157E+00    0.136E+00
DAV:   6    -0.991567832284E+03   -0.25359E-02   -0.57468E-02  6690   0.139E+00    0.816E-01
DAV:   7    -0.991565833740E+03    0.19985E-02   -0.95985E-03  7155   0.574E-01    0.547E-01
DAV:   8    -0.991564700973E+03    0.11328E-02   -0.57772E-03  6915   0.427E-01    0.237E-01
DAV:   9    -0.991564693375E+03    0.75976E-05   -0.15567E-03  7050   0.201E-01    0.137E-01
DAV:  10    -0.991564766052E+03   -0.72677E-04   -0.83546E-04  6975   0.145E-01    0.154E-01
DAV:  11    -0.991564883753E+03   -0.11770E-03   -0.15015E-04  5070   0.988E-02    0.783E-02
DAV:  12    -0.991564937961E+03   -0.54208E-04   -0.31159E-05  2910   0.474E-02    0.340E-02
DAV:  13    -0.991565004109E+03   -0.66148E-04   -0.22293E-05  2880   0.387E-02    0.151E-02
DAV:  14    -0.991565046089E+03   -0.41980E-04   -0.39839E-05  3000   0.342E-02    0.116E-02
DAV:  15    -0.991565068118E+03   -0.22029E-04   -0.16760E-05  2700   0.373E-02
   1 F= -.99156507E+03 E0= -.99156507E+03  d E =-.438335E-15

  FREE ENERGIE OF THE ION-ELECTRON SYSTEM (eV)
  ---------------------------------------------------
  free  energy   TOTEN  =      -991.56506812 eV

  energy  without entropy=     -991.56506812  energy(sigma->0) =     -991.56506812

 dipolmoment           0.000000      0.000000     -0.835573 electrons x Angstroem

 POSITION                                       TOTAL-FORCE (eV/Angst)
 -----------------------------------------------------------------------------------
      7.08976      8.60412      8.00608        -0.006213     -0.048794      0.023228
      1.32787      2.67322      8.00608         0.006213      0.048794      0.023228
     -0.21182      8.38398      8.04198         0.060586     -0.010251      0.094254
      8.62945      2.89336      8.04198        -0.060586      0.010251      0.094254
      2.06884      8.83395      9.39431         0.035882     -0.017561      0.067245
      6.34880      2.44339      9.39431        -0.035882      0.017561      0.067245
      5.03244      7.68892      9.50984         0.057181      0.080228      0.054709
      3.38519      3.58842      9.50984        -0.057181     -0.080228      0.054709
      7.64645      6.89596     10.15562        -0.032731     -0.049867      0.046211
      0.77118      4.38137     10.15562         0.032731      0.049867      0.046211
      8.81535      1.25350     10.33821        -0.013436     -0.020602      0.094324
     -0.39772     10.02384     10.33821         0.013436      0.020602      0.094324
      0.11113      7.11965     10.46721         0.000884     -0.027159      0.044206
      8.30650      4.15769     10.46721        -0.000884      0.027159      0.044206
      6.91803      9.69475     10.53238         0.039672      0.046727      0.086404
      1.49960      1.58259     10.53238        -0.039672     -0.046727      0.086404
      4.49451     10.79027     11.08808         0.019375      0.069341      0.120719
      3.92312      0.48707     11.08808        -0.019375     -0.069341      0.120719
      2.70093      6.18977     11.18347        -0.051113      0.075078      0.171315
      5.71670      5.08757     11.18347         0.051113     -0.075078      0.171315
      0.55572      5.49882     12.70160        -0.078002     -0.139585      0.455752
      7.86192      5.77852     12.70160         0.078002      0.139585      0.455752
      1.75191      8.62589     12.87538        -0.022874     -0.101476      0.414423
      6.66573      2.65145     12.87538         0.022874      0.101476      0.414423
     -0.25339     11.25765     12.93180        -0.138584     -0.100614      0.561388
      8.67103      0.01969     12.93180         0.138584      0.100614      0.561388
      5.08044      8.38659     12.93507        -0.010537      0.121216      0.265198
      3.33720      2.89075     12.93507         0.010537     -0.121216      0.265198
      7.40803      8.80596     14.28553        -0.183602     -0.097388     -0.188710
      1.00961      2.47138     14.28553         0.183602      0.097388     -0.188710
     -0.30848      7.91219     14.48581         0.070762      0.008154     -0.064909
      8.72611      3.36515     14.48581        -0.070762     -0.008154     -0.064909
      2.20116      6.92511     15.20130         0.040588     -0.042236      0.027021
      6.21648      4.35223     15.20130        -0.040588      0.042236      0.027021
      3.34384      1.30842     15.41097         0.055002     -0.034525      0.032263
      5.07380      9.96892     15.41097        -0.055002      0.034525      0.032263
      5.44742      7.13222     15.35214         0.044852     -0.039364      0.034012
      2.97022      4.14512     15.35214        -0.044852      0.039364      0.034012
      1.58737      9.73213     15.46493        -0.056002      0.046741      0.016906
      6.83026      1.54521     15.46493         0.056002     -0.046741      0.016906
     -0.90169     10.65758     16.20753        -0.013338     -0.049743     -0.043328
      9.31932      0.61976     16.20753         0.013338      0.049743     -0.043328
      0.35266      4.83018     16.14867         0.056685      0.005769      0.010871
      8.06498      6.44716     16.14867        -0.056685     -0.005769      0.010871
      5.89151      5.68603     17.61330        -0.000422      0.035706     -0.019347
      2.52612      5.59131     17.61330         0.000422     -0.035706     -0.019347
      7.33187      0.04463     17.90443        -0.071024      0.043845     -0.013864
      1.08576     11.23271     17.90443         0.071024     -0.043845     -0.013864
      9.55444      5.63867      8.31659        -0.000000      0.000000     -0.034053
     -1.66425      8.26462     12.24971        -0.023672     -0.016885     -0.223121
     10.08189      3.01272     12.24971         0.023672      0.016885     -0.223121
      4.20882      5.63867     13.29588        -0.000000      0.000000     -0.128507
      3.90031      7.90357     17.39462        -0.025860     -0.002114      0.009327
      4.51732      3.37377     17.39462         0.025860      0.002114      0.009327
      0.45743      8.62568      9.50255        -0.086212      0.031648     -0.260145
      7.96020      2.65166      9.50255         0.086212     -0.031648     -0.260145
      6.60746      8.22962      9.49716        -0.051494      0.043618     -0.138182
      1.81018      3.04772      9.49716         0.051494     -0.043618     -0.138182
      1.09097      5.81766     11.17808        -0.221827      0.079447     -0.155842
      7.32666      5.45968     11.17808         0.221827     -0.079447     -0.155842
      6.07479     11.08447     11.25809        -0.165815     -0.353985     -0.552064
      2.34284      0.19287     11.25809         0.165815      0.353985     -0.552064
      5.78161      8.62374     14.40538         0.006864      0.314876     -0.366999
      2.63602      2.65360     14.40538        -0.006864     -0.314876     -0.366999
      7.11660      2.99809     14.41800        -0.026241      0.063700     -0.077466
      1.30104      8.27925     14.41800         0.026241     -0.063700     -0.077466
      6.50051      5.88962     16.11108         0.028970     -0.060561     -0.004351
      1.91712      5.38772     16.11108        -0.028970      0.060561     -0.004351
      0.67113     11.05007     16.24353         0.052513      0.065819      0.069448
      7.74651      0.22727     16.24353        -0.052513     -0.065819      0.069448
     10.69125      0.00000      8.26440        -0.000000      0.000000     -0.093720
      5.34562      0.00000     13.41943        -0.000000      0.000000     -0.049625
      4.20882      5.63867      9.48329        -0.000000      0.000000     -0.217545
      3.45970      8.58067     11.21480         0.079085      0.018507     -0.339783
      4.95793      2.69667     11.21480        -0.079085     -0.018507     -0.339783
      9.55444      5.63867     14.36918        -0.000000      0.000000      0.040042
      8.82915      8.64607     16.02770        -0.033188     -0.010282      0.125629
     -0.41152      2.63127     16.02770         0.033188      0.010282      0.125629
     10.69125      0.00000     13.06340        -0.000000      0.000000     -0.124784
      5.34562      0.00000     17.93885        -0.000000      0.000000     -0.145295
 -----------------------------------------------------------------------------------
    total drift:                                0.003933     -0.000993     -0.138732
```

The slab's point 2, which is its lowest:

```
       N       E                     dE             d eps       ncg     rms          rms(c)
DAV:   1    -0.985205462397E+03   -0.98521E+03   -0.28768E+02  5940   0.841E+01    0.109E+01
DAV:   2    -0.990971347406E+03   -0.57659E+01   -0.55831E+01  5850   0.245E+01    0.197E+00
DAV:   3    -0.991577392740E+03   -0.60605E+00   -0.58712E+00  7110   0.771E+00    0.194E+00
DAV:   4    -0.991613715360E+03   -0.36323E-01   -0.50280E-01  6990   0.295E+00    0.212E+00
DAV:   5    -0.991605123534E+03    0.85918E-02   -0.72270E-02  7140   0.998E-01    0.168E+00
DAV:   6    -0.991590994280E+03    0.14129E-01   -0.57681E-02  6885   0.992E-01    0.621E-01
DAV:   7    -0.991594265001E+03   -0.32707E-02   -0.26474E-02  7110   0.533E-01    0.436E-01
DAV:   8    -0.991594112972E+03    0.15203E-03   -0.47752E-03  6660   0.306E-01    0.511E-01
DAV:   9    -0.991595392042E+03   -0.12791E-02   -0.57801E-03  6330   0.257E-01    0.663E-01
DAV:  10    -0.991595422063E+03   -0.30020E-04   -0.59796E-03  6405   0.392E-01    0.212E-01
DAV:  11    -0.991595902346E+03   -0.48028E-03   -0.19373E-03  6690   0.156E-01    0.582E-02
DAV:  12    -0.991595929862E+03   -0.27516E-04   -0.31826E-04  5235   0.725E-02    0.552E-02
DAV:  13    -0.991595939479E+03   -0.96163E-05   -0.79076E-05  3255   0.341E-02
   1 F= -.99159594E+03 E0= -.99159594E+03  d E =-.388522E-72

  FREE ENERGIE OF THE ION-ELECTRON SYSTEM (eV)
  ---------------------------------------------------
  free  energy   TOTEN  =      -991.59593948 eV

  energy  without entropy=     -991.59593948  energy(sigma->0) =     -991.59593948

 dipolmoment           0.000000      0.000000     -0.786516 electrons x Angstroem

 POSITION                                       TOTAL-FORCE (eV/Angst)
 -----------------------------------------------------------------------------------
      7.09149      8.58863      7.99578        -0.001748      0.007035     -0.003243
      1.32614      2.68871      7.99578         0.001748     -0.007035     -0.003243
     -0.20280      8.37963      8.02855         0.001327     -0.001957     -0.009269
      8.62044      2.89771      8.02855        -0.001327      0.001957     -0.009269
      2.06944      8.82180      9.40364         0.010087      0.000369     -0.001408
      6.34820      2.45554      9.40364        -0.010087     -0.000369     -0.001408
      5.03096      7.70740      9.51783        -0.026132     -0.017829     -0.004695
      3.38667      3.56993      9.51783         0.026132      0.017829     -0.004695
      7.63318      6.89842     10.15988         0.014544      0.011130     -0.004786
      0.78445      4.37892     10.15988        -0.014544     -0.011130     -0.004786
      8.80809      1.26003     10.34598         0.000663      0.010258     -0.005072
     -0.39045     10.01731     10.34598        -0.000663     -0.010258     -0.005072
      0.10845      7.11622     10.46058        -0.001544     -0.000248      0.004689
      8.30918      4.16112     10.46058         0.001544      0.000248      0.004689
      6.92818      9.70109     10.53097         0.007937     -0.006211     -0.007031
      1.48945      1.57625     10.53097        -0.007937      0.006211     -0.007031
      4.49451     10.79027     11.08808         0.017251      0.044554      0.111668
      3.92312      0.48707     11.08808        -0.017251     -0.044554      0.111668
      2.70093      6.18977     11.18347        -0.018111      0.063653      0.097811
      5.71670      5.08757     11.18347         0.018111     -0.063653      0.097811
      0.55572      5.49882     12.70160        -0.084268     -0.126028      0.466760
      7.86192      5.77852     12.70160         0.084268      0.126028      0.466760
      1.75191      8.62589     12.87538        -0.016601     -0.130766      0.417612
      6.66573      2.65145     12.87538         0.016601      0.130766      0.417612
     -0.25339     11.25765     12.93180        -0.124735     -0.083215      0.551052
      8.67103      0.01969     12.93180         0.124735      0.083215      0.551052
      5.08044      8.38659     12.93507        -0.017634      0.129577      0.270981
      3.33720      2.89075     12.93507         0.017634     -0.129577      0.270981
      7.40803      8.80596     14.28553        -0.185911     -0.093755     -0.132441
      1.00961      2.47138     14.28553         0.185911      0.093755     -0.132441
     -0.30848      7.91219     14.48581         0.072568      0.009795     -0.020556
      8.72611      3.36515     14.48581        -0.072568     -0.009795     -0.020556
      2.20951      6.93434     15.21835         0.003799      0.003984     -0.008990
      6.20813      4.34300     15.21835        -0.003799     -0.003984     -0.008990
      3.34452      1.31233     15.42297         0.001523      0.022995     -0.021245
      5.07311      9.96501     15.42297        -0.001523     -0.022995     -0.021245
      5.45829      7.12679     15.35036        -0.019858      0.015711     -0.010362
      2.95935      4.15055     15.35036         0.019858     -0.015711     -0.010362
      1.57936      9.74142     15.44895         0.029744     -0.020419     -0.010307
      6.83827      1.53592     15.44895        -0.029744      0.020419     -0.010307
     -0.90705     10.63226     16.19418        -0.001418     -0.008148     -0.004536
      9.32468      0.64508     16.19418         0.001418      0.008148     -0.004536
      0.35482      4.83890     16.16049         0.000189      0.000306      0.000512
      8.06282      6.43844     16.16049        -0.000189     -0.000306      0.000512
      5.88136      5.70072     17.62018        -0.010385      0.000808     -0.004071
      2.53628      5.57662     17.62018         0.010385     -0.000808     -0.004071
      7.32714      0.08755     17.89455        -0.014191      0.006586      0.008907
      1.09050     11.18979     17.89455         0.014191     -0.006586      0.008907
      9.55444      5.63867      8.29869         0.000000     -0.000000      0.006154
     -1.66425      8.26462     12.24971        -0.019162     -0.010547     -0.214702
     10.08189      3.01272     12.24971         0.019162      0.010547     -0.214702
      4.20882      5.63867     13.29588         0.000000     -0.000000     -0.139244
      3.89169      7.89753     17.39712         0.001980      0.001069     -0.005327
      4.52595      3.37981     17.39712        -0.001980     -0.001069     -0.005327
      0.45540      8.62232      9.49207        -0.016691      0.012080      0.022758
      7.96223      2.65502      9.49207         0.016691     -0.012080      0.022758
      6.60717      8.23791      9.49230         0.020403     -0.003432      0.018739
      1.81046      3.03943      9.49230        -0.020403      0.003432      0.018739
      1.09097      5.81766     11.17808        -0.130818      0.106544     -0.171610
      7.32666      5.45968     11.17808         0.130818     -0.106544     -0.171610
      6.07479     11.08447     11.25809        -0.123378     -0.288764     -0.526768
      2.34284      0.19287     11.25809         0.123378      0.288764     -0.526768
      5.78161      8.62374     14.40538         0.069383      0.306467     -0.302077
      2.63602      2.65360     14.40538        -0.069383     -0.306467     -0.302077
      7.11660      2.99809     14.41800         0.027348      0.078813     -0.089466
      1.30104      8.27925     14.41800        -0.027348     -0.078813     -0.089466
      6.49732      5.88329     16.11856         0.023063     -0.007649     -0.002263
      1.92031      5.39405     16.11856        -0.023063      0.007649     -0.002263
      0.66237     11.04582     16.23625        -0.034227      0.009804      0.012607
      7.75526      0.23152     16.23625         0.034227     -0.009804      0.012607
     10.69125      0.00000      8.18638         0.000000     -0.000000      0.017754
      5.34562      0.00000     13.41943         0.000000     -0.000000     -0.050459
      4.20882      5.63867      9.42498         0.000000     -0.000000      0.055077
      3.45970      8.58067     11.21480         0.082488      0.003392     -0.304737
      4.95793      2.69667     11.21480        -0.082488     -0.003392     -0.304737
      9.55444      5.63867     14.36918         0.000000     -0.000000      0.043700
      8.81410      8.61805     16.07089         0.025538      0.018824     -0.038501
     -0.39646      2.65929     16.07089        -0.025538     -0.018824     -0.038501
     10.69125      0.00000     13.06340         0.000000     -0.000000     -0.116610
      5.34562      0.00000     17.89702         0.000000     -0.000000      0.022362
 -----------------------------------------------------------------------------------
    total drift:                                0.004993     -0.001148      0.043980
```

The whole job in r²SCAN+rVV10, with the crystal's run, took 38 minutes on a machine with 60 CPU cores. For each point the relaxation's driver returned the following. Its force is the largest on a free atom, after the crystal's are taken off.

| Point | Energy (eV) | Work added back (eV) | Largest force (eV/Å) | Surface energy (J/m²) | Expected further fall (J/m²) | Electronic cycles |
| --- | --- | --- | --- | --- | --- | --- |
| 1 | −991.5651 | −0.0032 | 0.277 | 0.4425 | 0.0022 | 15 |
| 2 | −991.5959 | −0.0036 | 0.056 | 0.4405 | 0.0001 | 13 |

At the lowest point, γ = (E_slab + W − N e_crystal)/2A = (−991.5959 + (−0.0036) − 80 × (−12.47786))/(2 × 120.57) = 0.02749 eV/Å², or 0.440 J/m². PET-MAD gave 0.459. The largest force on a held atom is 0.61 eV/Å. The relaxation ends here, since a further step is expected to gain under 0.004 J/m².

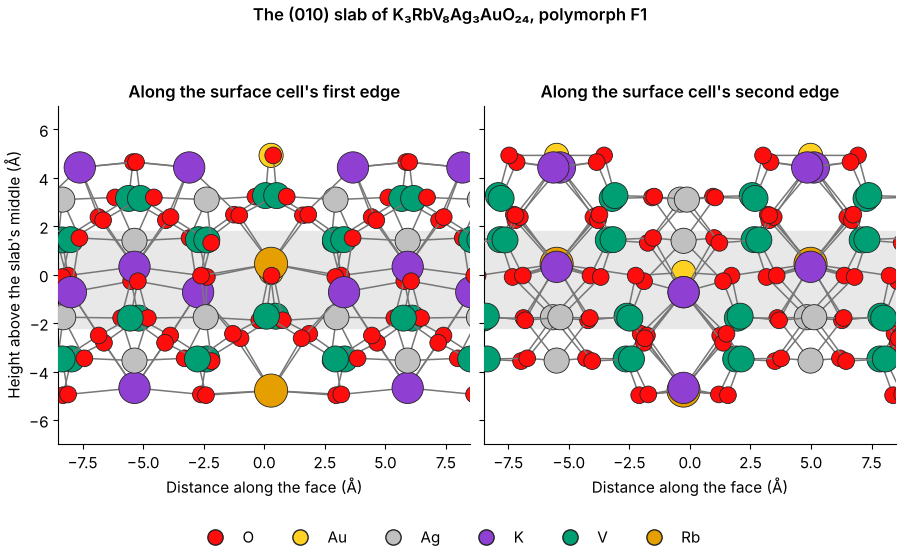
The (010) slab at its lowest point in DFT, seen edge on from two directions, with vacuum above and below. The grey band spans the atoms that were held where the crystal has them.

To test the thickness, the same cut is relaxed in PET-MAD with more repeats and a deeper skin of free atoms, in the cut's own symmetry. It returned:

| Atoms | Thickness (Å) | Energy (eV) | Crystal's energy per atom (eV) | γ (J/m²) |
| --- | --- | --- | --- | --- |
| 80 | 10.04 | −624.7298 | −7.895404 | 0.4586 |
| 120 | 14.96 | −940.6336 | −7.895404 | 0.4528 |

Once relaxed it has Au, O and K outermost on top and O, Rb and K below. The atom that moved most is K 53, by 0.48 Å. The atoms are numbered in the order of VASP's output. In the table x and y lie in the face and z is the height above the slab's middle, all in Å. The move is from the atom's place in the crystal, and a positive outward move is away from the middle. Neighbours are counted out to the bonds' cutoffs.

| Atom | x | y | z | Move | Outward | Neighbours in the crystal, as cut and relaxed |
| --- | --- | --- | --- | --- | --- | --- |
| O 1 | 7.091 | 8.589 | −4.974 | 0.059 | −0.046 | 3, 2, 2 |
| O 2 | 1.326 | 2.689 | −4.974 | 0.059 | −0.046 | 3, 2, 2 |
| O 3 | −0.203 | 8.380 | −4.941 | 0.066 | −0.019 | 4, 3, 3 |
| O 4 | 8.620 | 2.898 | −4.941 | 0.066 | −0.019 | 4, 3, 3 |
| O 5 | 2.069 | 8.822 | −3.566 | 0.047 | −0.043 | 3, 2, 2 |
| O 6 | 6.348 | 2.456 | −3.566 | 0.047 | −0.043 | 3, 2, 2 |
| O 7 | 5.031 | 7.707 | −3.452 | 0.209 | +0.043 | 4, 3, 3 |
| O 8 | 3.387 | 3.570 | −3.452 | 0.209 | +0.043 | 4, 3, 3 |
| O 9 | 7.633 | 6.898 | −2.810 | 0.043 | +0.024 | 4, 4, 4 |
| O 10 | 0.784 | 4.379 | −2.810 | 0.043 | +0.024 | 4, 4, 4 |
| O 11 | 8.808 | 1.260 | −2.623 | 0.068 | +0.047 | 4, 4, 4 |
| O 12 | −0.390 | 10.017 | −2.623 | 0.068 | +0.047 | 4, 4, 4 |
| O 13 | 0.108 | 7.116 | −2.509 | 0.029 | −0.026 | 4, 4, 4 |
| O 14 | 8.309 | 4.161 | −2.509 | 0.029 | −0.026 | 4, 4, 4 |
| O 15 | 6.928 | 9.701 | −2.438 | 0.056 | −0.010 | 4, 4, 4 |
| O 16 | 1.489 | 1.576 | −2.438 | 0.056 | −0.010 | 4, 4, 4 |
| O 17 | 4.495 | 10.790 | −1.881 | held |  | 3, 3, 3 |
| O 18 | 3.923 | 0.487 | −1.881 | held |  | 3, 3, 3 |
| O 19 | 2.701 | 6.190 | −1.786 | held |  | 4, 4, 4 |
| O 20 | 5.717 | 5.088 | −1.786 | held |  | 4, 4, 4 |
| O 21 | 0.556 | 5.499 | −0.268 | held |  | 3, 3, 3 |
| O 22 | 7.862 | 5.779 | −0.268 | held |  | 3, 3, 3 |
| O 23 | 1.752 | 8.626 | −0.094 | held |  | 3, 3, 3 |
| O 24 | 6.666 | 2.651 | −0.094 | held |  | 3, 3, 3 |
| O 25 | −0.253 | 11.258 | −0.038 | held |  | 3, 3, 3 |
| O 26 | 8.671 | 0.020 | −0.038 | held |  | 3, 3, 3 |
| O 27 | 5.080 | 8.387 | −0.034 | held |  | 4, 4, 4 |
| O 28 | 3.337 | 2.891 | −0.034 | held |  | 4, 4, 4 |
| O 29 | 7.408 | 8.806 | 1.316 | held |  | 3, 3, 3 |
| O 30 | 1.010 | 2.471 | 1.316 | held |  | 3, 3, 3 |
| O 31 | −0.308 | 7.912 | 1.516 | held |  | 4, 4, 4 |
| O 32 | 8.726 | 3.365 | 1.516 | held |  | 4, 4, 4 |
| O 33 | 2.210 | 6.934 | 2.249 | 0.126 | +0.109 | 4, 4, 4 |
| O 34 | 6.208 | 4.343 | 2.249 | 0.126 | +0.109 | 4, 4, 4 |
| O 35 | 3.345 | 1.312 | 2.454 | 0.148 | +0.105 | 4, 4, 4 |
| O 36 | 5.073 | 9.965 | 2.454 | 0.148 | +0.105 | 4, 4, 4 |
| O 37 | 5.458 | 7.127 | 2.381 | 0.010 | −0.010 | 4, 4, 4 |
| O 38 | 2.959 | 4.151 | 2.381 | 0.010 | −0.010 | 4, 4, 4 |
| O 39 | 1.579 | 9.741 | 2.480 | 0.055 | +0.003 | 4, 4, 3 |
| O 40 | 6.838 | 1.536 | 2.480 | 0.055 | +0.003 | 4, 4, 3 |
| O 41 | −0.907 | 10.632 | 3.225 | 0.246 | +0.181 | 3, 2, 2 |
| O 42 | 9.325 | 0.645 | 3.225 | 0.246 | +0.181 | 3, 2, 2 |
| O 43 | 0.355 | 4.839 | 3.191 | 0.254 | +0.052 | 4, 3, 3 |
| O 44 | 8.063 | 6.438 | 3.191 | 0.254 | +0.052 | 4, 3, 3 |
| O 45 | 5.881 | 5.701 | 4.651 | 0.203 | −0.007 | 3, 2, 3 |
| O 46 | 2.536 | 5.577 | 4.651 | 0.203 | −0.007 | 3, 2, 3 |
| O 47 | 5.054 | 11.365 | 4.925 | 0.120 | +0.037 | 3, 2, 2 |
| O 48 | 3.364 | −0.088 | 4.925 | 0.120 | +0.037 | 3, 2, 2 |
| K 49 | −1.137 | 5.639 | −4.671 | 0.072 | +0.072 | 8, 6, 6 |
| K 50 | −1.664 | 8.265 | −0.720 | held |  | 7, 7, 7 |
| K 51 | 10.082 | 3.013 | −0.720 | held |  | 7, 7, 7 |
| K 52 | 4.209 | 5.639 | 0.326 | held |  | 8, 8, 8 |
| K 53 | 3.892 | 7.898 | 4.428 | 0.478 | +0.222 | 7, 5, 5 |
| K 54 | 4.526 | 3.380 | 4.428 | 0.478 | +0.222 | 7, 5, 5 |
| V 55 | 0.455 | 8.622 | −3.477 | 0.023 | −0.012 | 4, 4, 4 |
| V 56 | 7.962 | 2.655 | −3.477 | 0.023 | −0.012 | 4, 4, 4 |
| V 57 | 6.607 | 8.238 | −3.477 | 0.057 | 0.000 | 4, 4, 4 |
| V 58 | 1.810 | 3.039 | −3.477 | 0.057 | 0.000 | 4, 4, 4 |
| V 59 | 1.091 | 5.818 | −1.791 | held |  | 4, 4, 4 |
| V 60 | 7.327 | 5.460 | −1.791 | held |  | 4, 4, 4 |
| V 61 | 6.075 | 11.084 | −1.711 | held |  | 4, 4, 4 |
| V 62 | 2.343 | 0.193 | −1.711 | held |  | 4, 4, 4 |
| V 63 | 5.782 | 8.624 | 1.436 | held |  | 4, 4, 4 |
| V 64 | 2.636 | 2.654 | 1.436 | held |  | 4, 4, 4 |
| V 65 | 7.117 | 2.998 | 1.449 | held |  | 4, 4, 4 |
| V 66 | 1.301 | 8.279 | 1.449 | held |  | 4, 4, 4 |
| V 67 | 6.497 | 5.883 | 3.149 | 0.091 | +0.015 | 4, 4, 4 |
| V 68 | 1.920 | 5.394 | 3.149 | 0.091 | +0.015 | 4, 4, 4 |
| V 69 | 0.662 | 11.046 | 3.267 | 0.093 | +0.053 | 4, 4, 4 |
| V 70 | 7.755 | 0.232 | 3.267 | 0.093 | +0.053 | 4, 4, 4 |
| Rb 71 | 0.000 | 0.000 | −4.783 | 0.308 | +0.308 | 12, 8, 8 |
| Rb 72 | 5.346 | 0.000 | 0.450 | held |  | 12, 12, 12 |
| Ag 73 | 4.209 | 5.639 | −3.544 | 0.019 | +0.019 | 6, 4, 4 |
| Ag 74 | 3.460 | 8.581 | −1.755 | held |  | 6, 6, 6 |
| Ag 75 | 4.958 | 2.697 | −1.755 | held |  | 6, 6, 6 |
| Ag 76 | −1.137 | 5.639 | 1.400 | held |  | 6, 6, 6 |
| Ag 77 | 8.814 | 8.618 | 3.102 | 0.079 | −0.069 | 6, 4, 4 |
| Ag 78 | −0.396 | 2.659 | 3.102 | 0.079 | −0.069 | 6, 4, 4 |
| Au 79 | 0.000 | 0.000 | 0.094 | held |  | 2, 2, 2 |
| Au 80 | 5.346 | 0.000 | 4.928 | 0.092 | −0.092 | 2, 2, 2 |

These are the cut slab's bonds that have an atom within 2 Å of the outermost ones, with the same pairs of atoms after relaxing.

| Bond | Count | Mean and range as cut (Å) | Relaxed (Å) |
| --- | --- | --- | --- |
| Ag–O | 18 | 2.393 (2.33 to 2.51) | 2.334 (2.23 to 2.47) |
| Au–O | 2 | 2.025 (2.02) | 1.983 (1.98) |
| K–O | 16 | 2.872 (2.78 to 3.05) | 2.963 (2.69 to 3.54) |
| Rb–O | 8 | 3.120 (2.93 to 3.55) | 3.223 (3.00 to 3.57) |
| V–O | 32 | 1.726 (1.62 to 1.82) | 1.727 (1.61 to 1.84) |

No surface stress is taken from this slab, since a held atom is under more than 0.5 eV/Å or has lost a neighbour.

By Tersoff and Hamann's rule, an STM's current follows the density of the states between the Fermi level and the bias, at the tip. The tip is set to follow the density that those states have on average 2.5 Å above the outermost atom, or 8 times their largest near 5 Å if that is more. From VASP's partial densities the program returned:

| States | Window on the slab's zero (eV) | Levels in it | Density followed (e/Å³) | Lowest and highest tip (Å) | Corrugation (Å) |
| --- | --- | --- | --- | --- | --- |
| empty | −1.01 to −0.50 | 20 | 3.83e−05 | −0.38 and 3.62 | at least 4.00 |

The tip is kept between −2.0 and 5 Å. An image that rests on few levels depends on the k-mesh. A crystal with a gap would have to be doped, or be a thin film on a conductor, to be imaged.

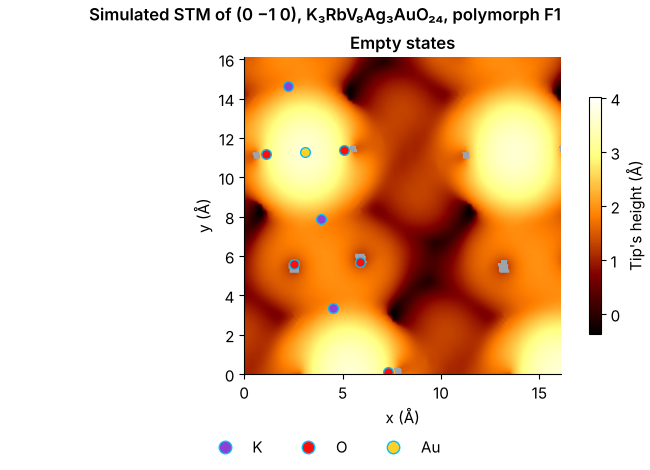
The (010) slab's upper side, which is (0 −1 0), in a simulated constant-current STM, from its empty states within 0.5 eV of the gap. Heights are from the outermost atom, and the atoms within 1.2 Å of that are marked in the left half. In the grey areas the tip came within 1.5 Å of an atom, or within 0.15 Å of its lowest allowed height, before it reached that current, and gaps of under about 1 Å between such areas are grey too.

#### The (001) face

The slab has 80 atoms in 2 repeats of the crystal, and as cut is 22.4 Å thick between its outermost atoms, with 15.9 Å of vacuum. Its surface cell is 7.269 by 7.269 Å at 85.3°, with an area of 52.66 Å², and its k-mesh is 3×3×1. The cut breaks 4 K–O bonds, 2 V–O bonds and 2 Ag–O bonds in each surface cell. For speed the projectors are applied in real space, here and in the crystal's run. Its two sides differ, so a dipole correction is applied, and the energy is the mean of the two. The 40 atoms nearest the middle are held.

The crystal itself is calculated first, in a cell with the same surface vectors and a 3×3×2 mesh, so that errors of the mesh cancel. VASP printed:

```
  FREE ENERGIE OF THE ION-ELECTRON SYSTEM (eV)
  ---------------------------------------------------
  free  energy   TOTEN  =      -499.11470721 eV

  energy  without entropy=     -499.11470721  energy(sigma->0) =     -499.11470721

 POSITION                                       TOTAL-FORCE (eV/Angst)
 -----------------------------------------------------------------------------------
      4.08980      3.61845      5.11659        -0.006428     -0.007746      0.000788
      0.91090      0.74640     10.57350        -0.001056      0.004778      0.011882
      3.70013      3.31637      7.95718        -0.004676      0.001443     -0.011882
      1.33323      0.96172      7.71272         0.008508      0.011263     -0.001643
      4.79459      5.72894      6.79395        -0.002226      0.008846      0.000523
     -0.10851     -1.13828      8.77827        -0.012953     -0.004056     -0.007775
      5.66180      4.17840      9.75241         0.005100      0.012578      0.007775
     -0.74460      0.35288      5.90019        -0.006156     -0.003047     -0.005897
     -0.32058      2.93336      6.61389        -0.010892      0.003532      0.007067
      5.51168      1.53306      9.24565         0.003295     -0.014644      0.004294
      2.54025     -1.20477      9.28503         0.014326     -0.004480     -0.004294
      2.16774      5.14490      6.37458         0.002071      0.008752      0.001478
      3.45103      2.91304     10.81796        -0.011920     -0.007559      0.001643
      1.57678      1.64395      4.91978         0.006153      0.003482     -0.000187
      0.88572      3.96367      0.87875        -0.008892     -0.001350     -0.001478
      5.95073      2.25062      3.48682        -0.003707     -0.001242      0.003227
      5.89965      6.47480      1.35315         0.003540      0.005886      0.005897
      0.85495     -0.38026      3.07557         0.009991     -0.002783      0.000851
      4.42325      4.26665      2.33355        -0.003973     -0.005848      0.000187
      2.25006      1.92334      2.13675         0.008245      0.005774     -0.000788
      0.08904      1.39332      0.45938        -0.008635      0.002942     -0.000523
      6.49967      4.82070      4.17777         0.001957     -0.010185     -0.000851
      3.46129     -0.04312      3.76652         0.001541      0.003593     -0.003227
      3.29315      6.26301      0.63945        -0.002630      0.011145     -0.007067
      4.01191      1.07867      6.25262        -0.006208      0.001242      0.000415
      4.78771      1.79348      1.00072        -0.000730      0.006288     -0.000415
      1.77122      4.28894      3.62667         0.001985     -0.002154     -0.000000
      3.67969      4.53873      6.61174        -0.003798     -0.009009      0.007854
      1.16886     -0.19250      9.07247         0.006240     -0.002493      0.008664
      4.61482      2.98256      9.45820         0.001975     -0.006422     -0.008664
      0.39313      1.49337      6.26725         0.009936      0.000782      0.002971
      4.67003      5.43404      0.98609        -0.001591     -0.009839     -0.002971
      2.03530      0.71462      3.44767        -0.012722     -0.007693      0.008115
      5.31202      3.73374      3.80566         0.008707      0.012050     -0.008115
      1.36635      2.40725      0.64160         0.009289      0.003050     -0.007854
      1.01891      3.42777      9.26534         0.005668     -0.006151     -0.000000
     -0.18985      5.31181      6.56867         0.002890      0.002036      0.000514
      0.91198      6.32702      0.68467        -0.002266     -0.002714     -0.000514
      5.83598     -0.12263      3.62667        -0.001585      0.001720     -0.000000
      4.11513      0.06737      9.26534         0.001627     -0.001766     -0.000000
 -----------------------------------------------------------------------------------
    total drift:                                0.003394     -0.002479     -0.003359
```

Its 40 atoms have −499.1147 eV, or −12.47787 eV each, and its largest force is 0.017 eV/Å. Those leftover forces are taken off the slab's, and the work that they do is added back to its energy, so that only the face moves the atoms.

The slab's point 1:

```
       N       E                     dE             d eps       ncg     rms          rms(c)
DAV:   1    -0.100089532689E+04   -0.10009E+04   -0.18842E+01  8370   0.401E+01    0.205E+01
DAV:   2    -0.993978833229E+03    0.69165E+01   -0.63913E+00  8655   0.311E+01    0.727E+00
DAV:   3    -0.994147561444E+03   -0.16873E+00   -0.14367E+00  8790   0.539E+00    0.596E+00
DAV:   4    -0.994121585920E+03    0.25976E-01   -0.15559E-01  8595   0.269E+00    0.423E+00
DAV:   5    -0.994087474871E+03    0.34111E-01   -0.81111E-02  8610   0.184E+00    0.801E-01
DAV:   6    -0.994085077444E+03    0.23974E-02   -0.31387E-02  8715   0.106E+00    0.897E-01
DAV:   7    -0.994085959083E+03   -0.88164E-03   -0.43940E-03  8925   0.352E-01    0.114E+00
DAV:   8    -0.994081306172E+03    0.46529E-02   -0.53571E-03  8310   0.520E-01    0.170E+00
DAV:   9    -0.994080381808E+03    0.92436E-03   -0.46020E-03  8580   0.363E-01    0.164E+00
DAV:  10    -0.994081042258E+03   -0.66045E-03   -0.22711E-03  8550   0.255E-01    0.141E+00
DAV:  11    -0.994081932772E+03   -0.89051E-03   -0.89492E-04  7875   0.138E-01    0.118E+00
DAV:  12    -0.994082547457E+03   -0.61468E-03   -0.26821E-04  7050   0.864E-02    0.994E-01
DAV:  13    -0.994083652514E+03   -0.11051E-02   -0.43835E-04  6615   0.769E-02    0.650E-01
DAV:  14    -0.994084203851E+03   -0.55134E-03   -0.25515E-04  6885   0.645E-02    0.429E-01
DAV:  15    -0.994085198206E+03   -0.99435E-03   -0.47750E-04  6540   0.738E-02    0.881E-02
DAV:  16    -0.994085839095E+03   -0.64089E-03   -0.42321E-04  7110   0.764E-02    0.222E-01
DAV:  17    -0.994085935968E+03   -0.96873E-04   -0.10721E-04  5550   0.458E-02    0.237E-01
DAV:  18    -0.994086018614E+03   -0.82646E-04   -0.17818E-05  3720   0.307E-02    0.239E-01
DAV:  19    -0.994086101413E+03   -0.82799E-04   -0.52494E-05  4320   0.342E-02    0.211E-01
DAV:  20    -0.994086141174E+03   -0.39762E-04   -0.46594E-05  3975   0.341E-02    0.188E-01
DAV:  21    -0.994086179812E+03   -0.38637E-04   -0.48987E-05  4080   0.300E-02    0.141E-01
DAV:  22    -0.994086220090E+03   -0.40279E-04   -0.40724E-05  3810   0.286E-02    0.779E-02
DAV:  23    -0.994086219073E+03    0.10174E-05   -0.24448E-05  3375   0.274E-02
   1 F= -.99408622E+03 E0= -.99408622E+03  d E =-.881875E-21

  FREE ENERGIE OF THE ION-ELECTRON SYSTEM (eV)
  ---------------------------------------------------
  free  energy   TOTEN  =      -994.08621907 eV

  energy  without entropy=     -994.08621907  energy(sigma->0) =     -994.08621907

 dipolmoment           0.000000      0.000000      0.017542 electrons x Angstroem

 POSITION                                       TOTAL-FORCE (eV/Angst)
 -----------------------------------------------------------------------------------
      3.41275      2.74083      8.36562         0.030230      0.003727     -0.077152
      1.38912      0.63155      8.06598        -0.010435      0.005726      0.005666
      6.02583      1.97883      9.14662         0.001851     -0.104237      0.073548
      3.52639      0.13098      9.52166        -0.125347      0.015709     -0.051466
      5.64863      4.66535      8.69688        -0.001005      0.031271     -0.024401
      1.69265      1.86424     10.58351         0.070638      0.064764      0.017224
      4.33909      3.46294     10.83946        -0.009016     -0.039166      0.047549
      6.72783      0.26156     11.35361         0.044367      0.079581      0.081177
      2.30309      5.10517     11.81071         0.029080      0.008513      0.004208
      6.95460      2.87197     12.24060        -0.008383     -0.024423      0.013337
      4.93182      5.65869     12.36506        -0.015663     -0.023022     -0.003544
      1.35844      0.93470     13.30956         0.032381     -0.021017      0.043970
      3.70013      3.31637     13.57363         0.038657      0.038208      0.134841
      7.75408      6.10619     14.39472         0.013774     -0.053644     -0.085903
      5.51168      1.53306     14.86210         0.020143     -0.061472     -0.011705
      3.13406      6.03970     14.90148         0.027885     -0.006405     -0.026477
      5.66180      4.17840     15.36885         0.001020     -0.006269      0.017094
      0.91090      0.74640     16.18995        -0.006427      0.029980      0.016716
      3.45103      2.91304     16.43441        -0.016750     -0.010943      0.007076
      6.27957      7.09718     17.35317        -0.009312      0.004397     -0.000499
      1.62109      4.72239     17.53324        -0.003399      0.009506     -0.005568
      6.48243      2.42305     17.77254        -0.007590     -0.006846     -0.002586
      4.22758      4.93418     18.24693         0.000413      0.005897      0.005961
      0.57799      0.38272     19.03054         0.007512      0.002059      0.001239
      2.75119      2.72603     19.22734        -0.003394     -0.001499     -0.006062
      7.04547      5.32360     19.96935         0.013231      0.001047      0.003359
      4.27866      0.71000     20.38061        -0.000412     -0.004984      0.000105
      2.38304      5.66074     20.66031        -0.001822      0.006737     -0.001993
      4.82761      3.28008     21.07156        -0.000953     -0.014486     -0.018052
      7.17349      0.10333     21.81357        -0.005742      0.010821      0.021138
      2.41773      2.07783     22.01037         0.016719     -0.085882     -0.018602
      5.44593      6.05674     22.79398         0.002727      0.003307     -0.003435
      0.49568      3.60429     23.26837        -0.176873      0.074950      0.069102
      5.27613      1.39275     23.50768        -0.031789     -0.001478     -0.073052
      3.12252      4.18832     23.68774        -0.058613      0.053508      0.041994
      7.52375      6.66558     24.60651         0.146683      0.099086     -0.307478
      2.02283      1.84655     24.90047        -0.008232     -0.020596     -0.051763
      6.02633      4.65723     25.76447        -0.016405      0.006905      0.040143
      3.76864      0.07369     26.17243         0.006034      0.061167     -0.017120
      1.40339      4.61474     26.41111        -0.043242     -0.030564      0.017497
      3.92677      2.78779     26.68041         0.096210      0.019108     -0.014168
      7.00635      6.70974     27.35495        -0.056149     -0.077146     -0.063921
      1.68294      1.43123     27.70186        -0.088212     -0.046878      0.015893
      5.54398      5.71254     29.50687        -0.023667     -0.058510     -0.030393
      6.97826      3.07758     28.68019         0.036261      0.034110     -0.010762
      4.51120      1.05984     28.79704        -0.019587      0.037000     -0.075506
      1.75051      2.58041     30.27722         0.006903      0.001825      0.011023
      7.09006      0.46165     29.80762         0.013818      0.005173      0.067236
      2.29626      5.31047      8.93615         0.039699     -0.016763     -0.012436
      4.19549      1.02980     11.98769        -0.007131      0.020344     -0.034063
      3.11564      0.25286     17.89450        -0.001255      0.005574      0.003621
      7.36792      2.74833     20.52046         0.003185     -0.000621     -0.000409
      2.93366      6.78253     23.14641         0.020469     -0.012313      0.183891
      1.52662      5.10816     29.51710        -0.052256      0.011753      0.044972
      2.47774      1.32495      9.03879         0.099530      0.003678      0.053571
      4.97630      3.21690      9.17512        -0.071444      0.047143     -0.093100
      0.49145      1.49726     11.81893        -0.145192     -0.094311     -0.058881
      3.79363      4.47656     12.17588        -0.015901      0.059533      0.017349
      1.76268      7.05198     14.68892         0.056766      0.109208     -0.219372
      4.61482      2.98256     15.07465        -0.044431      0.099097     -0.021417
      6.96306      0.86663     17.53539         0.011907      0.007004     -0.013011
      2.99796      3.89343     17.87988         0.002675     -0.011222     -0.005600
      0.95705      6.41848     20.34146        -0.010751     -0.016682     -0.004913
      3.63996      2.19312     20.69945        -0.000767      0.019459      0.013186
      6.58365      7.19723     23.16103         0.003384     -0.091315     -0.043453
      2.00763      2.99811     23.50552         0.218261     -0.009344      0.205947
      7.31479      5.61472     26.02803         0.102841     -0.030422     -0.038703
      2.90175      1.53470     26.44938         0.031524     -0.032944     -0.018528
      6.20099      7.13200     28.93583         0.044592      0.011853      0.176172
      0.75310      1.90868     29.20006        -0.083938     -0.046094     -0.013931
      1.01891      3.42777     14.88179         0.015290     -0.067592     -0.016349
      6.60023      1.98449     26.00299        -0.006997     -0.005556      0.009338
      6.31671      6.66886      9.45987        -0.018551      0.007488      0.028788
      7.20862      5.23338     12.12324         0.009477     -0.009742     -0.027810
      6.50868      4.78640     17.57846        -0.004623     -0.001392     -0.001087
      4.75773      5.58123     20.52046        -0.001316      0.000915     -0.002613
      5.40685      3.77119     23.46245        -0.023215      0.100935     -0.008705
      4.86199      4.11723     28.15702        -0.001268     -0.000767      0.000363
      4.11513      0.06737     14.88179        -0.032590     -0.097160      0.176973
      2.99425      5.85511     26.36049        -0.046097      0.025641     -0.055273
 -----------------------------------------------------------------------------------
    total drift:                                0.002580      0.006737     -0.025832
```

The slab's point 2, which is its lowest:

```
       N       E                     dE             d eps       ncg     rms          rms(c)
DAV:   1    -0.983392604466E+03   -0.98339E+03   -0.77800E+02  7350   0.144E+02    0.987E+00
DAV:   2    -0.993353204738E+03   -0.99606E+01   -0.99086E+01  7830   0.349E+01    0.231E+00
DAV:   3    -0.994107041409E+03   -0.75384E+00   -0.75412E+00  8955   0.103E+01    0.237E+00
DAV:   4    -0.994139108040E+03   -0.32067E-01   -0.57322E-01  8745   0.335E+00    0.216E+00
DAV:   5    -0.994121169815E+03    0.17938E-01   -0.95786E-02  8820   0.125E+00    0.160E+00
DAV:   6    -0.994111998462E+03    0.91714E-02   -0.95763E-02  8520   0.110E+00    0.531E-01
DAV:   7    -0.994120092105E+03   -0.80936E-02   -0.41623E-02  8685   0.649E-01    0.509E-01
DAV:   8    -0.994116351720E+03    0.37404E-02   -0.12659E-02  8685   0.481E-01    0.268E-01
DAV:   9    -0.994116616327E+03   -0.26461E-03   -0.70776E-03  8580   0.262E-01    0.179E-01
DAV:  10    -0.994116766400E+03   -0.15007E-03   -0.13827E-03  7500   0.190E-01    0.128E-01
DAV:  11    -0.994116862769E+03   -0.96370E-04   -0.49464E-04  7485   0.114E-01    0.525E-02
DAV:  12    -0.994116906973E+03   -0.44203E-04   -0.17958E-04  5790   0.608E-02    0.437E-02
DAV:  13    -0.994116919729E+03   -0.12756E-04   -0.33457E-05  4200   0.347E-02
   1 F= -.99411692E+03 E0= -.99411692E+03  d E =-.967809E-11

  FREE ENERGIE OF THE ION-ELECTRON SYSTEM (eV)
  ---------------------------------------------------
  free  energy   TOTEN  =      -994.11691973 eV

  energy  without entropy=     -994.11691973  energy(sigma->0) =     -994.11691973

 dipolmoment           0.000000      0.000000     -0.001867 electrons x Angstroem

 POSITION                                       TOTAL-FORCE (eV/Angst)
 -----------------------------------------------------------------------------------
      3.40511      2.72230      8.34697        -0.000639     -0.011959      0.012894
      1.34038      0.65862      8.07694        -0.003912     -0.000247      0.012609
      5.97174      1.92884      9.21461        -0.009768     -0.014080      0.029194
      3.46578      0.10088      9.51295         0.004424     -0.000697     -0.004500
      5.65781      4.62855      8.69713        -0.005190      0.007776      0.008355
      1.68183      1.88114     10.59322         0.009948      0.005620      0.000197
      4.29462      3.47300     10.83205        -0.004305     -0.002961     -0.004121
      6.71900      0.24505     11.38411        -0.013068     -0.008265     -0.011716
      2.29072      5.12474     11.83083        -0.004011      0.010597      0.001471
      6.92624      2.85500     12.25294        -0.015513     -0.001984      0.008985
      4.92807      5.65987     12.35516        -0.000522      0.006273     -0.005904
      1.35919      0.93503     13.31126         0.008376      0.018113     -0.009336
      3.70013      3.31637     13.57363         0.021262      0.071274      0.110716
      7.75408      6.10619     14.39472         0.031558     -0.045483     -0.082558
      5.51168      1.53306     14.86210         0.008250     -0.058728     -0.003238
      3.13406      6.03970     14.90148         0.047910     -0.019321     -0.029892
      5.66180      4.17840     15.36885         0.000108     -0.006123      0.017510
      0.91090      0.74640     16.18995        -0.008493      0.033176      0.023537
      3.45103      2.91304     16.43441        -0.016836     -0.011741      0.005290
      6.27957      7.09718     17.35317        -0.010639      0.003663      0.000372
      1.62109      4.72239     17.53324        -0.003595      0.008258     -0.005480
      6.48243      2.42305     17.77254        -0.007948     -0.005316     -0.001613
      4.22758      4.93418     18.24693         0.000389      0.005871      0.006758
      0.57799      0.38272     19.03054         0.007997      0.002057      0.002458
      2.75119      2.72603     19.22734        -0.003930     -0.002326     -0.005122
      7.04547      5.32360     19.96935         0.011901     -0.000604      0.003669
      4.27866      0.71000     20.38061        -0.001187     -0.005281      0.000496
      2.38304      5.66074     20.66031        -0.000967      0.005790     -0.001334
      4.82761      3.28008     21.07156         0.000700     -0.013274     -0.015219
      7.17349      0.10333     21.81357        -0.004799      0.009661      0.018346
      2.41773      2.07783     22.01037         0.016667     -0.081855     -0.017257
      5.44593      6.05674     22.79398         0.003955      0.005648     -0.005728
      0.49568      3.60429     23.26837        -0.159172      0.087392      0.053736
      5.27613      1.39275     23.50768        -0.032872     -0.003755     -0.077679
      3.12252      4.18832     23.68774        -0.051871      0.052733      0.057090
      7.52375      6.66558     24.60651         0.122967      0.038823     -0.244105
      2.00910      1.84028     24.89498         0.000148     -0.005881      0.003396
      6.02397      4.63904     25.75138        -0.019767     -0.001397     -0.003827
      3.74141      0.06604     26.13845        -0.007886     -0.017668     -0.000492
      1.39138      4.58350     26.40727         0.024267      0.003728      0.001133
      3.92170      2.76905     26.66508         0.002975      0.003942      0.009690
      6.97858      6.66029     27.36079        -0.013687      0.005895      0.022532
      1.65094      1.40280     27.69441        -0.021774     -0.012597      0.002198
      5.51414      5.68356     29.50874        -0.007425     -0.006787     -0.019956
      6.96163      3.06242     28.68181        -0.010962      0.001375     -0.006760
      4.48595      1.02815     28.74888        -0.011509     -0.005600     -0.011454
      1.72219      2.54103     30.27699        -0.005644     -0.014451     -0.013752
      7.04881      0.44424     29.82313        -0.004329      0.007826     -0.018611
      2.29982      5.30742      8.91894         0.001259     -0.006217      0.001748
      4.18251      1.04209     11.97744        -0.005219     -0.000224      0.000096
      3.11564      0.25286     17.89450        -0.002194      0.005685      0.003481
      7.36792      2.74833     20.52046         0.002672     -0.001215      0.000600
      2.93366      6.78253     23.14641         0.022501     -0.005206      0.172805
      1.41475      5.07460     29.59192        -0.009546     -0.006570      0.004583
      2.44871      1.32596      9.04356         0.005384      0.015324      0.012397
      4.95206      3.19578      9.18138        -0.000176     -0.004954      0.005917
      0.47509      1.48921     11.82476         0.012956      0.000759      0.011260
      3.77899      4.48680     12.18201        -0.002110     -0.020798      0.013438
      1.76268      7.05198     14.68892         0.012510      0.079758     -0.217780
      4.61482      2.98256     15.07465        -0.030555      0.085489     -0.020823
      6.96306      0.86663     17.53539         0.013497      0.005166     -0.016309
      2.99796      3.89343     17.87988         0.001459     -0.010355     -0.004618
      0.95705      6.41848     20.34146        -0.011416     -0.014971     -0.002873
      3.63996      2.19312     20.69945        -0.000569      0.017805      0.011876
      6.58365      7.19723     23.16103         0.003804     -0.093965     -0.053620
      2.00763      2.99811     23.50552         0.152055     -0.029957      0.180907
      7.31396      5.59292     26.01725        -0.006261      0.003226     -0.012106
      2.88332      1.52239     26.44505         0.007838     -0.009877     -0.016342
      6.17402      7.10385     28.93701         0.013574      0.000822     -0.019310
      0.72305      1.87881     29.19460         0.007631      0.002152     -0.005980
      1.01891      3.42777     14.88179         0.010209     -0.064076     -0.011045
      6.57742      1.96263     26.00991         0.005671     -0.002312     -0.004905
      6.27037      6.63911      9.50311        -0.014091     -0.005286      0.017113
      7.20123      5.20835     12.11159         0.002290      0.014212      0.008086
      6.50868      4.78640     17.57846        -0.004888     -0.001694     -0.000488
      4.75773      5.58123     20.52046        -0.001956      0.001242     -0.001573
      5.40685      3.77119     23.46245        -0.024539      0.088013     -0.016015
      4.82754      4.11064     28.14040         0.003379      0.003051     -0.007718
      4.11513      0.06737     14.88179        -0.027643     -0.084580      0.156541
      2.96803      5.84391     26.33943         0.000892      0.002444     -0.002321
 -----------------------------------------------------------------------------------
    total drift:                                0.028762      0.034201     -0.040583
```

The whole job in r²SCAN+rVV10, with the crystal's run, took 76 minutes on a machine with 60 CPU cores. For each point the relaxation's driver returned the following. Its force is the largest on a free atom, after the crystal's are taken off.

| Point | Energy (eV) | Work added back (eV) | Largest force (eV/Å) | Surface energy (J/m²) | Expected further fall (J/m²) | Electronic cycles |
| --- | --- | --- | --- | --- | --- | --- |
| 1 | −994.0862 | −0.0065 | 0.192 | 0.6293 | 0.0040 | 23 |
| 2 | −994.1169 | −0.0055 | 0.031 | 0.6248 | 0.0005 | 13 |

At the lowest point, γ = (E_slab + W − N e_crystal)/2A = (−994.1169 + (−0.0055) − 80 × (−12.47787))/(2 × 52.66) = 0.03900 eV/Å², or 0.625 J/m². PET-MAD gave 0.609. The largest force on a held atom is 0.28 eV/Å. The relaxation ends here, since the forces on free atoms are under 0.04 eV/Å.

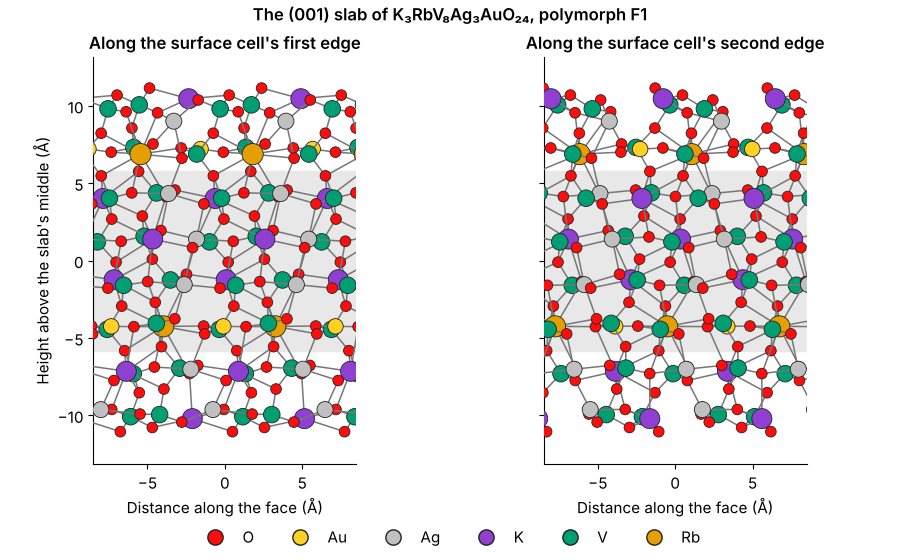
The (001) slab at its lowest point in DFT, seen edge on from two directions, with vacuum above and below. The grey band spans the atoms that were held where the crystal has them.

To test the thickness, the same cut is relaxed in PET-MAD with more repeats and a deeper skin of free atoms, in the cut's own symmetry. It returned:

| Atoms | Thickness (Å) | Energy (eV) | Crystal's energy per atom (eV) | γ (J/m²) |
| --- | --- | --- | --- | --- |
| 80 | 22.36 | −627.6760 | −7.895964 | 0.6087 |
| 120 | 33.64 | −943.5750 | −7.895964 | 0.5995 |

Once relaxed it has O outermost. The atom that moved most is O 1, by 1.89 Å. The atoms are numbered in the order of VASP's output. In the table x and y lie in the face and z is the height above the slab's middle, all in Å. The move is from the atom's place in the crystal, and a positive outward move is away from the middle. Neighbours are counted out to the bonds' cutoffs.

| Atom | x | y | z | Move | Outward | Neighbours in the crystal, as cut and relaxed |
| --- | --- | --- | --- | --- | --- | --- |
| O 1 | 3.405 | 2.722 | −10.782 | 1.892 | −0.397 | 4, 2, 3 |
| O 2 | 1.934 | 7.903 | −11.052 | 1.301 | +0.615 | 4, 3, 2 |
| O 3 | 5.972 | 1.929 | −9.914 | 0.341 | −0.111 | 3, 2, 2 |
| O 4 | 4.060 | 7.345 | −9.616 | 0.194 | −0.130 | 3, 3, 4 |
| O 5 | 5.658 | 4.629 | −10.432 | 1.396 | +1.097 | 4, 4, 2 |
| O 6 | 1.682 | 1.881 | −8.536 | 0.266 | −0.057 | 4, 4, 3 |
| O 7 | 4.295 | 3.473 | −8.297 | 0.270 | −0.099 | 4, 4, 3 |
| O 8 | 6.719 | 0.245 | −7.745 | 0.259 | +0.133 | 4, 4, 4 |
| O 9 | 2.291 | 5.125 | −7.298 | 0.203 | +0.160 | 4, 4, 4 |
| O 10 | 6.926 | 2.855 | −6.876 | 0.084 | −0.023 | 3, 3, 3 |
| O 11 | 4.928 | 5.660 | −6.774 | 0.160 | +0.055 | 3, 3, 3 |
| O 12 | 1.359 | 0.935 | −5.818 | 0.041 | +0.018 | 4, 4, 4 |
| O 13 | 3.700 | 3.316 | −5.555 | held |  | 4, 4, 4 |
| O 14 | 7.754 | 6.106 | −4.734 | held |  | 3, 3, 3 |
| O 15 | 5.512 | 1.533 | −4.267 | held |  | 3, 3, 4 |
| O 16 | 3.134 | 6.040 | −4.227 | held |  | 3, 3, 3 |
| O 17 | 5.662 | 4.178 | −3.760 | held |  | 3, 3, 3 |
| O 18 | 0.911 | 0.746 | −2.939 | held |  | 4, 4, 4 |
| O 19 | 3.451 | 2.913 | −2.695 | held |  | 4, 4, 4 |
| O 20 | 6.280 | 7.097 | −1.776 | held |  | 3, 3, 3 |
| O 21 | 1.621 | 4.722 | −1.596 | held |  | 3, 3, 3 |
| O 22 | 6.482 | 2.423 | −1.356 | held |  | 4, 4, 4 |
| O 23 | 4.228 | 4.934 | −0.882 | held |  | 4, 4, 4 |
| O 24 | 0.578 | 0.383 | −0.098 | held |  | 4, 4, 4 |
| O 25 | 2.751 | 2.726 | 0.098 | held |  | 4, 4, 4 |
| O 26 | 7.045 | 5.324 | 0.840 | held |  | 4, 4, 4 |
| O 27 | 4.279 | 0.710 | 1.252 | held |  | 3, 3, 3 |
| O 28 | 2.383 | 5.661 | 1.531 | held |  | 3, 3, 3 |
| O 29 | 4.828 | 3.280 | 1.943 | held |  | 4, 4, 4 |
| O 30 | 7.173 | 0.103 | 2.685 | held |  | 4, 4, 4 |
| O 31 | 2.418 | 2.078 | 2.881 | held |  | 4, 4, 4 |
| O 32 | 5.446 | 6.057 | 3.665 | held |  | 4, 4, 4 |
| O 33 | 0.496 | 3.604 | 4.139 | held |  | 4, 4, 4 |
| O 34 | 5.276 | 1.393 | 4.379 | held |  | 3, 3, 3 |
| O 35 | 3.123 | 4.188 | 4.559 | held |  | 3, 3, 3 |
| O 36 | 7.524 | 6.666 | 5.478 | held |  | 4, 4, 4 |
| O 37 | 2.009 | 1.840 | 5.766 | 0.080 | +0.044 | 4, 4, 4 |
| O 38 | 6.024 | 4.639 | 6.622 | 0.123 | +0.079 | 3, 3, 4 |
| O 39 | 4.335 | 7.311 | 7.010 | 0.123 | −0.001 | 3, 3, 3 |
| O 40 | 1.391 | 4.583 | 7.278 | 0.254 | +0.228 | 3, 3, 3 |
| O 41 | 3.922 | 2.769 | 7.536 | 0.149 | +0.019 | 3, 3, 3 |
| O 42 | 6.979 | 6.660 | 8.232 | 0.266 | −0.106 | 4, 4, 3 |
| O 43 | 1.651 | 1.403 | 8.565 | 0.133 | −0.017 | 4, 4, 3 |
| O 44 | 5.514 | 5.684 | 10.380 | 1.269 | +0.878 | 3, 3, 2 |
| O 45 | 6.962 | 3.062 | 9.553 | 0.311 | −0.129 | 3, 3, 4 |
| O 46 | 4.486 | 1.028 | 9.620 | 0.466 | −0.301 | 4, 3, 2 |
| O 47 | 1.722 | 2.541 | 11.148 | 1.410 | +0.753 | 4, 3, 2 |
| O 48 | 7.643 | 7.689 | 10.694 | 1.888 | −0.485 | 4, 2, 3 |
| K 49 | 2.300 | 5.307 | −10.210 | 1.192 | +0.324 | 8, 6, 4 |
| K 50 | 4.183 | 1.042 | −7.151 | 0.205 | −0.108 | 7, 7, 8 |
| K 51 | 3.116 | 0.253 | −1.234 | held |  | 7, 7, 7 |
| K 52 | 7.368 | 2.748 | 1.392 | held |  | 8, 8, 8 |
| K 53 | 2.934 | 6.783 | 4.017 | held |  | 7, 7, 7 |
| K 54 | 1.415 | 5.075 | 10.463 | 1.159 | +0.420 | 7, 5, 3 |
| V 55 | 2.449 | 1.326 | −10.085 | 0.738 | +0.021 | 4, 3, 4 |
| V 56 | 4.952 | 3.196 | −9.948 | 0.691 | +0.241 | 4, 4, 4 |
| V 57 | 0.475 | 1.489 | −7.304 | 0.101 | +0.059 | 4, 4, 4 |
| V 58 | 3.779 | 4.487 | −6.947 | 0.121 | +0.046 | 4, 4, 4 |
| V 59 | 1.763 | 7.052 | −4.440 | held |  | 4, 4, 4 |
| V 60 | 4.615 | 2.983 | −4.054 | held |  | 4, 4, 4 |
| V 61 | 6.963 | 0.867 | −1.594 | held |  | 4, 4, 4 |
| V 62 | 2.998 | 3.893 | −1.249 | held |  | 4, 4, 4 |
| V 63 | 0.957 | 6.418 | 1.213 | held |  | 4, 4, 4 |
| V 64 | 3.640 | 2.193 | 1.571 | held |  | 4, 4, 4 |
| V 65 | 6.584 | 7.197 | 4.032 | held |  | 4, 4, 4 |
| V 66 | 2.008 | 2.998 | 4.377 | held |  | 4, 4, 4 |
| V 67 | 7.314 | 5.593 | 6.888 | 0.106 | +0.051 | 4, 4, 4 |
| V 68 | 2.883 | 1.522 | 7.316 | 0.137 | +0.093 | 4, 4, 4 |
| V 69 | 6.174 | 7.104 | 9.808 | 0.619 | +0.124 | 4, 4, 4 |
| V 70 | 0.723 | 1.879 | 10.066 | 0.768 | +0.037 | 4, 3, 4 |
| Rb 71 | 1.019 | 3.428 | −4.247 | held |  | 12, 12, 12 |
| Rb 72 | 6.577 | 1.963 | 6.881 | 0.172 | −0.149 | 12, 12, 12 |
| Ag 73 | 6.270 | 6.639 | −9.626 | 0.571 | −0.260 | 6, 5, 4 |
| Ag 74 | 7.201 | 5.208 | −7.017 | 0.176 | +0.074 | 6, 6, 5 |
| Ag 75 | 6.509 | 4.786 | −1.550 | held |  | 6, 6, 6 |
| Ag 76 | 4.758 | 5.581 | 1.392 | held |  | 6, 6, 6 |
| Ag 77 | 5.407 | 3.771 | 4.334 | held |  | 6, 6, 6 |
| Ag 78 | 4.828 | 4.111 | 9.011 | 1.122 | −0.715 | 6, 5, 4 |
| Au 79 | 4.115 | 0.067 | −4.247 | held |  | 2, 2, 2 |
| Au 80 | 2.968 | 5.844 | 7.210 | 0.206 | +0.180 | 2, 2, 2 |

These are the cut slab's bonds that have an atom within 2 Å of the outermost ones, with the same pairs of atoms after relaxing.

| Bond | Count | Mean and range as cut (Å) | Relaxed (Å) |
| --- | --- | --- | --- |
| Ag–O | 10 | 2.389 (2.33 to 2.51) | 2.862 (2.19 to 4.08) |
| K–O | 12 | 2.808 (2.64 to 3.05) | 3.283 (2.64 to 4.15) |
| Rb–O | 2 | 3.282 (3.01 to 3.55) | 3.243 (2.91 to 3.57) |
| V–O | 14 | 1.714 (1.64 to 1.82) | 1.715 (1.61 to 1.83) |

The surface stress f is the face's pull on the crystal along it. VASP printed these stresses for the slab's lowest point and then for the crystal, where a negative one is tension. x and y are those of the coordinates above, in which the surface cell's edges are (7.269, 0.000) and (0.594, 7.244) Å.

```
  Direction    XX          YY          ZZ          XY          YZ          ZX
  in kB      -8.16841    -9.14768    -5.08694    -3.21260    -0.01572     0.05096

  Direction    XX          YY          ZZ          XY          YZ          ZX
  in kB      -7.15263    -7.13854    -7.50605    -0.08594     0.02115     0.02325
```

With the slab's cell of 2014.6 Å³, and the 1187.7 Å³ that its atoms fill in the crystal, f = −0.01 (σ_slab V_slab − σ_crystal V_crystal)/2A in N/m. So f_xx = −0.01 × (−8.168 × 2014.6 − (−7.153) × 1187.7)/(2 × 52.66) = 0.76 N/m, and likewise f_yy = 0.94 and f_xy = 0.60. Its principal values are 0.24 and 1.46 N/m. A positive value means that the face would shrink, and each is the mean of the slab's two sides.

At point 1, one step from the lowest, the slab's stress was:

```
  Direction    XX          YY          ZZ          XY          YZ          ZX
  in kB      -8.13734    -9.00885    -4.42536    -3.07820    -0.31668    -0.34930
```

That step changes a principal value by at most 0.04 N/m.

The error bar of this face's principal stresses, in N/m, is 0.043 for the last step. It leaves out the mesh, the thickness and the held atoms.

By Tersoff and Hamann's rule, an STM's current follows the density of the states between the Fermi level and the bias, at the tip. The tip is set to follow the density that those states have on average 2.5 Å above the outermost atom, or 8 times their largest near 5 Å if that is more. From VASP's partial densities the program returned:

| States | Window on the slab's zero (eV) | Levels in it | Density followed (e/Å³) | Lowest and highest tip (Å) | Corrugation (Å) |
| --- | --- | --- | --- | --- | --- |
| filled | −1.62 to −1.11 | 36 | 2.05e−05 | −1.63 and 1.98 | at least 3.61 |
| empty | 0.91 to 1.42 | 61 | 2.36e−05 | −0.14 and 2.25 | at least 2.39 |

The tip is kept between −2.0 and 5 Å. An image that rests on few levels depends on the k-mesh. A crystal with a gap would have to be doped, or be a thin film on a conductor, to be imaged.

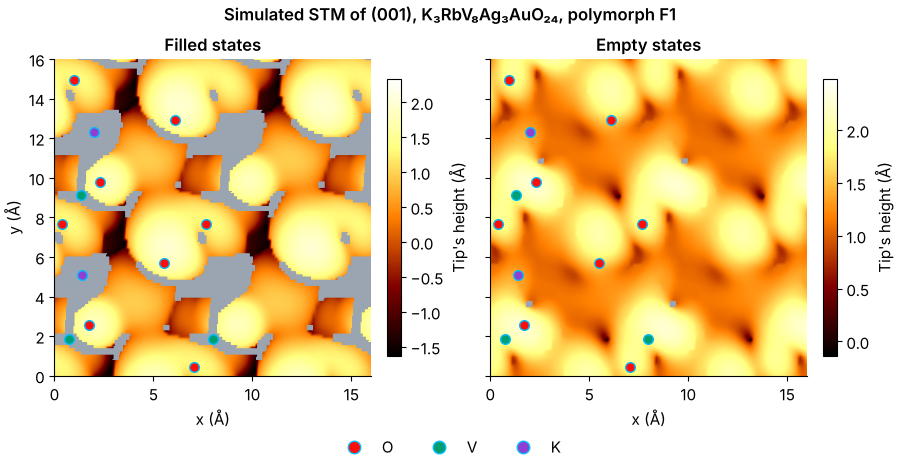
The (001) slab's upper side in a simulated constant-current STM, from its filled and empty states within 0.5 eV of the gap. Heights are from the outermost atom, and the atoms within 1.2 Å of that are marked in the left half. In the grey areas the tip came within 1.5 Å of an atom, or within 0.15 Å of its lowest allowed height, before it reached that current, and gaps of under about 1 Å between such areas are grey too.

### What the slabs give

| Face | DFT (J/m²) | PET-MAD (J/m²) | Ratio | 2γ in DFT (meV/Å²) |
| --- | --- | --- | --- | --- |
| (110) | 0.437 | 0.445 | 0.98 | 54.5 |
| (010) | 0.440 | 0.459 | 0.96 | 55.0 |
| (001) | 0.625 | 0.609 | 1.03 | 78.0 |

The errors of (110) in J/m² are 0.000 for further relaxation, 0.003 for the thickness and 0.000 for the mesh, which combine as √(0.000² + 0.003² + 0.000²) = 0.003 (rounded up to 0.01). The errors of (010) in J/m² are 0.000 for further relaxation, 0.006 for the thickness and 0.000 for the mesh, which combine as √(0.000² + 0.006² + 0.000²) = 0.006. The errors of (001) in J/m² are 0.001 for further relaxation, 0.009 for the thickness and 0.000 for the mesh, which combine as √(0.001² + 0.009² + 0.000²) = 0.009. The mesh's was found on (110), and is taken for every face. The error bars cover further relaxation, the thickness and the mesh. They don't cover the functional's own error.

The least work that parts the crystal along (110) is that of making two faces, 2γ = 0.873 J/m². A real crack takes more.

### Result

Of the 3 faces calculated in r²SCAN+rVV10, the lowest is (110) at 0.44 ± 0.01 J/m², with O and Ag outermost. Its cut breaks 3 K–O bonds, 6 Ag–O bonds and 2 Rb–O bonds in each surface cell. Making two such faces takes 2γ = 0.87 J/m², or 54 meV/Å². Next come (010) at 0.44 ± 0.01 and (001) at 0.62 ± 0.01 J/m². Within the error bars (110) ties with (010). PET-MAD gives 0.44, 0.46 and 0.61 for these. The error bars cover further relaxation, the thickness and the mesh. They don't cover the functional's own error. In PET-MAD the 10 faces run from 0.44 to 0.83 J/m².

By PET-MAD's energies the equilibrium crystal has the most area on (110) (54% of its area), (001) (24%) and (010) (15%), with a mean of 0.51 J/m².

### Limits

The faces are clean, in vacuum and at 0 K, and have the crystal's own composition. A rearrangement that one shake missed, a reconstruction in a larger cell, another termination or adsorbed molecules could lower them. The two sides of (110) differ, so its energy is their mean. The two sides of (010) differ, so its energy is their mean. The two sides of (001) differ, so its energy is their mean. In PET-MAD an atom moves over 2 Å on (2 0 −1), (201) and (1 1 −2), which may be a reaction. DFT didn't check that, and the ranking depends on it. Spin–orbit coupling is left out, though it is strong in Au.

On (010) the slab's unlike sides leave an electric field in its middle, so γ in DFT may change with the thickness by more than PET-MAD's test and the ± show.

Further known sources of error: the slab's atoms that were held still; the cell's limited size; forms, sites, paths or phases that the search missed.

## Band edges against the vacuum of K₃RbV₈Ag₃AuO₂₄, polymorph F1

### Set-up

The slabs are cut from F1-1, the ordering of polymorph F1 that stands for the most weight at 300 K, 91%. The slabs are those of the surface energies, with the same indices.

A crystal's levels have no zero of their own, so a slab ties them to the vacuum. A thin slab's own levels are moved by its faces and by confinement, so the crystal's edges are carried into it instead, by the potential at the cores of the atoms in its middle. The ionisation energy runs from the valence top to the vacuum, and the electron affinity from the conduction bottom. Both depend on the face, through its dipole.

### The crystal

In r²SCAN+rVV10 on a 3×3×2 mesh, VASP printed the potential at each atom's core, and the levels at the k-points of the two edges:

```
 average (electrostatic) potential at core
       1-121.4072       2-121.4167       3-121.4167       4-121.4695       5-120.8796
       6-121.2035       7-121.2035       8-120.9955       9-120.8640      10-121.3615
      11-121.3615      12-120.8281      13-121.4695      14-121.4049      15-120.8281
      16-120.8735      17-120.9955      18-120.9471      19-121.4049      20-121.4072
      21-120.8796      22-120.9471      23-120.8735      24-120.8640      25 -81.9127
      26 -81.9127      27 -81.8884      28-104.5381      29-104.8151      30-104.8151
      31-104.5735      32-104.5735      33-104.5710      34-104.5710      35-104.5381
      36 -56.6180      37 -94.2783      38 -94.2783      39 -94.2936      40 -95.6678

 k-point     5 :       0.0000    0.0000    0.5000
  band No.  band energies     occupation 
    178       2.4504      2.00000
    179       2.5467      2.00000
    180       2.5620      2.00000
    181       4.6228      0.00000
    182       4.6583      0.00000
    183       4.7779      0.00000

 k-point     1 :       0.0000    0.0000    0.0000
  band No.  band energies     occupation 
    178       2.4452      2.00000
    179       2.5529      2.00000
    180       2.5597      2.00000
    181       4.5660      0.00000
    182       4.7322      0.00000
    183       4.7957      0.00000
```

The highest filled level is 2.562 eV and the lowest empty one 4.566, on the crystal's own zero. The band structure of this state, which has more k-points and is given with its DFT results, found its top 0.000 eV above the mesh's, so at 2.562 eV, and a gap of 2.004.

### The (110) face

The slab has 80 atoms in 2 repeats of the crystal, and as cut is 13.7 Å thick. No thicker one was run in DFT.

This is VASP's electrostatic energy of an electron, averaged over planes, on the slab's own zero. Each pair is a height above the slab's middle in Å and the energy in eV.

```
−14.32 3.760; −13.82 3.761; −13.32 3.761; −12.82 3.761; −12.32 3.762; −11.82 3.762; −11.32 3.762; −10.82 3.763; −10.32 3.763; −9.82 3.762; −9.32 3.760; −8.82 3.751; −8.32 3.703; −7.82 3.428; −7.32 1.655; −6.82 −3.112; −6.32 −5.234; −5.82 −6.088; −5.32 −5.628; −4.82 −8.982; −4.32 −6.023; −3.82 −0.526; −3.32 −1.023; −2.82 −6.126; −2.32 −9.394; −1.82 −7.276; −1.32 −5.695; −0.82 −3.024; −0.32 −2.749; 0.18 −2.199; 0.68 −3.750; 1.18 −4.519; 1.68 −5.058; 2.18 −6.193; 2.68 −7.956; 3.18 −1.500; 3.68 0.982; 4.18 −3.025; 4.68 −7.623; 5.18 −7.956; 5.68 −6.147; 6.18 −3.378; 6.68 −1.977; 7.18 1.587; 7.68 4.516; 8.18 4.962; 8.68 5.034; 9.18 5.047; 9.68 5.050; 10.18 5.050; 10.68 5.051; 11.18 5.051; 11.68 5.051; 12.18 5.050; 12.68 5.050; 13.18 5.050; 13.68 5.050; 14.18 5.050
```

The vacuum level, read 1.5 Å from the cell's edge, is 3.761 eV below the slab and 5.050 above it. It changes by 0.000 eV over the next 0.7 Å inward.

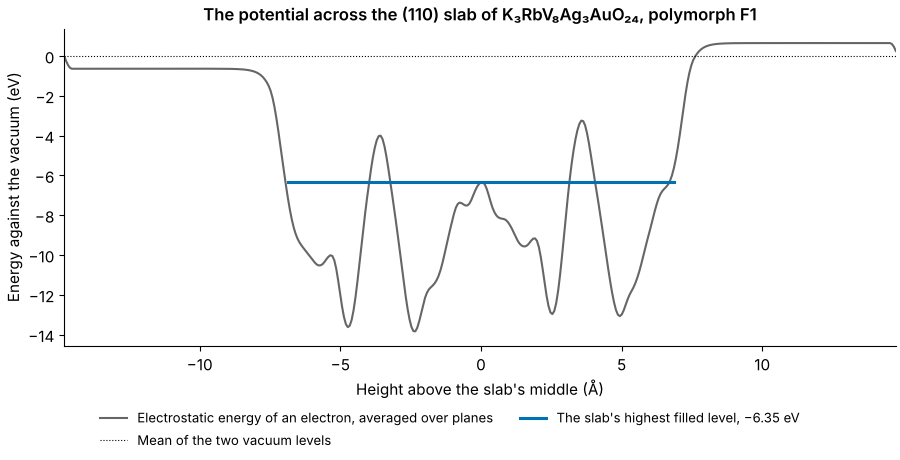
The potential across the (110) slab in r²SCAN+rVV10, with the slab's own highest filled level. The step at the cell's edge is the dipole correction.

VASP printed the potential at each atom's core, and the levels at the k-points of the slab's highest filled one and its lowest empty one:

```
 average (electrostatic) potential at core
       1-125.8669       2-125.9061       3-125.8022       4-125.8550       5-126.2943
       6-125.8488       7-126.4370       8-126.5688       9-126.5384      10-126.4489
      11-125.7356      12-125.7610      13-126.4271      14-125.8398      15-126.2736
      16-126.2830      17-126.2609      18-126.3212      19-125.7929      20-125.8588
      21-125.6217      22-126.1214      23-125.9561      24-125.6789      25-125.4513
      26-125.3758      27-125.3109      28-125.2875      29-125.5489      30-125.3071
      31-125.7641      32-125.7952      33-125.7877      34-125.7639      35-124.8310
      36-124.9076      37-125.6708      38-125.2095      39-125.5211      40-125.5179
      41-125.3366      42-125.4271      43-124.7395      44-124.9653      45-124.9066
      46-125.2332      47-124.9353      48-124.9729      49 -87.3825      50 -86.8445
      51 -86.7942      52 -86.2218      53 -86.4970      54 -86.5139      55-109.6253
      56-109.6513      57-109.9343      58-109.5709      59-109.4181      60-109.4577
      61-109.3202      62-109.5774      63-109.0265      64-109.0172      65-109.1412
      66-108.9294      67-108.5531      68-108.6839      69-108.7320      70-108.5763
      71 -62.0325      72 -60.9410      73 -99.7496      74 -99.6907      75 -99.0022
      76 -98.7719      77 -98.7950      78 -98.8514      79-100.5380      80 -99.9205

 k-point     3 :       0.0000    0.5000    0.0000
  band No.  band energies     occupation 
    358      -2.1172      2.00000
    359      -1.9684      2.00000
    360      -1.9454      2.00000
    361      -0.4174      0.00000
    362      -0.3934      0.00000
    363      -0.1251      0.00000

 k-point     1 :       0.0000    0.0000    0.0000
  band No.  band energies     occupation 
    358      -2.1185      2.00000
    359      -1.9675      2.00000
    360      -1.9477      2.00000
    361      -0.4656      0.00000
    362      -0.2690      0.00000
    363      -0.1932      0.00000
```

The potential at each atom's core, in eV, is compared with that at the same site of the crystal. The atoms marked as inner give the shift between the two zeros, and the others show how far the face's influence reaches.

| Atom | Height (Å) | In the slab | In the crystal | Shift | Inner |
| --- | --- | --- | --- | --- | --- |
| O 1 | −6.94 | −125.867 | −120.996 | −4.871 |  |
| O 2 | −6.85 | −125.906 | −120.880 | −5.026 |  |
| Ag 73 | −6.57 | −99.750 | −94.278 | −5.471 |  |
| O 3 | −6.52 | −125.802 | −120.864 | −4.938 |  |
| Ag 74 | −6.37 | −99.691 | −94.278 | −5.412 |  |
| O 4 | −6.31 | −125.855 | −120.828 | −5.027 |  |
| V 55 | −5.86 | −109.625 | −104.573 | −5.052 |  |
| O 5 | −5.75 | −126.294 | −121.204 | −5.091 |  |
| V 56 | −5.72 | −109.651 | −104.538 | −5.113 |  |
| O 6 | −5.63 | −125.849 | −120.947 | −4.902 |  |
| K 49 | −4.97 | −87.382 | −81.888 | −5.494 |  |
| Rb 71 | −4.96 | −62.032 | −56.618 | −5.414 |  |
| O 7 | −4.90 | −126.437 | −121.405 | −5.032 |  |
| O 8 | −4.69 | −126.569 | −121.417 | −5.152 |  |
| O 9 | −4.69 | −126.538 | −121.469 | −5.069 |  |
| O 10 | −4.65 | −126.449 | −121.407 | −5.042 |  |
| V 58 | −4.55 | −109.571 | −104.571 | −5.000 |  |
| V 57 | −4.52 | −109.934 | −104.815 | −5.119 |  |
| O 11 | −4.30 | −125.736 | −120.828 | −4.907 |  |
| O 12 | −4.07 | −125.761 | −120.864 | −4.897 |  |
| O 13 | −3.06 | −126.427 | −121.362 | −5.066 |  |
| O 14 | −3.01 | −125.840 | −120.874 | −4.966 |  |
| V 59 | −2.73 | −109.418 | −104.538 | −4.880 |  |
| V 60 | −2.60 | −109.458 | −104.573 | −4.884 | yes |
| O 15 | −2.56 | −126.274 | −121.405 | −4.869 | yes |
| O 16 | −2.46 | −126.283 | −121.407 | −4.876 | yes |
| O 17 | −2.44 | −126.261 | −121.417 | −4.844 | yes |
| O 18 | −2.27 | −126.321 | −121.469 | −4.852 | yes |
| K 50 | −2.19 | −86.844 | −81.913 | −4.932 | yes |
| K 51 | −2.18 | −86.794 | −81.913 | −4.882 | yes |
| O 19 | −1.71 | −125.793 | −120.880 | −4.913 | yes |
| Au 79 | −1.59 | −100.538 | −95.668 | −4.870 | yes |
| V 61 | −1.44 | −109.320 | −104.571 | −4.749 | yes |
| O 20 | −1.42 | −125.859 | −120.996 | −4.863 | yes |
| V 62 | −1.31 | −109.577 | −104.815 | −4.762 | yes |
| O 21 | −0.74 | −125.622 | −120.874 | −4.748 | yes |
| Ag 75 | −0.64 | −99.002 | −94.294 | −4.709 | yes |
| O 22 | −0.33 | −126.121 | −121.362 | −4.760 | yes |
| O 23 | −0.33 | −125.956 | −121.204 | −4.753 | yes |
| O 24 | −0.31 | −125.679 | −120.947 | −4.732 | yes |
| O 25 | 0.31 | −125.451 | −120.996 | −4.456 | yes |
| O 26 | 0.31 | −125.376 | −120.880 | −4.496 | yes |
| Ag 76 | 0.55 | −98.772 | −94.278 | −4.494 | yes |
| O 27 | 0.62 | −125.311 | −120.864 | −4.447 | yes |
| Ag 77 | 0.76 | −98.795 | −94.278 | −4.517 | yes |
| O 28 | 0.95 | −125.287 | −120.828 | −4.459 | yes |
| V 63 | 1.39 | −109.026 | −104.573 | −4.453 | yes |
| O 29 | 1.45 | −125.549 | −121.204 | −4.345 | yes |
| V 64 | 1.52 | −109.017 | −104.538 | −4.479 | yes |
| O 30 | 1.57 | −125.307 | −120.947 | −4.360 | yes |
| K 52 | 2.17 | −86.222 | −81.888 | −4.333 | yes |
| Rb 72 | 2.26 | −60.941 | −56.618 | −4.323 | yes |
| O 31 | 2.36 | −125.764 | −121.405 | −4.359 | yes |
| O 32 | 2.54 | −125.795 | −121.417 | −4.378 | yes |
| O 33 | 2.56 | −125.788 | −121.469 | −4.318 | yes |
| O 34 | 2.63 | −125.764 | −121.407 | −4.357 | yes |
| V 65 | 2.67 | −109.141 | −104.815 | −4.326 | yes |
| V 66 | 2.70 | −108.929 | −104.571 | −4.358 |  |
| O 35 | 2.78 | −124.831 | −120.828 | −4.003 |  |
| O 36 | 3.10 | −124.908 | −120.864 | −4.044 |  |
| O 37 | 4.11 | −125.671 | −121.362 | −4.309 |  |
| O 38 | 4.19 | −125.210 | −120.874 | −4.336 |  |
| V 67 | 4.39 | −108.553 | −104.538 | −4.015 |  |
| V 68 | 4.62 | −108.684 | −104.573 | −4.110 |  |
| O 39 | 4.71 | −125.521 | −121.405 | −4.116 |  |
| O 41 | 4.73 | −125.337 | −121.417 | −3.920 |  |
| O 40 | 4.73 | −125.518 | −121.407 | −4.111 |  |
| O 42 | 4.97 | −125.427 | −121.469 | −3.958 |  |
| K 53 | 5.03 | −86.497 | −81.913 | −4.584 |  |
| K 54 | 5.22 | −86.514 | −81.913 | −4.601 |  |
| O 43 | 5.32 | −124.740 | −120.880 | −3.860 |  |
| Au 80 | 5.49 | −99.921 | −95.668 | −4.253 |  |
| O 44 | 5.74 | −124.965 | −120.996 | −3.970 |  |
| V 69 | 5.78 | −108.732 | −104.571 | −4.161 |  |
| V 70 | 5.90 | −108.576 | −104.815 | −3.761 |  |
| O 45 | 6.37 | −124.907 | −120.874 | −4.033 |  |
| Ag 78 | 6.54 | −98.851 | −94.294 | −4.558 |  |
| O 46 | 6.74 | −125.233 | −121.362 | −3.872 |  |
| O 48 | 6.91 | −124.973 | −120.947 | −4.026 |  |
| O 47 | 6.96 | −124.935 | −121.204 | −3.732 |  |

The 34 inner atoms' mean shift is −4.615 eV, with a scatter of 0.061 about a slope that, if it went on, would drop 0.82 eV from the middle to a side.

No band edges are taken from this face, since its two sides differ, and its middle holds a field of about 0.1 V/Å, in a slab 14 Å thick. Its own highest filled level lies 5.71 and 7.00 eV under the vacuum below and above.

### The (010) face

The slab has 80 atoms in 2 repeats of the crystal, and as cut is 10.0 Å thick. No thicker one was run in DFT.

This is VASP's electrostatic energy of an electron, averaged over planes, on the slab's own zero. Each pair is a height above the slab's middle in Å and the energy in eV.

```
−12.47 3.831; −11.97 3.831; −11.47 3.831; −10.97 3.830; −10.47 3.830; −9.97 3.829; −9.47 3.828; −8.97 3.827; −8.47 3.826; −7.97 3.824; −7.47 3.822; −6.97 3.815; −6.47 3.783; −5.97 3.588; −5.47 2.311; −4.97 −1.630; −4.47 −0.454; −3.97 −2.458; −3.47 −6.658; −2.97 −4.320; −2.47 −5.805; −1.97 −7.765; −1.47 −5.838; −0.97 −2.206; −0.47 −4.066; 0.03 −6.580; 0.53 −2.657; 1.03 −4.761; 1.53 −7.191; 2.03 −4.670; 2.53 −7.056; 3.03 −8.407; 3.53 −6.030; 4.03 −2.034; 4.53 −3.745; 5.03 −2.089; 5.53 1.393; 6.03 2.403; 6.53 2.599; 7.03 2.637; 7.53 2.645; 8.03 2.647; 8.53 2.648; 9.03 2.648; 9.53 2.648; 10.03 2.648; 10.53 2.648; 11.03 2.648; 11.53 2.648; 12.03 2.648; 12.53 2.648
```

The vacuum level, read 1.5 Å from the cell's edge, is 3.831 eV below the slab and 2.648 above it. It changes by 0.001 eV over the next 0.7 Å inward.

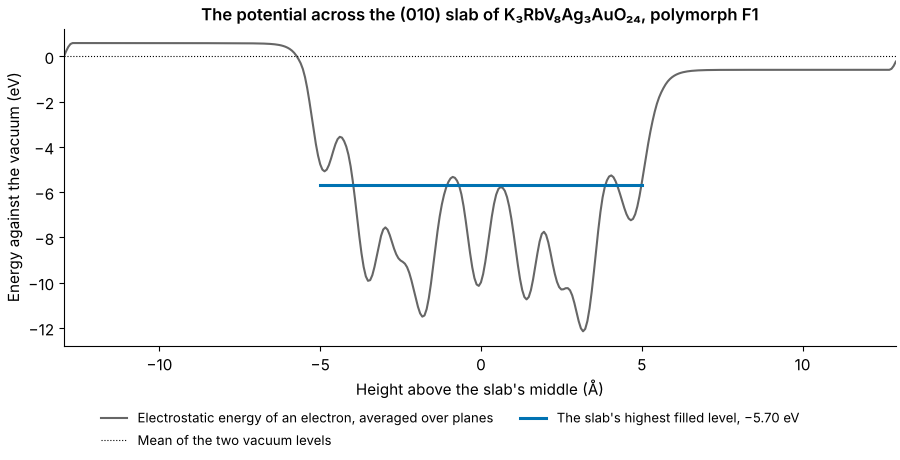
The potential across the (010) slab in r²SCAN+rVV10, with the slab's own highest filled level. The step at the cell's edge is the dipole correction.

VASP printed the potential at each atom's core, and the levels at the k-points of the slab's highest filled one and its lowest empty one:

```
 average (electrostatic) potential at core
       1-125.4808       2-125.4809       3-125.2532       4-125.2531       5-125.3744
       6-125.3743       7-125.6658       8-125.6659       9-126.2890      10-126.2890
      11-126.2416      12-126.2416      13-126.2228      14-126.2227      15-126.2886
      16-126.2887      17-126.0840      18-126.0841      19-125.8596      20-125.8596
      21-125.8590      22-125.8589      23-126.2973      24-126.2973      25-126.3828
      26-126.3827      27-126.2579      28-126.2581      29-126.4012      30-126.4012
      31-126.5399      32-126.5398      33-126.8747      34-126.8747      35-126.9372
      36-126.9371      37-127.0228      38-127.0228      39-127.0654      40-127.0653
      41-126.8596      42-126.8596      43-126.4102      44-126.4102      45-126.2837
      46-126.2837      47-127.0383      48-127.0383      49 -87.6829      50 -87.0884
      51 -87.0884      52 -87.2676      53 -88.6058      54 -88.6059      55-109.0003
      56-109.0002      57-109.2580      58-109.2581      59-109.5018      60-109.5018
      61-109.7167      62-109.7168      63-110.0112      64-110.0113      65-110.0664
      66-110.0665      67-110.0828      68-110.0828      69-110.4458      70-110.4458
      71 -62.3117      72 -62.0296      73 -99.4320      74 -99.2543      75 -99.2544
      76 -99.5993      77-100.2406      78-100.2405      79-100.8297      80-101.7801

 k-point     1 :       0.0000    0.0000    0.0000
  band No.  band energies     occupation 
    358      -2.5878      2.00000
    359      -2.4680      2.00000
    360      -2.4591      2.00000
    361      -0.9965      0.00000
    362      -0.8434      0.00000
    363      -0.7683      0.00000
```

The potential at each atom's core, in eV, is compared with that at the same site of the crystal. The atoms marked as inner give the shift between the two zeros, and the others show how far the face's influence reaches.

| Atom | Height (Å) | In the slab | In the crystal | Shift | Inner |
| --- | --- | --- | --- | --- | --- |
| O 1 | −4.97 | −125.481 | −120.864 | −4.617 |  |
| O 2 | −4.97 | −125.481 | −120.864 | −4.617 |  |
| O 3 | −4.94 | −125.253 | −120.828 | −4.425 |  |
| O 4 | −4.94 | −125.253 | −120.828 | −4.425 |  |
| Rb 71 | −4.78 | −62.312 | −56.618 | −5.694 |  |
| K 49 | −4.67 | −87.683 | −81.888 | −5.794 |  |
| O 5 | −3.57 | −125.374 | −120.880 | −4.495 |  |
| O 6 | −3.57 | −125.374 | −120.880 | −4.495 |  |
| Ag 73 | −3.54 | −99.432 | −94.294 | −5.138 |  |
| V 55 | −3.48 | −109.000 | −104.538 | −4.462 |  |
| V 56 | −3.48 | −109.000 | −104.538 | −4.462 |  |
| V 57 | −3.48 | −109.258 | −104.573 | −4.684 |  |
| V 58 | −3.48 | −109.258 | −104.573 | −4.685 |  |
| O 7 | −3.45 | −125.666 | −120.996 | −4.670 |  |
| O 8 | −3.45 | −125.666 | −120.996 | −4.670 |  |
| O 9 | −2.81 | −126.289 | −121.405 | −4.884 |  |
| O 10 | −2.81 | −126.289 | −121.405 | −4.884 |  |
| O 11 | −2.62 | −126.242 | −121.417 | −4.825 |  |
| O 12 | −2.62 | −126.242 | −121.417 | −4.825 |  |
| O 13 | −2.51 | −126.223 | −121.407 | −4.816 |  |
| O 14 | −2.51 | −126.223 | −121.407 | −4.816 |  |
| O 15 | −2.44 | −126.289 | −121.469 | −4.819 |  |
| O 16 | −2.44 | −126.289 | −121.469 | −4.819 |  |
| O 17 | −1.88 | −126.084 | −121.204 | −4.880 | yes |
| O 18 | −1.88 | −126.084 | −121.204 | −4.881 | yes |
| V 59 | −1.79 | −109.502 | −104.571 | −4.931 | yes |
| V 60 | −1.79 | −109.502 | −104.571 | −4.931 | yes |
| O 19 | −1.79 | −125.860 | −120.947 | −4.912 | yes |
| O 20 | −1.79 | −125.860 | −120.947 | −4.912 | yes |
| Ag 74 | −1.75 | −99.254 | −94.278 | −4.976 | yes |
| Ag 75 | −1.75 | −99.254 | −94.278 | −4.976 | yes |
| V 61 | −1.71 | −109.717 | −104.815 | −4.902 | yes |
| V 62 | −1.71 | −109.717 | −104.815 | −4.902 | yes |
| K 50 | −0.72 | −87.088 | −81.913 | −5.176 | yes |
| K 51 | −0.72 | −87.088 | −81.913 | −5.176 | yes |
| O 21 | −0.27 | −125.859 | −120.874 | −4.985 | yes |
| O 22 | −0.27 | −125.859 | −120.874 | −4.985 | yes |
| O 23 | −0.09 | −126.297 | −120.864 | −5.433 | yes |
| O 24 | −0.09 | −126.297 | −120.864 | −5.433 | yes |
| O 25 | −0.04 | −126.383 | −121.362 | −5.021 | yes |
| O 26 | −0.04 | −126.383 | −121.362 | −5.021 | yes |
| O 27 | −0.03 | −126.258 | −120.828 | −5.430 | yes |
| O 28 | −0.03 | −126.258 | −120.828 | −5.430 | yes |
| Au 79 | 0.09 | −100.830 | −95.668 | −5.162 | yes |
| K 52 | 0.33 | −87.268 | −81.888 | −5.379 | yes |
| Rb 72 | 0.45 | −62.030 | −56.618 | −5.412 | yes |
| O 29 | 1.32 | −126.401 | −120.880 | −5.522 | yes |
| O 30 | 1.32 | −126.401 | −120.880 | −5.522 | yes |
| Ag 76 | 1.40 | −99.599 | −94.294 | −5.306 | yes |
| V 63 | 1.44 | −110.011 | −104.538 | −5.473 | yes |
| V 64 | 1.44 | −110.011 | −104.538 | −5.473 | yes |
| V 65 | 1.45 | −110.066 | −104.573 | −5.493 | yes |
| V 66 | 1.45 | −110.067 | −104.573 | −5.493 | yes |
| O 31 | 1.52 | −126.540 | −120.996 | −5.544 | yes |
| O 32 | 1.52 | −126.540 | −120.996 | −5.544 | yes |
| O 33 | 2.25 | −126.875 | −121.405 | −5.470 |  |
| O 34 | 2.25 | −126.875 | −121.405 | −5.470 |  |
| O 37 | 2.38 | −127.023 | −121.407 | −5.616 |  |
| O 38 | 2.38 | −127.023 | −121.407 | −5.616 |  |
| O 35 | 2.45 | −126.937 | −121.417 | −5.520 |  |
| O 36 | 2.45 | −126.937 | −121.417 | −5.520 |  |
| O 39 | 2.48 | −127.065 | −121.469 | −5.596 |  |
| O 40 | 2.48 | −127.065 | −121.469 | −5.596 |  |
| Ag 77 | 3.10 | −100.241 | −94.278 | −5.962 |  |
| Ag 78 | 3.10 | −100.240 | −94.278 | −5.962 |  |
| V 67 | 3.15 | −110.083 | −104.571 | −5.512 |  |
| V 68 | 3.15 | −110.083 | −104.571 | −5.512 |  |
| O 43 | 3.19 | −126.410 | −120.947 | −5.463 |  |
| O 44 | 3.19 | −126.410 | −120.947 | −5.463 |  |
| O 41 | 3.22 | −126.860 | −121.204 | −5.656 |  |
| O 42 | 3.22 | −126.860 | −121.204 | −5.656 |  |
| V 69 | 3.27 | −110.446 | −104.815 | −5.631 |  |
| V 70 | 3.27 | −110.446 | −104.815 | −5.631 |  |
| K 53 | 4.43 | −88.606 | −81.913 | −6.693 |  |
| K 54 | 4.43 | −88.606 | −81.913 | −6.693 |  |
| O 45 | 4.65 | −126.284 | −120.874 | −5.410 |  |
| O 46 | 4.65 | −126.284 | −120.874 | −5.410 |  |
| O 47 | 4.93 | −127.038 | −121.362 | −5.677 |  |
| O 48 | 4.93 | −127.038 | −121.362 | −5.677 |  |
| Au 80 | 4.93 | −101.780 | −95.668 | −6.112 |  |

The 32 inner atoms' mean shift is −5.207 eV, with a scatter of 0.115 about a slope that, if it went on, would drop 0.89 eV from the middle to a side.

No band edges are taken from this face, since its two sides differ, and its middle holds a field of about 0.2 V/Å, in a slab 10 Å thick. Its own highest filled level lies 6.29 and 5.11 eV under the vacuum below and above.

### The (001) face

The slab has 80 atoms in 2 repeats of the crystal, and as cut is 22.4 Å thick. No thicker one was run in DFT.

This is VASP's electrostatic energy of an electron, averaged over planes, on the slab's own zero. Each pair is a height above the slab's middle in Å and the energy in eV.

```
−18.63 5.250; −18.13 5.250; −17.63 5.250; −17.13 5.250; −16.63 5.250; −16.13 5.251; −15.63 5.251; −15.13 5.251; −14.63 5.251; −14.13 5.251; −13.63 5.250; −13.13 5.247; −12.63 5.227; −12.13 5.116; −11.63 4.442; −11.13 0.827; −10.63 −4.190; −10.13 −9.049; −9.63 −7.036; −9.13 0.179; −8.63 0.762; −8.13 −0.215; −7.63 −4.892; −7.13 −10.713; −6.63 −5.775; −6.13 0.831; −5.63 0.309; −5.13 −0.054; −4.63 −7.619; −4.13 −10.906; −3.63 −3.554; −3.13 0.666; −2.63 0.428; −2.13 −1.410; −1.63 −10.112; −1.13 −8.611; −0.63 −0.956; −0.13 0.153; 0.37 0.414; 0.87 −4.945; 1.37 −10.782; 1.87 −5.648; 2.37 0.331; 2.87 0.078; 3.37 −0.510; 3.87 −8.026; 4.37 −10.544; 4.87 −2.042; 5.37 0.711; 5.87 0.671; 6.37 −1.974; 6.87 −9.311; 7.37 −9.388; 7.87 −1.920; 8.37 −0.743; 8.87 −0.595; 9.37 −3.928; 9.87 −5.817; 10.37 −5.452; 10.87 −1.448; 11.37 2.720; 11.87 4.833; 12.37 5.164; 12.87 5.219; 13.37 5.230; 13.87 5.233; 14.37 5.235; 14.87 5.237; 15.37 5.238; 15.87 5.238; 16.37 5.239; 16.87 5.239; 17.37 5.239; 17.87 5.239; 18.37 5.239; 18.87 5.239
```

The vacuum level, read 1.5 Å from the cell's edge, is 5.250 eV below the slab and 5.239 above it. It changes by 0.000 eV over the next 0.7 Å inward.

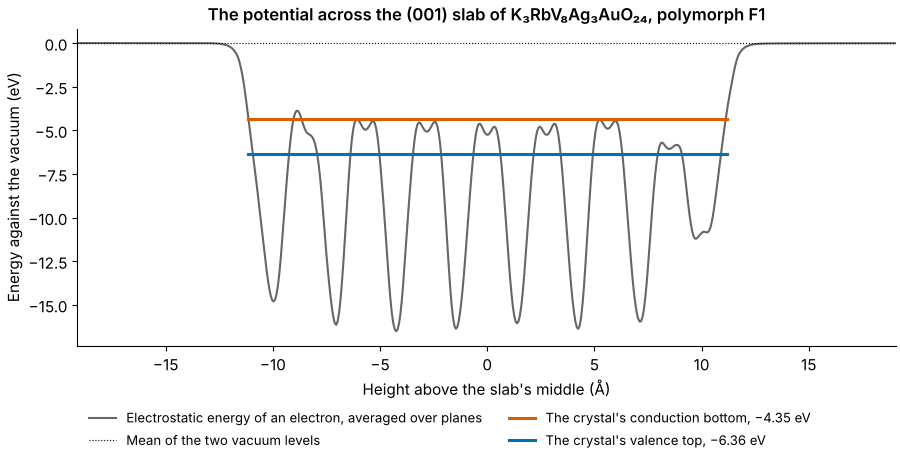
The potential across the (001) slab in r²SCAN+rVV10, with the crystal's band edges placed on it.

VASP printed the potential at each atom's core, and the levels at the k-points of the slab's highest filled one and its lowest empty one:

```
 average (electrostatic) potential at core
       1-124.5230       2-124.1383       3-124.1537       4-124.2945       5-124.1762
       6-124.8460       7-124.9344       8-124.6207       9-124.4217      10-124.4900
      11-124.5031      12-125.0457      13-125.0553      14-124.8471      15-125.0353
      16-125.0314      17-124.8691      18-125.0837      19-125.1420      20-124.5541
      21-124.5385      22-124.5019      23-124.6697      24-125.0830      25-125.0783
      26-124.6240      27-124.5448      28-124.5508      29-124.6163      30-125.0886
      31-125.0628      32-124.6784      33-124.4834      34-124.5494      35-124.5052
      36-125.1488      37-124.9510      38-124.8283      39-124.9137      40-124.9629
      41-124.8097      42-125.0063      43-124.8460      44-124.1987      45-124.1862
      46-124.0956      47-124.0693      48-124.5232      49 -86.4109      50 -85.5286
      51 -85.5955      52 -85.5663      53 -85.6177      54 -86.3596      55-107.9147
      56-107.9266      57-108.2762      58-108.2368      59-108.4912      60-108.4862
      61-108.2178      62-108.2524      63-108.2528      64-108.2485      65-108.2661
      66-108.1728      67-108.4604      68-108.4923      69-107.8654      70-107.8383
      71 -60.3130      72 -60.1246      73 -98.3831      74 -98.2488      75 -97.9536
      76 -97.9718      77 -97.9680      78 -98.4527      79 -99.3676      80 -99.4585

 k-point     1 :       0.0000    0.0000    0.0000
  band No.  band energies     occupation 
    358      -1.2286      2.00000
    359      -1.1256      2.00000
    360      -1.1204      2.00000
    361       0.9235      0.00000
    362       0.9761      0.00000
    363       1.0725      0.00000
```

The potential at each atom's core, in eV, is compared with that at the same site of the crystal. The atoms marked as inner give the shift between the two zeros, and the others show how far the face's influence reaches.

| Atom | Height (Å) | In the slab | In the crystal | Shift | Inner |
| --- | --- | --- | --- | --- | --- |
| O 2 | −11.05 | −124.138 | −120.947 | −3.191 |  |
| O 1 | −10.78 | −124.523 | −121.405 | −3.118 |  |
| O 5 | −10.43 | −124.176 | −120.947 | −3.229 |  |
| K 49 | −10.21 | −86.411 | −81.888 | −4.522 |  |
| V 55 | −10.09 | −107.915 | −104.571 | −3.344 |  |
| V 56 | −9.95 | −107.927 | −104.571 | −3.356 |  |
| O 3 | −9.91 | −124.154 | −120.874 | −3.280 |  |
| Ag 73 | −9.63 | −98.383 | −94.294 | −4.090 |  |
| O 4 | −9.62 | −124.294 | −120.874 | −3.421 |  |
| O 6 | −8.54 | −124.846 | −121.405 | −3.441 |  |
| O 7 | −8.30 | −124.934 | −121.407 | −3.527 |  |
| O 8 | −7.74 | −124.621 | −120.996 | −3.625 |  |
| V 57 | −7.30 | −108.276 | −104.573 | −3.703 |  |
| O 9 | −7.30 | −124.422 | −120.828 | −3.594 |  |
| K 50 | −7.15 | −85.529 | −81.913 | −3.616 |  |
| Ag 74 | −7.02 | −98.249 | −94.278 | −3.971 |  |
| V 58 | −6.95 | −108.237 | −104.538 | −3.699 |  |
| O 10 | −6.88 | −124.490 | −120.864 | −3.626 |  |
| O 11 | −6.77 | −124.503 | −120.880 | −3.624 |  |
| O 12 | −5.82 | −125.046 | −121.469 | −3.576 |  |
| O 13 | −5.56 | −125.055 | −121.417 | −3.639 | yes |
| O 14 | −4.73 | −124.847 | −121.204 | −3.644 | yes |
| V 59 | −4.44 | −108.491 | −104.815 | −3.676 | yes |
| O 15 | −4.27 | −125.035 | −121.362 | −3.674 | yes |
| Rb 71 | −4.25 | −60.313 | −56.618 | −3.695 | yes |
| Au 79 | −4.25 | −99.368 | −95.668 | −3.700 | yes |
| O 16 | −4.23 | −125.031 | −121.362 | −3.670 | yes |
| V 60 | −4.05 | −108.486 | −104.815 | −3.671 | yes |
| O 17 | −3.76 | −124.869 | −121.204 | −3.666 | yes |
| O 18 | −2.94 | −125.084 | −121.417 | −3.667 | yes |
| O 19 | −2.69 | −125.142 | −121.469 | −3.672 | yes |
| O 20 | −1.78 | −124.554 | −120.880 | −3.675 | yes |
| O 21 | −1.60 | −124.538 | −120.864 | −3.674 | yes |
| V 61 | −1.59 | −108.218 | −104.538 | −3.680 | yes |
| Ag 75 | −1.55 | −97.954 | −94.278 | −3.675 | yes |
| O 22 | −1.36 | −124.502 | −120.828 | −3.674 | yes |
| V 62 | −1.25 | −108.252 | −104.573 | −3.679 | yes |
| K 51 | −1.23 | −85.596 | −81.913 | −3.683 | yes |
| O 23 | −0.88 | −124.670 | −120.996 | −3.674 | yes |
| O 24 | −0.10 | −125.083 | −121.407 | −3.676 | yes |
| O 25 | 0.10 | −125.078 | −121.405 | −3.673 | yes |
| O 26 | 0.84 | −124.624 | −120.947 | −3.677 | yes |
| V 63 | 1.21 | −108.253 | −104.571 | −3.682 | yes |
| O 27 | 1.25 | −124.545 | −120.874 | −3.671 | yes |
| K 52 | 1.39 | −85.566 | −81.888 | −3.678 | yes |
| Ag 76 | 1.39 | −97.972 | −94.294 | −3.678 | yes |
| O 28 | 1.53 | −124.551 | −120.874 | −3.677 | yes |
| V 64 | 1.57 | −108.249 | −104.571 | −3.678 | yes |
| O 29 | 1.94 | −124.616 | −120.947 | −3.669 | yes |
| O 30 | 2.68 | −125.089 | −121.405 | −3.684 | yes |
| O 31 | 2.88 | −125.063 | −121.407 | −3.656 | yes |
| O 32 | 3.67 | −124.678 | −120.996 | −3.683 | yes |
| K 53 | 4.02 | −85.618 | −81.913 | −3.705 | yes |
| V 65 | 4.03 | −108.266 | −104.573 | −3.693 | yes |
| O 33 | 4.14 | −124.483 | −120.828 | −3.655 | yes |
| Ag 77 | 4.33 | −97.968 | −94.278 | −3.690 | yes |
| V 66 | 4.38 | −108.173 | −104.538 | −3.635 | yes |
| O 34 | 4.38 | −124.549 | −120.864 | −3.685 | yes |
| O 35 | 4.56 | −124.505 | −120.880 | −3.626 | yes |
| O 36 | 5.48 | −125.149 | −121.469 | −3.679 | yes |
| O 37 | 5.77 | −124.951 | −121.417 | −3.534 |  |
| O 38 | 6.62 | −124.828 | −121.204 | −3.625 |  |
| Rb 72 | 6.88 | −60.125 | −56.618 | −3.507 |  |
| V 67 | 6.89 | −108.460 | −104.815 | −3.645 |  |
| O 39 | 7.01 | −124.914 | −121.362 | −3.552 |  |
| Au 80 | 7.21 | −99.459 | −95.668 | −3.791 |  |
| O 40 | 7.28 | −124.963 | −121.362 | −3.601 |  |
| V 68 | 7.32 | −108.492 | −104.815 | −3.677 |  |
| O 41 | 7.54 | −124.810 | −121.204 | −3.606 |  |
| O 42 | 8.23 | −125.006 | −121.417 | −3.590 |  |
| O 43 | 8.57 | −124.846 | −121.469 | −3.377 |  |
| Ag 78 | 9.01 | −98.453 | −94.278 | −4.174 |  |
| O 45 | 9.55 | −124.186 | −120.864 | −3.322 |  |
| O 46 | 9.62 | −124.096 | −120.828 | −3.267 |  |
| V 69 | 9.81 | −107.865 | −104.538 | −3.327 |  |
| V 70 | 10.07 | −107.838 | −104.573 | −3.265 |  |
| O 44 | 10.38 | −124.199 | −120.880 | −3.319 |  |
| K 54 | 10.46 | −86.360 | −81.913 | −4.447 |  |
| O 48 | 10.69 | −124.523 | −121.407 | −3.116 |  |
| O 47 | 11.15 | −124.069 | −120.996 | −3.074 |  |

The 40 inner atoms' mean shift is −3.673 eV, with a scatter of 0.016 about a slope that, if it went on, would drop 0.00 eV from the middle to a side.

So the crystal's valence top lies at 2.562 + (−3.673) = −1.111 eV on the slab's zero. The ionisation energy is 5.245 − (−1.111) = 6.356 eV, as the mean of 6.36 below and 6.35 above. The electron affinity is that less the gap, 6.356 − 2.004 = 4.351 eV.

At each point of the relaxation the driver returned the mean vacuum level and the held cores' mean potential, in eV.

| Point | Vacuum | Cores | Difference |
| --- | --- | --- | --- |
| 1 | 5.274 | −114.343 | 119.617 |
| 2 | 5.245 | −114.302 | 119.547 |

For both energies the error in eV is 0.016 for the inner cores' scatter, 0.002 for the field inside, 0.070 for the last step of the relaxation and 0.001 for the mesh, which combine as √(0.016² + 0.002² + 0.070² + 0.001²) = 0.072, with the mesh's taken from (110). The slab's highest filled level lies 0.01 eV below the crystal's valence top. Within the atoms' spheres it is 63% Ag d, 25% O p and 8% V d, with under 1% on the 22% of the atoms that lie within 2.5 Å of the outermost. The slab's lowest empty level lies 0.03 eV above the crystal's conduction bottom. Within the atoms' spheres it is 80% V d and 14% O p, with 2% on the 22% of the atoms that lie within 2.5 Å of the outermost.

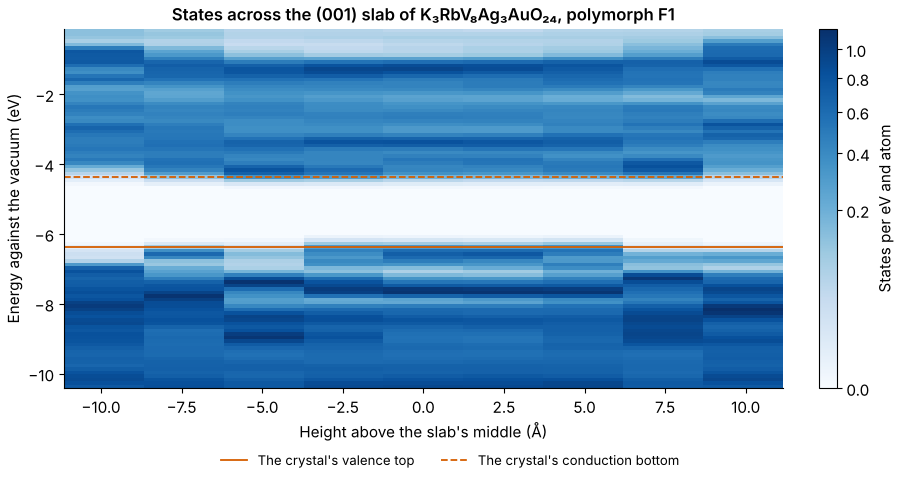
The density of states in slices across the (001) slab in r²SCAN+rVV10, counting only what lies within the atoms' spheres, with each atom shared between its two nearest slices. It comes from a 3×3×1 mesh with each level broadened by a Gaussian of 0.1 eV, so edges are blurred and a wide band can show false dips. The colour scale is stretched at its low end, so that faint states show.

These are the states per eV and atom near the edges, by slices of height in Å. Energies are in eV from the crystal's valence top.

| Energy | −11.1 to −8.7 | −8.7 to −6.2 | −6.2 to −3.7 | −3.7 to −1.2 | −1.2 to 1.2 | 1.2 to 3.7 | 3.7 to 6.2 | 6.2 to 8.7 | 8.7 to 11.1 |
| --- | --- | --- | --- | --- | --- | --- | --- | --- | --- |
| −2.41 | 0.770 | 0.588 | 0.824 | 0.681 | 0.597 | 0.617 | 0.697 | 0.926 | 0.680 |
| −2.21 | 0.899 | 0.796 | 0.817 | 0.753 | 0.746 | 0.766 | 0.723 | 0.915 | 0.699 |
| −2.01 | 0.819 | 0.784 | 0.953 | 0.833 | 0.728 | 0.698 | 0.717 | 0.956 | 0.964 |
| −1.81 | 0.975 | 0.815 | 0.595 | 0.612 | 0.622 | 0.615 | 0.611 | 0.801 | 1.161 |
| −1.61 | 0.985 | 0.875 | 0.290 | 0.235 | 0.234 | 0.261 | 0.361 | 0.518 | 0.791 |
| −1.41 | 0.786 | 1.107 | 0.358 | 0.562 | 0.668 | 0.725 | 0.788 | 0.521 | 0.781 |
| −1.21 | 0.796 | 0.812 | 0.597 | 1.028 | 1.073 | 1.044 | 1.018 | 0.640 | 0.944 |
| −1.01 | 0.713 | 0.678 | 1.120 | 0.808 | 0.533 | 0.523 | 0.582 | 0.868 | 0.644 |
| −0.81 | 0.721 | 0.326 | 0.464 | 0.323 | 0.158 | 0.142 | 0.271 | 0.872 | 0.475 |
| −0.61 | 0.689 | 0.213 | 0.076 | 0.165 | 0.149 | 0.216 | 0.382 | 0.122 | 0.069 |
| −0.41 | 0.063 | 0.131 | 0.073 | 0.408 | 0.486 | 0.414 | 0.313 | 0.229 | 0.245 |
| −0.21 | 0.026 | 0.624 | 0.150 | 0.387 | 0.703 | 0.765 | 0.475 | 0.188 | 0.212 |
| −0.01 | 0.003 | 0.089 | 0.026 | 0.302 | 0.312 | 0.286 | 0.348 | 0.014 | 0.008 |
| 0.19 | 0.000 | 0.000 | 0.000 | 0.015 | 0.013 | 0.010 | 0.016 | 0.000 | 0.000 |
| 0.39 | 0.000 | 0.000 | 0.000 | 0.000 | 0.000 | 0.000 | 0.000 | 0.000 | 0.000 |
| 0.59 | 0.000 | 0.000 | 0.000 | 0.000 | 0.000 | 0.000 | 0.000 | 0.000 | 0.000 |
| 0.79 | 0.000 | 0.000 | 0.000 | 0.000 | 0.000 | 0.000 | 0.000 | 0.000 | 0.000 |
| 0.99 | 0.000 | 0.000 | 0.000 | 0.000 | 0.000 | 0.000 | 0.000 | 0.000 | 0.000 |
| 1.19 | 0.000 | 0.000 | 0.000 | 0.000 | 0.000 | 0.000 | 0.000 | 0.000 | 0.000 |
| 1.39 | 0.000 | 0.000 | 0.000 | 0.000 | 0.000 | 0.000 | 0.000 | 0.000 | 0.000 |
| 1.59 | 0.000 | 0.000 | 0.000 | 0.000 | 0.000 | 0.000 | 0.000 | 0.000 | 0.000 |
| 1.79 | 0.000 | 0.003 | 0.011 | 0.009 | 0.006 | 0.005 | 0.005 | 0.005 | 0.001 |
| 1.99 | 0.019 | 0.125 | 0.358 | 0.293 | 0.187 | 0.163 | 0.191 | 0.241 | 0.056 |
| 2.19 | 0.114 | 0.448 | 0.795 | 0.614 | 0.431 | 0.415 | 0.507 | 0.744 | 0.212 |
| 2.39 | 0.416 | 0.571 | 0.477 | 0.427 | 0.483 | 0.532 | 0.508 | 0.767 | 0.344 |
| 2.59 | 0.446 | 0.484 | 0.439 | 0.434 | 0.458 | 0.454 | 0.364 | 0.400 | 0.309 |
| 2.79 | 0.526 | 0.535 | 0.559 | 0.496 | 0.489 | 0.530 | 0.529 | 0.388 | 0.365 |
| 2.99 | 0.484 | 0.559 | 0.673 | 0.809 | 0.814 | 0.775 | 0.711 | 0.522 | 0.477 |
| 3.19 | 0.517 | 0.515 | 0.437 | 0.474 | 0.445 | 0.464 | 0.564 | 0.528 | 0.680 |
| 3.39 | 0.660 | 0.519 | 0.369 | 0.366 | 0.313 | 0.307 | 0.399 | 0.469 | 0.674 |
| 3.59 | 0.406 | 0.411 | 0.385 | 0.424 | 0.441 | 0.448 | 0.441 | 0.485 | 0.595 |
| 3.79 | 0.452 | 0.453 | 0.477 | 0.451 | 0.473 | 0.463 | 0.419 | 0.471 | 0.389 |
| 3.99 | 0.516 | 0.443 | 0.466 | 0.389 | 0.367 | 0.398 | 0.416 | 0.498 | 0.401 |
| 4.19 | 0.359 | 0.291 | 0.361 | 0.316 | 0.274 | 0.261 | 0.214 | 0.184 | 0.161 |
| 4.39 | 0.351 | 0.247 | 0.358 | 0.340 | 0.328 | 0.337 | 0.293 | 0.230 | 0.449 |

### The hybrid's correction

A semilocal functional usually puts a crystal's filled levels too high and its gap too narrow. The effect of the hybrid HSE06 is found on a thin slab of 40 atoms cut on (110) and relaxed in PET-MAD, and on the crystal. Each is run in both functionals at one geometry, cutoff (500 eV) and mesh, so that those errors cancel. The slab gives the move of the valence top against the vacuum, and the crystal the change of the gap.

The thin slab in r²SCAN+rVV10, with its cycles, its levels at the two edges and its planar average:

```
       N       E                     dE             d eps       ncg     rms          rms(c)
DAV:   1    -0.494521299924E+03   -0.49452E+03   -0.15672E-04  1275   0.111E-01    0.245E-02
DAV:   2    -0.494521280880E+03    0.19044E-04   -0.21906E-05   765   0.632E-02    0.153E-02
DAV:   3    -0.494521284288E+03   -0.34083E-05   -0.16394E-05   735   0.372E-02    0.107E-02
DAV:   4    -0.494521273015E+03    0.11274E-04   -0.89020E-06   630   0.341E-02    0.526E-03
DAV:   5    -0.494521286413E+03   -0.13398E-04   -0.82829E-06   630   0.262E-02    0.307E-03
DAV:   6    -0.494521288870E+03   -0.24571E-05   -0.66539E-06   630   0.291E-02
   1 F= -.49452129E+03 E0= -.49452129E+03  d E =-.184751E-14

 k-point     1 :       0.0000    0.0000    0.0000
  band No.  band energies     occupation 
    178      -4.2474      2.00000
    179      -4.1199      2.00000
    180      -3.9756      2.00000
    181      -1.6459      0.00000
    182      -1.5034      0.00000
    183      -1.4009      0.00000

−10.73 2.789; −10.23 2.789; −9.73 2.789; −9.23 2.789; −8.73 2.789; −8.23 2.789; −7.73 2.789; −7.23 2.789; −6.73 2.788; −6.23 2.788; −5.73 2.787; −5.23 2.779; −4.73 2.735; −4.23 2.471; −3.73 0.696; −3.23 −3.779; −2.73 −6.969; −2.23 −7.523; −1.73 −6.713; −1.23 −10.561; −0.73 −6.570; −0.23 −1.868; 0.27 −2.086; 0.77 −6.135; 1.27 −11.120; 1.77 −9.024; 2.27 −7.274; 2.77 −4.749; 3.27 −2.970; 3.77 1.074; 4.27 2.880; 4.77 3.140; 5.27 3.182; 5.77 3.189; 6.27 3.191; 6.77 3.191; 7.27 3.191; 7.77 3.191; 8.27 3.191; 8.77 3.191; 9.27 3.191; 9.77 3.191; 10.27 3.191; 10.77 3.191
```

The crystal in r²SCAN+rVV10:

```
       N       E                     dE             d eps       ncg     rms          rms(c)
DAV:   1    -0.499533448622E+03   -0.49953E+03   -0.72176E+00  4785   0.234E+01    0.103E+01
DAV:   2    -0.499972820485E+03   -0.43937E+00   -0.27270E+00  4860   0.296E+01    0.987E+00
DAV:   3    -0.498917827005E+03    0.10550E+01   -0.10120E+00  4800   0.214E+01    0.315E+00
DAV:   4    -0.498887258575E+03    0.30568E-01   -0.18696E-01  5145   0.377E+00    0.124E+00
DAV:   5    -0.498888001957E+03   -0.74338E-03   -0.22262E-02  5295   0.145E+00    0.863E-01
DAV:   6    -0.498890441091E+03   -0.24391E-02   -0.10902E-02  5025   0.161E+00    0.570E-01
DAV:   7    -0.498888271221E+03    0.21699E-02   -0.36822E-03  5055   0.985E-01    0.237E-01
DAV:   8    -0.498887839291E+03    0.43193E-03   -0.19192E-03  5280   0.358E-01    0.122E-01
DAV:   9    -0.498887712176E+03    0.12712E-03   -0.50902E-04  5325   0.137E-01    0.863E-02
DAV:  10    -0.498887685687E+03    0.26489E-04   -0.59068E-05  3630   0.867E-02    0.606E-02
DAV:  11    -0.498887686464E+03   -0.77642E-06   -0.13560E-05  2295   0.567E-02
   1 F= -.49888769E+03 E0= -.49888769E+03  d E =-.222397E-87

 k-point     4 :       0.0000    0.0000    0.5000
  band No.  band energies     occupation 
    178       2.4502      2.00000
    179       2.5463      2.00000
    180       2.5617      2.00000
    181       4.6252      0.00000
    182       4.6612      0.00000
    183       4.7805      0.00000

 k-point     1 :       0.0000    0.0000    0.0000
  band No.  band energies     occupation 
    178       2.4448      2.00000
    179       2.5524      2.00000
    180       2.5593      2.00000
    181       4.5686      0.00000
    182       4.7349      0.00000
    183       4.7980      0.00000
```

The thin slab in HSE06, with its cycles, its levels at the two edges and its planar average:

```
       N       E                     dE             d eps       ncg     rms          rms(c)
DAV:   1    -0.364842187365E+03   -0.36484E+03   -0.10042E+01  1605   0.460E+01    0.992E+00
DAV:   2    -0.362826684439E+03    0.20155E+01   -0.26441E+00  1680   0.210E+01    0.355E+00
DAV:   3    -0.363257460801E+03   -0.43078E+00   -0.14248E+00  1770   0.132E+01    0.467E+00
DAV:   4    -0.363315129278E+03   -0.57668E-01   -0.18251E-01  1680   0.304E+00    0.506E+00
DAV:   5    -0.363198395420E+03    0.11673E+00   -0.22148E-02  1545   0.223E+00    0.451E+00
DAV:   6    -0.363404743136E+03   -0.20635E+00   -0.15934E+00  1740   0.155E+01    0.456E+00
DAV:   7    -0.364310476490E+03   -0.90573E+00   -0.11176E+00  1800   0.773E+00    0.839E+00
DAV:   8    -0.363121439034E+03    0.11890E+01   -0.40990E-01  1770   0.698E+00    0.494E+00
DAV:   9    -0.362956160940E+03    0.16528E+00   -0.15380E+00  1740   0.125E+01    0.202E+00
DAV:  10    -0.363102412143E+03   -0.14625E+00   -0.35894E-01  1650   0.708E+00    0.130E+00
DAV:  11    -0.363131508469E+03   -0.29096E-01   -0.80302E-02  1680   0.168E+00    0.173E+00
DAV:  12    -0.363114852826E+03    0.16656E-01   -0.73955E-03  1710   0.811E-01    0.164E+00
DAV:  13    -0.363065002042E+03    0.49851E-01   -0.42776E-02  1695   0.294E+00    0.260E-01
DAV:  14    -0.363083934284E+03   -0.18932E-01   -0.23209E-02  1800   0.112E+00    0.376E-01
DAV:  15    -0.363092171767E+03   -0.82375E-02   -0.81960E-03  1770   0.793E-01    0.757E-01
DAV:  16    -0.363087762126E+03    0.44096E-02   -0.18516E-03  1455   0.442E-01    0.689E-01
DAV:  17    -0.363088142571E+03   -0.38045E-03   -0.29053E-04  1635   0.103E-01    0.700E-01
DAV:  18    -0.363085583726E+03    0.25588E-02   -0.26919E-04  1680   0.217E-01    0.596E-01
DAV:  19    -0.363080711157E+03    0.48726E-02   -0.78991E-03  1770   0.914E-01    0.934E-02
DAV:  20    -0.363084733625E+03   -0.40225E-02   -0.63448E-03  1770   0.708E-01    0.330E-01
DAV:  21    -0.363085692283E+03   -0.95866E-03   -0.10855E-03  1710   0.287E-01    0.430E-01
DAV:  22    -0.363085808006E+03   -0.11572E-03   -0.20690E-04  1470   0.111E-01    0.474E-01
DAV:  23    -0.363086133923E+03   -0.32592E-03   -0.71419E-05  1380   0.636E-02    0.509E-01
DAV:  24    -0.363084561020E+03    0.15729E-02   -0.14849E-04  1620   0.168E-01    0.435E-01
DAV:  25    -0.363083355861E+03    0.12052E-02   -0.66813E-04  1680   0.222E-01    0.308E-01
DAV:  26    -0.363082849292E+03    0.50657E-03   -0.57248E-04  1665   0.251E-01    0.176E-01
DAV:  27    -0.363082954181E+03   -0.10489E-03   -0.25658E-04  1590   0.137E-01    0.108E-01
DAV:  28    -0.363082912875E+03    0.41306E-04   -0.23178E-04  1590   0.151E-01    0.266E-02
DAV:  29    -0.363083030011E+03   -0.11714E-03   -0.21813E-04  1575   0.107E-01    0.476E-02
DAV:  30    -0.363083046607E+03   -0.16596E-04   -0.34193E-05  1170   0.526E-02    0.529E-02
DAV:  31    -0.363083054334E+03   -0.77269E-05   -0.37915E-06   720   0.204E-02    0.573E-02
DAV:  32    -0.363083043391E+03    0.10943E-04   -0.18226E-06   720   0.212E-02    0.529E-02
DAV:  33    -0.363083055835E+03   -0.12444E-04   -0.97779E-07   630   0.184E-02    0.556E-02
DAV:  34    -0.363083060352E+03   -0.45176E-05   -0.11886E-06   630   0.123E-02    0.549E-02
DAV:  35    -0.363083037290E+03    0.23062E-04   -0.64493E-07   630   0.268E-02    0.421E-02
DAV:  36    -0.363083036280E+03    0.10101E-05   -0.20406E-06   675   0.169E-02
   1 F= -.36308304E+03 E0= -.36308304E+03  d E =-.733237E-39

 k-point     1 :       0.0000    0.0000    0.0000
  band No.  band energies     occupation 
    178      -5.0147      2.00000
    179      -4.9113      2.00000
    180      -4.7717      2.00000
    181      -1.2040      0.00000
    182      -1.0521      0.00000
    183      -0.9427      0.00000

−10.73 2.806; −10.23 2.806; −9.73 2.805; −9.23 2.805; −8.73 2.805; −8.23 2.805; −7.73 2.805; −7.23 2.804; −6.73 2.804; −6.23 2.803; −5.73 2.801; −5.23 2.793; −4.73 2.749; −4.23 2.487; −3.73 0.717; −3.23 −3.758; −2.73 −6.966; −2.23 −7.552; −1.73 −6.754; −1.23 −10.618; −0.73 −6.629; −0.23 −1.911; 0.27 −2.133; 0.77 −6.197; 1.27 −11.174; 1.77 −9.061; 2.27 −7.313; 2.77 −4.767; 3.27 −2.963; 3.77 1.089; 4.27 2.894; 4.77 3.154; 5.27 3.195; 5.77 3.202; 6.27 3.204; 6.77 3.204; 7.27 3.204; 7.77 3.204; 8.27 3.204; 8.77 3.204; 9.27 3.204; 9.77 3.204; 10.27 3.204; 10.77 3.204
```

The crystal in HSE06:

```
       N       E                     dE             d eps       ncg     rms          rms(c)
DAV:   1    -0.366507353595E+03   -0.36651E+03   -0.97080E+00  4845   0.456E+01    0.101E+01
DAV:   2    -0.364369100989E+03    0.21383E+01   -0.26806E+00  4950   0.219E+01    0.356E+00
DAV:   3    -0.364841296399E+03   -0.47220E+00   -0.14066E+00  5400   0.129E+01    0.474E+00
DAV:   4    -0.364823276621E+03    0.18020E-01   -0.16565E-01  4905   0.312E+00    0.462E+00
DAV:   5    -0.364800464303E+03    0.22812E-01   -0.86579E-01  5040   0.146E+01    0.370E+00
DAV:   6    -0.365314423570E+03   -0.51396E+00   -0.90346E-01  5310   0.570E+00    0.620E+00
DAV:   7    -0.364847711332E+03    0.46671E+00   -0.11149E-01  5115   0.366E+00    0.468E+00
DAV:   8    -0.364876331953E+03   -0.28621E-01   -0.26669E-02  5220   0.967E-01    0.438E+00
DAV:   9    -0.364675626303E+03    0.20071E+00   -0.68479E-02  5040   0.306E+00    0.281E+00
DAV:  10    -0.364730669362E+03   -0.55043E-01   -0.16725E-02  5295   0.942E-01    0.271E+00
DAV:  11    -0.364719735221E+03    0.10934E-01   -0.36814E-03  5355   0.608E-01    0.255E+00
DAV:  12    -0.364708182044E+03    0.11553E-01   -0.21318E-03  5400   0.465E-01    0.239E+00
DAV:  13    -0.364683978503E+03    0.24204E-01   -0.36927E-03  5160   0.799E-01    0.209E+00
DAV:  14    -0.364675982639E+03    0.79959E-02   -0.35697E-03  5325   0.606E-01    0.193E+00
DAV:  15    -0.364681779095E+03   -0.57965E-02   -0.49665E-04  4515   0.217E-01    0.193E+00
DAV:  16    -0.364682729642E+03   -0.95055E-03   -0.15981E-04  4410   0.798E-02    0.193E+00
DAV:  17    -0.364686407569E+03   -0.36779E-02   -0.13323E-04  4995   0.126E-01    0.198E+00
DAV:  18    -0.364691197236E+03   -0.47897E-02   -0.44437E-04  4560   0.164E-01    0.211E+00
DAV:  19    -0.364697246323E+03   -0.60491E-02   -0.52523E-04  5010   0.229E-01    0.224E+00
DAV:  20    -0.364698350614E+03   -0.11043E-02   -0.21439E-04  4590   0.121E-01    0.228E+00
DAV:  21    -0.364700927358E+03   -0.25767E-02   -0.10612E-04  4245   0.101E-01    0.233E+00
DAV:  22    -0.364696824877E+03    0.41025E-02   -0.52930E-05  3765   0.100E-01    0.229E+00
DAV:  23    -0.364681118537E+03    0.15706E-01   -0.19103E-03  5250   0.451E-01    0.200E+00
DAV:  24    -0.364661326517E+03    0.19792E-01   -0.86661E-03  5265   0.861E-01    0.140E+00
DAV:  25    -0.364662730698E+03   -0.14042E-02   -0.29258E-03  5370   0.386E-01    0.119E+00
DAV:  26    -0.364663511360E+03   -0.78066E-03   -0.48740E-04  4560   0.161E-01    0.114E+00
DAV:  27    -0.364663913367E+03   -0.40201E-03   -0.93943E-05  4455   0.679E-02    0.111E+00
DAV:  28    -0.364660487176E+03    0.34262E-02   -0.41161E-04  4950   0.234E-01    0.974E-01
DAV:  29    -0.364658156281E+03    0.23309E-02   -0.96522E-04  4800   0.247E-01    0.740E-01
DAV:  30    -0.364659929745E+03   -0.17735E-02   -0.13740E-04  4530   0.127E-01    0.732E-01
DAV:  31    -0.364659205332E+03    0.72441E-03   -0.69970E-05  4110   0.604E-02    0.699E-01
DAV:  32    -0.364657520701E+03    0.16846E-02   -0.30688E-04  4785   0.154E-01    0.591E-01
DAV:  33    -0.364656257376E+03    0.12633E-02   -0.51633E-04  4710   0.190E-01    0.457E-01
DAV:  34    -0.364654995855E+03    0.12615E-02   -0.87107E-04  5175   0.273E-01    0.279E-01
DAV:  35    -0.364654756817E+03    0.23904E-03   -0.84079E-04  4575   0.248E-01    0.121E-01
DAV:  36    -0.364654926201E+03   -0.16938E-03   -0.34507E-04  5070   0.152E-01    0.354E-02
DAV:  37    -0.364655020687E+03   -0.94486E-04   -0.94688E-05  4050   0.862E-02    0.315E-02
DAV:  38    -0.364655046871E+03   -0.26183E-04   -0.32457E-05  3675   0.426E-02    0.456E-02
DAV:  39    -0.364655050363E+03   -0.34928E-05   -0.31646E-06  2160   0.209E-02
   1 F= -.36465505E+03 E0= -.36465505E+03  d E =-.545385E-22

 k-point     4 :       0.0000    0.0000    0.5000
  band No.  band energies     occupation 
    178       1.7506      2.00000
    179       1.8468      2.00000
    180       1.8639      2.00000
    181       5.1096      0.00000
    182       5.1339      0.00000
    183       5.2541      0.00000

 k-point     6 :       0.5000    0.5000    0.5000
  band No.  band energies     occupation 
    178       1.5808      2.00000
    179       1.6598      2.00000
    180       1.6775      2.00000
    181       5.0408      0.00000
    182       5.0946      0.00000
    183       5.2000      0.00000
```

| eV | r²SCAN+rVV10 | HSE06 |
| --- | --- | --- |
| Slab (2×1×1): vacuum level | 2.990 | 3.005 |
| Slab: highest filled level | −3.976 | −4.772 |
| Slab: their difference | 6.966 | 7.777 |
| Crystal (2×2×2): highest filled level | 2.562 | 1.864 |
| Crystal: lowest empty level | 4.569 | 5.041 |
| Crystal: gap on that mesh | 2.007 | 3.177 |

HSE06 changes the ionisation energy by 7.777 − 6.966 = +0.811 eV, and the gap by +1.170 eV, to 3.17. The electron affinity therefore changes by −0.359 eV. These changes are applied to every face, which assumes that the thin slab's levels respond as the crystal's do. As a test, the thin slab's own gap goes from 2.330 to 3.568 eV, a change that differs from the crystal's by 0.068 eV. That is taken as the error of the shift, though it tests the gap and not the valence top alone.

### The alignment

| Face | Ionisation energy, r²SCAN+rVV10 (eV) | Electron affinity (eV) | Ionisation energy, shifted by HSE06 (eV) | Electron affinity (eV) |
| --- | --- | --- | --- | --- |
| (001) | 6.36 | 4.35 | 7.17 | 3.99 |

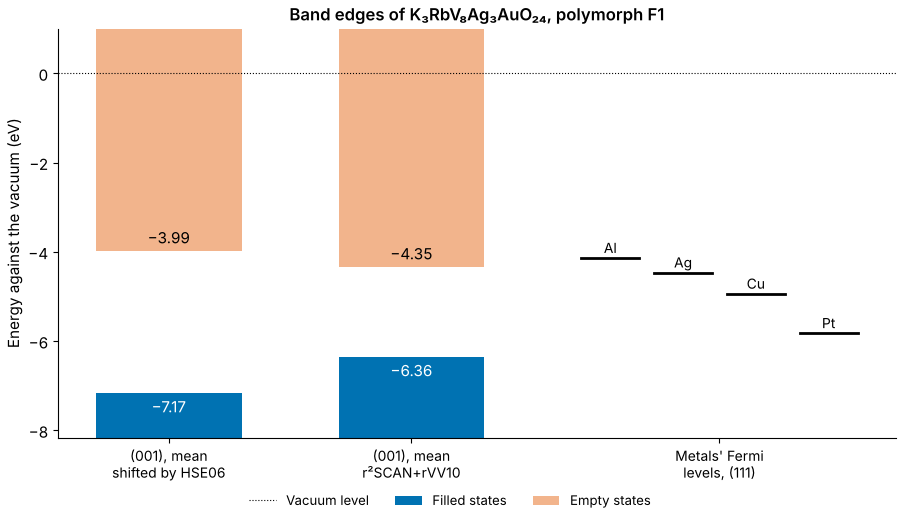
The band edges against the vacuum, face by face, beside the Fermi levels of metals as calculated in r²SCAN+rVV10. A mean is that of a slab's two unlike sides.

In r²SCAN+rVV10 the (001) slab has no state as much as 0.15 eV inside the crystal's gap, on its k-mesh.

By the Schottky–Mott rule a metal of work function Φ has a barrier of Φ less the affinity for electrons, and of the ionisation energy less Φ for holes. A negative barrier means that carriers spill in. Real interfaces have states of their own, which draw the barriers toward a common value. The metals' work functions come from (111) slabs, calculated in r²SCAN+rVV10 by the same method. For each, the Fermi level and the planar average were:

```
Al, 9 layers, 20×20×1 mesh

 E-fermi :   4.0038     XC(G=0):  -7.6679     alpha+bet : -9.9940

−14.64 8.146; −13.14 8.146; −11.64 8.032; −10.14 3.371; −8.64 −3.695; −7.14 −11.490; −5.64 3.044; −4.14 −6.661; −2.64 −9.401; −1.14 3.188; 0.36 −9.142; 1.86 −6.858; 3.36 3.047; 4.86 −11.383; 6.36 −4.547; 7.86 2.814; 9.36 −13.411; 10.86 7.278; 12.36 8.130; 13.86 8.147; 15.36 8.145
```

So Al has 8.146 − (4.004) = 4.14 eV.

```
Ag, 9 layers, 20×20×1 mesh

 E-fermi :   3.0705     XC(G=0):  -8.9833     alpha+bet : -6.3007

−15.12 7.538; −13.62 7.537; −12.12 7.489; −10.62 5.384; −9.12 −10.134; −7.62 −4.396; −6.12 2.654; −4.62 −13.264; −3.12 0.235; −1.62 −0.237; −0.12 −13.071; 1.38 2.918; 2.88 −5.026; 4.38 −9.917; 5.88 3.656; 7.38 −9.875; 8.88 −4.741; 10.38 3.585; 11.88 7.450; 13.38 7.536; 14.88 7.538
```

So Ag has 7.538 − (3.070) = 4.47 eV.

```
Cu, 10 layers, 22×22×1 mesh

 E-fermi :   1.7365     XC(G=0):  -9.4817     alpha+bet : -7.3724

−14.81 6.679; −13.31 6.674; −11.81 6.627; −10.31 4.255; −8.81 −5.879; −7.31 −8.695; −5.81 −1.137; −4.31 0.255; −2.81 −7.567; −1.31 −7.301; 0.19 0.661; 1.69 −1.623; 3.19 −9.003; 4.69 −5.147; 6.19 1.355; 7.69 −3.765; 9.19 −9.046; 10.69 5.743; 12.19 6.656; 13.69 6.675; 15.19 6.680
```

So Cu has 6.679 − (1.736) = 4.94 eV.

```
Pt, 9 layers, 20×20×1 mesh

 E-fermi :   4.3449     XC(G=0): -10.1580     alpha+bet : -9.2344

−14.69 10.172; −13.19 10.170; −11.69 10.127; −10.19 6.765; −8.69 −10.223; −7.19 −10.721; −5.69 3.965; −4.19 −12.144; −2.69 −10.215; −1.19 3.995; 0.31 −12.902; 1.81 −9.117; 3.31 3.831; 4.81 −13.684; 6.31 −8.427; 7.81 4.113; 9.31 −14.334; 10.81 9.616; 12.31 10.164; 13.81 10.171; 15.31 10.172
```

So Pt has 10.172 − (4.345) = 5.83 eV.

The barriers are those on (001), as the mean of its two sides, in the HSE06-shifted levels, whose ionisation energy is 7.17 eV and affinity 3.99 eV.

| Metal | Φ on (111) (eV) | Barrier for electrons (eV) | Barrier for holes (eV) |
| --- | --- | --- | --- |
| Al | 4.14 | 0.15 | 3.02 |
| Ag | 4.47 | 0.48 | 2.70 |
| Cu | 4.94 | 0.95 | 2.22 |
| Pt | 5.83 | 1.83 | 1.34 |

### Wall times

VASP, r²SCAN+rVV10: the crystal of 40 atoms on a 3×3×2 mesh took 15 minutes on a machine with 16 CPU cores. VASP, HSE06 and r²SCAN+rVV10 together: the crystal of 40 atoms on a 2×2×2 mesh took 120 minutes on a machine with 60 CPU cores. VASP, HSE06 and r²SCAN+rVV10 together: the thin slab of 40 atoms on a 2×1×1 mesh took 52 minutes on half of a machine with 60 CPU cores.

### Result

On (001), the lowest of the faces that give band edges in DFT, the ionisation energy is 7.17 ± 0.10 eV and the electron affinity 3.99 ± 0.10 eV in the HSE06-shifted levels, with a gap of 3.17 eV. These are the means of its two unlike sides. The error in eV is 0.016 for the inner cores' scatter, 0.002 for the field inside, 0.070 for the last step of the relaxation, 0.001 for the mesh and 0.068 for the hybrid's shift, which combine as √(0.016² + 0.002² + 0.070² + 0.001² + 0.068²) = 0.099, and leaves out the functional's own. In r²SCAN+rVV10 they are 6.36 and 4.35 eV, which shows how much the functional matters.

By the Schottky–Mott rule, which ignores the interface's own states, the barrier for electrons from Al is 0.15 eV, and that for holes from Pt is 1.34 eV. Water's redox levels weren't simulated, so nothing is claimed about splitting it.

### Limits

The faces are clean and in vacuum. Water, adsorbates or another termination add dipoles, which would move these levels. Spin–orbit coupling is left out, and would move an edge that lies on a heavy element. (110) gives no band edges, since its two sides differ, and its middle holds a field of about 0.1 V/Å, in a slab 14 Å thick. (010) gives no band edges, since its two sides differ, and its middle holds a field of about 0.2 V/Å, in a slab 10 Å thick.

HSE06's shift comes from a thin slab of (110), a face whose full slab holds an electric field, so it is less sure on the other faces than the ± says.

## Adsorption of small molecules on K₃RbV₈Ag₃AuO₂₄, polymorph F1

### Set-up

The slabs are cut from F1-1, the ordering of polymorph F1 that stands for the most weight at 300 K, 91%. Its indices are those of the surface energies.

The adsorption energy is E = E_both − E_slab − E_molecule, which is negative where the molecule binds. It bears on how the crystal takes to air, and on its use as a sensor or a catalyst.

The face is (1 −1 0), on its best cut. It is the upper side of the (110) slab, whose other side differs and isn't searched. It is in a slab of 80 atoms whose surface cell is 7.27 by 11.50 Å at 98.4°, with one molecule in it. The sites are searched in PET-MAD, an open machine-learned potential trained on r²SCAN, with the D3 dispersion correction added. In each try the molecule is turned at random, lowered at a random place until it touches, and relaxed together with 21 of the slab's atoms. Those over 4 Å under the top are held. Water is also started split, as OH and H. A molecule counts as split if its own bonds have changed. After each try the molecule is taken away and the face relaxed again. If that lies over 0.05 eV under the clean face, the molecule has also set off a change of the face, and E_slab is the changed face's energy. A try doesn't count if it gains over 6 eV, if it only swaps an H with the slab, or if the molecule or a piece of it ends over 4.5 Å from the slab.

### The search

PET-MAD returned −627.1170 eV for the clean slab, and the following for the molecules alone.

| Molecule | Energy (eV) | Bonds (Å) |
| --- | --- | --- |
| H₂O | −15.3019 | O–H 0.96, O–H 0.96 |
| CO₂ | −24.7570 | C–O 1.16, C–O 1.16 |
| CO | −16.0395 | O–C 1.13 |
| NH₃ | −20.7768 | N–H 1.01, N–H 1.01, N–H 1.01 |

#### H₂O

The contacts are the shortest distance from each of the molecule's elements to the slab, and name the molecule's atom first. The height is its mean above the face's outermost atom.

| Started | Ended | Energy (eV) | E_slab (eV) | Adsorption energy (eV) | Its bonds (Å) | Closest contacts (Å) | Height (Å) | Face's largest move (Å) | Counts |
| --- | --- | --- | --- | --- | --- | --- | --- | --- | --- |
| whole | whole | −643.2928 | −627.1170 | −0.874 | O–H 0.96, O–H 0.98 | H–O 1.73, O–Ag 2.42 | 0.59 | 0.14 | yes |
| split | whole | −643.2927 | −627.1170 | −0.874 | O–H 0.96, O–H 0.98 | H–O 1.73, O–Ag 2.42 | 0.56 | 0.15 | yes |
| split | whole | −643.2915 | −627.1170 | −0.873 | O–H 0.96, O–H 0.98 | H–O 1.73, O–Ag 2.42 | 0.57 | 0.17 | yes |
| whole | whole | −643.2890 | −627.1170 | −0.870 | O–H 0.96, O–H 0.98 | H–O 1.77, O–Ag 2.44 | 0.56 | 0.16 | yes |
| whole | whole | −643.1477 | −627.1170 | −0.729 | O–H 0.96, O–H 0.97 | H–O 2.02, O–K 2.74 | 0.67 | 0.23 | yes |
| whole | whole | −643.1473 | −627.1170 | −0.728 | O–H 0.96, O–H 0.97 | H–O 1.98, O–K 2.74 | 0.64 | 0.20 | yes |
| split | whole | −643.1455 | −627.1170 | −0.727 | O–H 0.96, O–H 0.97 | H–O 1.99, O–K 2.73 | 0.65 | 0.22 | yes |
| whole | whole | −643.1291 | −627.1170 | −0.710 | O–H 0.96, O–H 0.97 | H–O 1.83, O–Ag 2.44 | 0.87 | 0.26 | yes |
| whole | whole | −643.1080 | −627.1170 | −0.689 | O–H 0.97, O–H 0.97 | H–O 2.15, O–K 2.81 | 0.59 | 0.47 | yes |
| whole | whole | −643.0730 | −627.1170 | −0.654 | O–H 0.96, O–H 0.97 | H–O 2.11, O–K 2.66 | 0.72 | 0.17 | yes |
| whole | whole | −643.0730 | −627.1170 | −0.654 | O–H 0.96, O–H 0.97 | H–O 2.13, O–K 2.67 | 0.74 | 0.16 | yes |
| split | whole | −643.0725 | −627.1170 | −0.654 | O–H 0.96, O–H 0.97 | H–O 2.15, O–K 2.66 | 0.70 | 0.23 | yes |
| whole | whole | −643.0724 | −627.1170 | −0.653 | O–H 0.96, O–H 0.97 | H–O 2.11, O–K 2.67 | 0.70 | 0.15 | yes |
| split | whole | −643.0668 | −627.1170 | −0.648 | O–H 0.96, O–H 0.97 | H–O 2.25, O–O 2.65 | 0.86 | 0.27 | yes |
| whole | whole | −643.0581 | −627.1170 | −0.639 | O–H 0.96, O–H 0.96 | H–O 2.29, O–K 2.80 | 0.62 | 0.19 | yes |
| whole | whole | −643.0502 | −627.1170 | −0.631 | O–H 0.96, O–H 0.97 | H–O 1.88, O–Ag 2.41 | 1.64 | 0.16 | yes |
| whole | whole | −643.0332 | −627.1170 | −0.614 | O–H 0.96, O–H 0.98 | H–O 1.80, O–Ag 2.39 | 1.79 | 0.15 | yes |
| split | whole | −642.9847 | −627.1170 | −0.566 | O–H 0.96, O–H 0.97 | H–O 2.02, O–O 2.67 | 0.99 | 0.18 | yes |
| split | whole | −642.7418 | −627.1170 | −0.323 | O–H 0.96, O–H 0.97 | H–O 1.87, O–O 2.83 | 1.85 | 0.09 | yes |
| whole | whole | −642.7170 | −627.1170 | −0.298 | O–H 0.96, O–H 0.97 | H–O 1.95, O–O 2.90 | 2.10 | 0.06 | yes |
| whole | whole | −642.6603 | −627.1170 | −0.241 | O–H 0.96, O–H 0.97 | H–O 2.02, O–O 2.98 | 2.61 | 0.07 | yes |
| split | split | −642.6055 | −627.1170 | −0.187 | O–H 0.96 | H–O 0.99, O–V 1.84 | −0.34 | 2.07 | yes |
| split | split | −642.5911 | −627.1170 | −0.172 | O–H 0.96 | H–O 0.97, O–V 1.90 | 0.44 | 1.07 | yes |
| split | split | −642.5523 | −627.1170 | −0.133 | O–H 0.96 | H–O 0.96, O–V 1.90 | 0.31 | 1.01 | yes |
| split | split | −641.8196 | −627.1170 | 0.599 | O–H 0.96 | H–O 0.96, O–Ag 2.04 | 0.99 | 0.71 | yes |
| split | split | −640.9857 | −627.1170 | 1.433 | O–H 0.96 | H–Au 1.53, O–V 1.82 | 0.89 | 1.27 | yes |
| split | split | −638.1115 | −627.1170 | 4.307 | O–H 0.97 | O–O 1.45, H–V 1.79 | 0.42 | 1.75 | yes |
| split | split | −638.0338 | −627.1170 | 4.385 | O–H 0.97 | O–O 1.42, H–Ag 1.61 | 1.09 | 0.52 | yes |

#### CO₂

| Started | Ended | Energy (eV) | E_slab (eV) | Adsorption energy (eV) | Its bonds (Å) | Closest contacts (Å) | Height (Å) | Face's largest move (Å) | Counts |
| --- | --- | --- | --- | --- | --- | --- | --- | --- | --- |
| whole | whole | −652.4458 | −627.1170 | −0.572 | C–O 1.15, C–O 1.17 | O–Ag 2.64, C–O 2.88 | 1.18 | 0.11 | yes |
| whole | whole | −652.4113 | −627.1170 | −0.537 | C–O 1.15, C–O 1.16 | C–O 3.01, O–O 3.09 | 1.05 | 0.20 | yes |
| whole | whole | −652.3985 | −627.1170 | −0.524 | C–O 1.16, C–O 1.16 | C–O 2.94, O–O 3.08 | 1.20 | 0.17 | yes |
| whole | whole | −652.3678 | −627.1170 | −0.494 | C–O 1.15, C–O 1.16 | O–K 2.76, C–O 3.15 | 1.47 | 0.10 | yes |
| whole | whole | −652.3570 | −627.1170 | −0.483 | C–O 1.15, C–O 1.16 | O–K 2.84, C–O 2.91 | 1.32 | 0.06 | yes |
| whole | whole | −652.3471 | −627.1170 | −0.473 | C–O 1.16, C–O 1.16 | C–O 2.86, O–K 2.87 | 1.27 | 0.07 | yes |
| whole | whole | −652.2885 | −627.1170 | −0.415 | C–O 1.15, C–O 1.17 | O–Ag 2.75, C–O 3.17 | 1.80 | 0.18 | yes |
| whole | whole | −652.2823 | −627.1170 | −0.408 | C–O 1.16, C–O 1.17 | O–Ag 2.61, C–O 2.76 | 2.41 | 0.07 | yes |
| whole | whole | −652.2743 | −627.1170 | −0.400 | C–O 1.15, C–O 1.16 | O–K 2.69, C–O 3.19 | 1.37 | 0.07 | yes |
| whole | whole | −652.1965 | −627.1170 | −0.323 | C–O 1.16, C–O 1.16 | O–Ag 2.64, C–O 3.06 | 2.43 | 0.15 | yes |
| whole | whole | −652.1923 | −627.1170 | −0.318 | C–O 1.16, C–O 1.16 | O–Ag 2.64, C–Ag 3.30 | 2.74 | 0.10 | yes |
| whole | whole | −652.1828 | −627.1170 | −0.309 | C–O 1.16, C–O 1.16 | C–O 2.83, O–O 3.02 | 2.42 | 0.11 | yes |
| whole | whole | −652.1486 | −627.1170 | −0.275 | C–O 1.16, C–O 1.16 | C–O 2.82, O–O 3.03 | 2.72 | 0.06 | yes |
| whole | whole | −652.1177 | −627.1170 | −0.244 | C–O 1.16, C–O 1.16 | C–O 2.93, O–O 3.16 | 2.60 | 0.08 | yes |

#### CO

| Started | Ended | Energy (eV) | E_slab (eV) | Adsorption energy (eV) | Its bonds (Å) | Closest contacts (Å) | Height (Å) | Face's largest move (Å) | Counts |
| --- | --- | --- | --- | --- | --- | --- | --- | --- | --- |
| whole | whole | −643.8192 | −627.1170 | −0.663 | O–C 1.12 | C–Ag 2.07, O–O 3.14 | 1.23 | 0.36 | yes |
| whole | whole | −643.8174 | −627.1170 | −0.661 | O–C 1.12 | C–Ag 2.07, O–O 3.13 | 1.58 | 0.28 | yes |
| whole | whole | −643.8167 | −627.1170 | −0.660 | O–C 1.12 | C–Ag 2.07, O–O 3.09 | 1.58 | 0.31 | yes |
| whole | whole | −643.7503 | −627.1170 | −0.594 | O–C 1.12 | C–Ag 2.08, O–Ag 3.18 | 1.74 | 0.30 | yes |
| whole | whole | −643.6866 | −627.1170 | −0.530 | O–C 1.13 | C–Ag 2.12, O–Ag 3.16 | 1.85 | 0.24 | yes |
| whole | whole | −643.4812 | −627.1170 | −0.325 | O–C 1.12 | C–O 2.95, O–O 3.34 | 1.41 | 0.06 | yes |
| whole | whole | −643.4639 | −627.1170 | −0.307 | O–C 1.12 | C–O 3.27, O–O 3.62 | 1.40 | 0.10 | yes |
| whole | whole | −643.4552 | −627.1170 | −0.299 | O–C 1.12 | C–K 3.13, O–O 3.83 | 1.37 | 0.08 | yes |
| whole | whole | −643.3479 | −627.1170 | −0.191 | O–C 1.13 | C–O 3.11, O–O 3.14 | 1.12 | 0.16 | yes |
| whole | whole | −643.3458 | −627.1170 | −0.189 | O–C 1.13 | C–O 3.06, O–O 3.25 | 2.78 | 0.03 | yes |
| whole | whole | −643.3395 | −627.1170 | −0.183 | O–C 1.13 | O–K 3.12, C–O 3.49 | 1.36 | 0.06 | yes |
| whole | whole | −643.3061 | −627.1170 | −0.150 | O–C 1.13 | C–O 3.09, O–O 3.37 | 3.05 | 0.05 | yes |
| whole | whole | −643.3046 | −627.1170 | −0.148 | O–C 1.13 | O–O 3.14, C–O 3.25 | 2.12 | 0.08 | yes |
| whole | whole | −643.2572 | −627.1170 | −0.101 | O–C 1.13 | C–O 3.22, O–O 3.42 | 2.87 | 0.05 | yes |

#### NH₃

| Started | Ended | Energy (eV) | E_slab (eV) | Adsorption energy (eV) | Its bonds (Å) | Closest contacts (Å) | Height (Å) | Face's largest move (Å) | Counts |
| --- | --- | --- | --- | --- | --- | --- | --- | --- | --- |
| whole | whole | −648.9521 | −627.1170 | −1.058 | N–H 1.01, N–H 1.01, N–H 1.02 | H–O 1.98, N–Ag 2.29 | 0.88 | 0.25 | yes |
| whole | whole | −648.9511 | −627.1170 | −1.057 | N–H 1.01, N–H 1.01, N–H 1.02 | H–O 1.99, N–Ag 2.29 | 0.89 | 0.27 | yes |
| whole | whole | −648.9504 | −627.1170 | −1.057 | N–H 1.01, N–H 1.01, N–H 1.02 | H–O 1.98, N–Ag 2.28 | 0.89 | 0.25 | yes |
| whole | whole | −648.7738 | −627.1170 | −0.880 | N–H 1.01, N–H 1.01, N–H 1.01 | N–Ag 2.27, H–O 2.48 | 1.59 | 0.20 | yes |
| whole | whole | −648.7644 | −627.1170 | −0.871 | N–H 1.01, N–H 1.01, N–H 1.01 | N–Ag 2.26, H–O 2.60 | 1.60 | 0.24 | yes |
| whole | whole | −648.7632 | −627.1170 | −0.869 | N–H 1.01, N–H 1.01, N–H 1.01 | N–Ag 2.25, H–O 2.34 | 1.71 | 0.30 | yes |
| whole | whole | −648.7615 | −627.1170 | −0.868 | N–H 1.01, N–H 1.01, N–H 1.01 | N–Ag 2.27, H–O 2.67 | 1.79 | 0.25 | yes |
| whole | whole | −648.6144 | −627.1170 | −0.721 | N–H 1.01, N–H 1.01, N–H 1.02 | H–O 2.55, N–K 2.83 | 0.94 | 0.12 | yes |
| whole | whole | −648.6111 | −627.1170 | −0.717 | N–H 1.01, N–H 1.01, N–H 1.02 | H–O 2.36, N–K 2.83 | 0.93 | 0.13 | yes |
| whole | whole | −648.5947 | −627.1170 | −0.701 | N–H 1.01, N–H 1.01, N–H 1.01 | H–O 2.51, N–K 2.78 | 0.94 | 0.08 | yes |
| whole | whole | −648.5734 | −627.1170 | −0.680 | N–H 1.01, N–H 1.01, N–H 1.01 | H–O 2.44, N–K 2.80 | 0.93 | 0.08 | yes |
| whole | whole | −648.5425 | −627.1170 | −0.649 | N–H 1.01, N–H 1.01, N–H 1.02 | H–O 2.37, N–K 2.96 | 0.96 | 0.17 | yes |
| whole | whole | −648.0778 | −627.1170 | −0.184 | N–H 1.01, N–H 1.01, N–H 1.01 | H–O 2.96, N–O 3.97 | 3.47 | 0.07 | yes |
| whole | whole | −648.0731 | −627.1170 | −0.179 | N–H 1.01, N–H 1.01, N–H 1.02 | H–O 2.33, N–O 3.32 | 2.96 | 0.08 | yes |

For the most strongly bound try, NH₃, E = −648.9521 − (−627.1170) − (−20.7768) = −1.058 eV. The whole search took 6 minutes on a machine with 60 CPU cores.

### The check in DFT

These lowest tries are run as they are in r²SCAN+rVV10, with a dipole correction, a 600 eV cutoff and a 2×2×1 mesh. Forces remain, since DFT relaxes nothing here and the held atoms never moved. For the clean slab VASP printed:

```
       N       E                     dE             d eps       ncg     rms          rms(c)
DAV:   1    -0.113715020715E+06   -0.11372E+06   -0.94912E+05  5685   0.457E+03    0.670E+04
DAV:   2    -0.175033871680E+05    0.96212E+05   -0.84630E+05  6840   0.660E+03    0.435E+04
DAV:   3    -0.223400329370E+04    0.15269E+05   -0.15366E+05  6510   0.350E+03    0.196E+04
DAV:   4    -0.604059874875E+03    0.16299E+04   -0.56566E+04  6525   0.199E+03    0.168E+04
DAV:   5    -0.150903271982E+04   -0.90497E+03   -0.23651E+04  6885   0.979E+02    0.159E+04
DAV:   6    -0.459051770015E+04   -0.30815E+04   -0.12533E+04  6960   0.726E+02    0.160E+04
DAV:   7    -0.280441418905E+04    0.17861E+04   -0.65293E+03  6960   0.673E+02    0.164E+04
DAV:   8    -0.288957406544E+04   -0.85160E+02   -0.20869E+03  6945   0.276E+02    0.164E+04
DAV:   9    -0.302891228509E+04   -0.13934E+03   -0.33777E+03  6315   0.326E+02    0.141E+04
DAV:  10    -0.218256163168E+04    0.84635E+03   -0.19085E+04  6720   0.489E+02    0.106E+04
DAV:  11    -0.146778275954E+04    0.71478E+03   -0.12652E+04  5205   0.111E+03    0.700E+03
DAV:  12    -0.230365690230E+04   -0.83587E+03   -0.81667E+03  6825   0.475E+02    0.782E+03
DAV:  13    -0.320361986288E+04   -0.89996E+03   -0.30820E+03  6270   0.420E+02    0.707E+03
DAV:  14    -0.267775688877E+04    0.52586E+03   -0.19173E+03  6720   0.237E+02    0.654E+03
DAV:  15    -0.250982429732E+04    0.16793E+03   -0.56689E+02  6585   0.180E+02    0.632E+03
DAV:  16    -0.231839908453E+04    0.19143E+03   -0.64500E+02  6555   0.186E+02    0.582E+03
DAV:  17    -0.176458576590E+04    0.55381E+03   -0.51787E+02  6600   0.161E+02    0.519E+03
DAV:  18    -0.216198769122E+04   -0.39740E+03   -0.72248E+02  6435   0.178E+02    0.489E+03
DAV:  19    -0.125444711897E+04    0.90754E+03   -0.11246E+03  6645   0.158E+02    0.378E+03
DAV:  20    -0.136655836179E+04   -0.11211E+03   -0.11168E+03  6600   0.183E+02    0.315E+03
DAV:  21    -0.129869742597E+04    0.67861E+02   -0.68680E+02  6660   0.161E+02    0.260E+03
DAV:  22    -0.129553176264E+04    0.31657E+01   -0.48893E+02  6540   0.974E+01    0.222E+03
DAV:  23    -0.137410037843E+04   -0.78569E+02   -0.29657E+02  6705   0.993E+01    0.199E+03
DAV:  24    -0.133044966483E+04    0.43651E+02   -0.21067E+02  6540   0.116E+02    0.166E+03
DAV:  25    -0.131656117748E+04    0.13888E+02   -0.17805E+02  6735   0.560E+01    0.164E+03
DAV:  26    -0.136022904304E+04   -0.43668E+02   -0.85852E+01  6780   0.529E+01    0.153E+03
DAV:  27    -0.135123613545E+04    0.89929E+01   -0.59606E+01  6780   0.288E+01    0.153E+03
DAV:  28    -0.140357777589E+04   -0.52342E+02   -0.31615E+01  6615   0.260E+01    0.147E+03
DAV:  29    -0.139517405197E+04    0.84037E+01   -0.32997E+01  6825   0.174E+01    0.148E+03
DAV:  30    -0.141146627576E+04   -0.16292E+02   -0.20547E+01  6495   0.123E+01    0.145E+03
DAV:  31    -0.141555790375E+04   -0.40916E+01   -0.12134E+01  6675   0.160E+01    0.145E+03
DAV:  32    -0.144958857161E+04   -0.34031E+02   -0.20952E+01  6570   0.266E+01    0.144E+03
DAV:  33    -0.150402108265E+04   -0.54433E+02   -0.21961E+01  6600   0.325E+01    0.142E+03
DAV:  34    -0.152787238952E+04   -0.23851E+02   -0.32037E+01  6840   0.197E+01    0.144E+03
DAV:  35    -0.156311065932E+04   -0.35238E+02   -0.17261E+01  6720   0.174E+01    0.144E+03
DAV:  36    -0.160653127288E+04   -0.43421E+02   -0.10692E+01  6795   0.163E+01    0.147E+03
DAV:  37    -0.162070311821E+04   -0.14172E+02   -0.61888E+00  6825   0.932E+00    0.148E+03
DAV:  38    -0.160358018111E+04    0.17123E+02   -0.46504E+00  6585   0.879E+00    0.147E+03
DAV:  39    -0.158659647476E+04    0.16984E+02   -0.21731E+00  6630   0.618E+00    0.145E+03
DAV:  40    -0.156542803444E+04    0.21168E+02   -0.21167E+01  6615   0.239E+01    0.138E+03
DAV:  41    -0.155725839748E+04    0.81696E+01   -0.64737E+00  6675   0.892E+00    0.138E+03
DAV:  42    -0.155018664350E+04    0.70718E+01   -0.64304E+00  6840   0.828E+00    0.135E+03
DAV:  43    -0.155105776224E+04   -0.87112E+00   -0.13969E+00  6645   0.440E+00    0.135E+03
DAV:  44    -0.154475763352E+04    0.63001E+01   -0.59729E-01  6795   0.278E+00    0.134E+03
DAV:  45    -0.154955910371E+04   -0.48015E+01   -0.30578E-01  6750   0.224E+00    0.135E+03
DAV:  46    -0.147609177364E+04    0.73467E+02   -0.84285E+00  6480   0.192E+01    0.128E+03
DAV:  47    -0.135107823228E+04    0.12501E+03   -0.13469E+03  6660   0.254E+02    0.435E+02
DAV:  48    -0.118934689781E+04    0.16173E+03   -0.47504E+02  6840   0.902E+01    0.384E+02
DAV:  49    -0.118009447841E+04    0.92524E+01   -0.84093E+01  6960   0.523E+01    0.352E+02
DAV:  50    -0.118937780834E+04   -0.92833E+01   -0.35927E+01  6780   0.330E+01    0.346E+02
DAV:  51    -0.114340193641E+04    0.45976E+02   -0.37375E+01  6795   0.268E+01    0.321E+02
DAV:  52    -0.116921817456E+04   -0.25816E+02   -0.35414E+02  6675   0.110E+02    0.186E+02
DAV:  53    -0.111202518794E+04    0.57193E+02   -0.27338E+02  6570   0.123E+02    0.172E+02
DAV:  54    -0.113141766727E+04   -0.19392E+02   -0.17222E+02  6660   0.848E+01    0.161E+02
DAV:  55    -0.112770594375E+04    0.37117E+01   -0.12780E+02  6780   0.623E+01    0.152E+02
DAV:  56    -0.110684868838E+04    0.20857E+02   -0.79491E+01  6885   0.432E+01    0.141E+02
DAV:  57    -0.105858761019E+04    0.48261E+02   -0.10500E+02  6720   0.528E+01    0.919E+01
DAV:  58    -0.104231359665E+04    0.16274E+02   -0.39885E+01  6795   0.353E+01    0.790E+01
DAV:  59    -0.103810554581E+04    0.42081E+01   -0.14930E+01  6960   0.226E+01    0.753E+01
DAV:  60    -0.103159486619E+04    0.65107E+01   -0.13917E+01  6615   0.213E+01    0.707E+01
DAV:  61    -0.102582509211E+04    0.57698E+01   -0.17323E+01  6780   0.238E+01    0.603E+01
DAV:  62    -0.102224344048E+04    0.35817E+01   -0.77560E+00  6735   0.173E+01    0.572E+01
DAV:  63    -0.102132793205E+04    0.91551E+00   -0.31648E+00  6675   0.992E+00    0.558E+01
DAV:  64    -0.102130397577E+04    0.23956E-01   -0.93402E-01  6960   0.455E+00    0.556E+01
DAV:  65    -0.102131552542E+04   -0.11550E-01   -0.28624E-01  6960   0.220E+00    0.554E+01
DAV:  66    -0.102156590248E+04   -0.25038E+00   -0.77223E-01  6375   0.710E+00    0.594E+01
DAV:  67    -0.102120245388E+04    0.36345E+00   -0.34586E+00  6600   0.128E+01    0.637E+01
DAV:  68    -0.102100506855E+04    0.19739E+00   -0.18386E+00  6765   0.706E+00    0.598E+01
DAV:  69    -0.101863183524E+04    0.23732E+01   -0.13661E+00  6660   0.834E+00    0.574E+01
DAV:  70    -0.101769090007E+04    0.94094E+00   -0.19407E+00  6675   0.744E+00    0.595E+01
DAV:  71    -0.101768208287E+04    0.88172E-02   -0.79783E-01  6795   0.405E+00    0.591E+01
DAV:  72    -0.102030938084E+04   -0.26273E+01   -0.17462E+01  6510   0.320E+01    0.543E+01
DAV:  73    -0.101986642397E+04    0.44296E+00   -0.90006E+00  6780   0.173E+01    0.525E+01
DAV:  74    -0.101945241130E+04    0.41401E+00   -0.33783E+00  6570   0.158E+01    0.511E+01
DAV:  75    -0.101880889040E+04    0.64352E+00   -0.31845E+00  6705   0.756E+00    0.497E+01
DAV:  76    -0.101856938361E+04    0.23951E+00   -0.21826E+00  6750   0.988E+00    0.497E+01
DAV:  77    -0.101723693001E+04    0.13325E+01   -0.35254E+00  6645   0.110E+01    0.483E+01
DAV:  78    -0.101804049847E+04   -0.80357E+00   -0.18796E+00  6780   0.106E+01    0.492E+01
DAV:  79    -0.101715998222E+04    0.88052E+00   -0.26666E+00  6810   0.611E+00    0.464E+01
DAV:  80    -0.101444851267E+04    0.27115E+01   -0.68503E-01  6675   0.670E+00    0.441E+01
DAV:  81    -0.101353269810E+04    0.91581E+00   -0.14958E+00  6600   0.900E+00    0.415E+01
DAV:  82    -0.103745203251E+04   -0.23919E+02   -0.46177E+01  6180   0.310E+01    0.934E+01
DAV:  83    -0.103434566874E+04    0.31064E+01   -0.14462E+01  6705   0.155E+01    0.788E+01
DAV:  84    -0.102182256549E+04    0.12523E+02   -0.60147E+00  6240   0.103E+01    0.578E+01
DAV:  85    -0.102198589750E+04   -0.16333E+00   -0.29144E+00  6645   0.815E+00    0.641E+01
DAV:  86    -0.102088251083E+04    0.11034E+01   -0.79061E-01  6855   0.481E+00    0.619E+01
DAV:  87    -0.100545834355E+04    0.15424E+02   -0.28180E+01  6210   0.391E+01    0.301E+01
DAV:  88    -0.101984537171E+04   -0.14387E+02   -0.13971E+01  6630   0.300E+01    0.617E+01
DAV:  89    -0.101195574668E+04    0.78896E+01   -0.11050E+01  6315   0.183E+01    0.489E+01
DAV:  90    -0.101346951259E+04   -0.15138E+01   -0.60827E+00  6735   0.118E+01    0.535E+01
DAV:  91    -0.101145828963E+04    0.20112E+01   -0.25363E+00  6750   0.716E+00    0.471E+01
DAV:  92    -0.101649012613E+04   -0.50318E+01   -0.78337E+00  6120   0.179E+01    0.581E+01
DAV:  93    -0.103285942280E+04   -0.16369E+02   -0.15716E+01  6705   0.173E+01    0.731E+01
DAV:  94    -0.101913198984E+04    0.13727E+02   -0.11485E+01  6780   0.149E+01    0.605E+01
DAV:  95    -0.103207773840E+04   -0.12946E+02   -0.78556E+00  6255   0.132E+01    0.706E+01
DAV:  96    -0.103313981967E+04   -0.10621E+01   -0.20293E+00  6765   0.555E+00    0.709E+01
DAV:  97    -0.102544445896E+04    0.76954E+01   -0.79017E+00  6300   0.179E+01    0.635E+01
DAV:  98    -0.103303390033E+04   -0.75894E+01   -0.95051E+00  6600   0.137E+01    0.706E+01
DAV:  99    -0.103215556801E+04    0.87833E+00   -0.14224E+00  6660   0.388E+00    0.711E+01
DAV: 100    -0.103301300163E+04   -0.85743E+00   -0.68499E-01  6720   0.319E+00    0.711E+01
DAV: 101    -0.103319173150E+04   -0.17873E+00   -0.13851E-01  6525   0.149E+00    0.711E+01
DAV: 102    -0.103217856077E+04    0.10132E+01   -0.14187E+00  6330   0.668E+00    0.723E+01
DAV: 103    -0.103408419101E+04   -0.19056E+01   -0.11215E+00  6510   0.356E+00    0.730E+01
DAV: 104    -0.103693722369E+04   -0.28530E+01   -0.55451E-01  6450   0.322E+00    0.741E+01
DAV: 105    -0.103796493338E+04   -0.10277E+01   -0.66657E-01  6555   0.415E+00    0.758E+01
DAV: 106    -0.103822173352E+04   -0.25680E+00   -0.42985E-01  6645   0.196E+00    0.776E+01
DAV: 107    -0.100162136637E+04    0.36600E+02   -0.42926E+01  6330   0.416E+01    0.278E+01
DAV: 108    -0.100365880887E+04   -0.20374E+01   -0.11292E+01  6480   0.206E+01    0.243E+01
DAV: 109    -0.100281907021E+04    0.83974E+00   -0.51162E+00  6570   0.180E+01    0.206E+01
DAV: 110    -0.100215218340E+04    0.66689E+00   -0.23275E+00  6675   0.101E+01    0.193E+01
DAV: 111    -0.100205187313E+04    0.10031E+00   -0.88287E-01  6795   0.498E+00    0.177E+01
DAV: 112    -0.100179334296E+04    0.25853E+00   -0.16213E+00  6435   0.116E+01    0.230E+01
DAV: 113    -0.100137427560E+04    0.41907E+00   -0.11224E+00  6810   0.764E+00    0.258E+01
DAV: 114    -0.100088741750E+04    0.48686E+00   -0.79697E-01  6825   0.433E+00    0.214E+01
DAV: 115    -0.100000807872E+04    0.87934E+00   -0.46469E-01  6540   0.577E+00    0.208E+01
DAV: 116    -0.999368526191E+03    0.63955E+00   -0.47334E-01  6675   0.529E+00    0.198E+01
DAV: 117    -0.998012028451E+03    0.13565E+01   -0.68256E-01  6615   0.579E+00    0.108E+01
DAV: 118    -0.997877446144E+03    0.13458E+00   -0.49400E-01  6675   0.463E+00    0.998E+00
DAV: 119    -0.997419529546E+03    0.45792E+00   -0.25149E-01  6660   0.463E+00    0.940E+00
DAV: 120    -0.996669842280E+03    0.74969E+00   -0.56856E-01  6495   0.803E+00    0.859E+00
DAV: 121    -0.996488037393E+03    0.18180E+00   -0.83053E-01  6870   0.359E+00    0.826E+00
DAV: 122    -0.996386571140E+03    0.10147E+00   -0.14524E-01  6765   0.231E+00    0.799E+00
DAV: 123    -0.996257749334E+03    0.12882E+00   -0.97834E-02  6630   0.208E+00    0.771E+00
DAV: 124    -0.996029256670E+03    0.22849E+00   -0.14487E-01  6510   0.272E+00    0.702E+00
DAV: 125    -0.995850364093E+03    0.17889E+00   -0.16647E-01  6765   0.252E+00    0.671E+00
DAV: 126    -0.995691194608E+03    0.15917E+00   -0.94899E-02  6855   0.176E+00    0.634E+00
DAV: 127    -0.995277875721E+03    0.41332E+00   -0.21112E-01  6270   0.272E+00    0.540E+00
DAV: 128    -0.995007699259E+03    0.27018E+00   -0.19210E-01  6615   0.300E+00    0.475E+00
DAV: 129    -0.994838639992E+03    0.16906E+00   -0.89247E-02  6810   0.227E+00    0.433E+00
DAV: 130    -0.994626907581E+03    0.21173E+00   -0.89250E-02  6690   0.212E+00    0.380E+00
DAV: 131    -0.994434516924E+03    0.19239E+00   -0.11705E-01  6630   0.170E+00    0.333E+00
DAV: 132    -0.994222416320E+03    0.21210E+00   -0.12458E-01  6300   0.204E+00    0.291E+00
DAV: 133    -0.994070349784E+03    0.15207E+00   -0.11624E-01  6495   0.171E+00    0.247E+00
DAV: 134    -0.993951120161E+03    0.11923E+00   -0.98431E-02  6630   0.161E+00    0.205E+00
DAV: 135    -0.993877454660E+03    0.73666E-01   -0.85029E-02  6330   0.140E+00    0.176E+00
DAV: 136    -0.993845094270E+03    0.32360E-01   -0.44931E-02  6510   0.100E+00    0.159E+00
DAV: 137    -0.993802387287E+03    0.42707E-01   -0.32683E-02  6495   0.181E+00    0.142E+00
DAV: 138    -0.993783927547E+03    0.18460E-01   -0.36892E-02  6690   0.119E+00    0.135E+00
DAV: 139    -0.993774472754E+03    0.94548E-02   -0.21887E-02  6540   0.786E-01    0.129E+00
DAV: 140    -0.993765288899E+03    0.91839E-02   -0.66614E-03  6615   0.668E-01    0.124E+00
DAV: 141    -0.993745588968E+03    0.19700E-01   -0.76253E-03  6405   0.132E+00    0.114E+00
DAV: 142    -0.993729894933E+03    0.15694E-01   -0.24070E-02  6690   0.142E+00    0.102E+00
DAV: 143    -0.993725940044E+03    0.39549E-02   -0.23621E-02  6525   0.685E-01    0.934E-01
DAV: 144    -0.993719450082E+03    0.64900E-02   -0.47113E-03  6330   0.492E-01    0.835E-01
DAV: 145    -0.993713619414E+03    0.58307E-02   -0.35847E-03  6300   0.425E-01    0.740E-01
DAV: 146    -0.993707525430E+03    0.60940E-02   -0.30003E-03  5745   0.481E-01    0.645E-01
DAV: 147    -0.993679192154E+03    0.28333E-01   -0.37275E-02  6375   0.273E+00    0.328E-01
DAV: 148    -0.993682790220E+03   -0.35981E-02   -0.59193E-02  6510   0.804E-01    0.320E-01
DAV: 149    -0.993682570537E+03    0.21968E-03   -0.76124E-03  6285   0.422E-01    0.243E-01
DAV: 150    -0.993681912954E+03    0.65758E-03   -0.18149E-03  5700   0.285E-01    0.170E-01
DAV: 151    -0.993681656157E+03    0.25680E-03   -0.91462E-04  4470   0.203E-01    0.126E-01
DAV: 152    -0.993681151390E+03    0.50477E-03   -0.11412E-03  4335   0.297E-01    0.914E-02
DAV: 153    -0.993681340768E+03   -0.18938E-03   -0.16932E-03  5280   0.143E-01    0.723E-02
DAV: 154    -0.993681411616E+03   -0.70848E-04   -0.66715E-05  2640   0.889E-02
   1 F= -.99368141E+03 E0= -.99368141E+03  d E =-.467906E-21

  FREE ENERGIE OF THE ION-ELECTRON SYSTEM (eV)
  ---------------------------------------------------
  free  energy   TOTEN  =      -993.68141162 eV

  energy  without entropy=     -993.68141162  energy(sigma->0) =     -993.68141162

 dipolmoment           0.000000      0.000000      0.696375 electrons x Angstroem
```

With NH₃:

```
       N       E                     dE             d eps       ncg     rms          rms(c)
DAV:   1    -0.110820212977E+04   -0.11082E+04   -0.17965E+02  6780   0.169E+02    0.550E+01
DAV:   2    -0.104189263048E+04    0.66309E+02   -0.19522E+02  6660   0.144E+02    0.542E+01
DAV:   3    -0.102084875173E+04    0.21044E+02   -0.19922E+02  6585   0.123E+02    0.169E+01
DAV:   4    -0.101637133510E+04    0.44774E+01   -0.23021E+01  6870   0.283E+01    0.151E+01
DAV:   5    -0.101612202711E+04    0.24931E+00   -0.37203E+01  7080   0.156E+01    0.100E+01
DAV:   6    -0.101554493303E+04    0.57709E+00   -0.14238E+00  6690   0.868E+00    0.693E+00
DAV:   7    -0.101505247703E+04    0.49246E+00   -0.11293E+00  6615   0.110E+01    0.374E+00
DAV:   8    -0.101495946938E+04    0.93008E-01   -0.80351E-01  7005   0.703E+00    0.224E+00
DAV:   9    -0.101496929965E+04   -0.98303E-02   -0.44189E-01  6540   0.461E+00    0.185E+00
DAV:  10    -0.101495647488E+04    0.12825E-01   -0.63885E-02  6870   0.206E+00    0.161E+00
DAV:  11    -0.101494303224E+04    0.13443E-01   -0.39730E-02  6750   0.135E+00    0.123E+00
DAV:  12    -0.101491910012E+04    0.23932E-01   -0.12786E-02  6585   0.136E+00    0.960E-01
DAV:  13    -0.101490127570E+04    0.17824E-01   -0.13262E-02  6900   0.110E+00    0.785E-01
DAV:  14    -0.101489087799E+04    0.10398E-01   -0.14886E-02  7005   0.811E-01    0.643E-01
DAV:  15    -0.101488520181E+04    0.56762E-02   -0.58315E-03  6495   0.497E-01    0.584E-01
DAV:  16    -0.101487742153E+04    0.77803E-02   -0.18778E-03  5610   0.672E-01    0.513E-01
DAV:  17    -0.101486485340E+04    0.12568E-01   -0.71318E-03  6255   0.136E+00    0.351E-01
DAV:  18    -0.101486209780E+04    0.27556E-02   -0.17307E-02  6555   0.693E-01    0.275E-01
DAV:  19    -0.101486075615E+04    0.13417E-02   -0.63981E-03  6120   0.467E-01    0.221E-01
DAV:  20    -0.101485909607E+04    0.16601E-02   -0.19575E-03  5340   0.563E-01    0.139E-01
DAV:  21    -0.101485811571E+04    0.98036E-03   -0.29242E-03  5325   0.805E-01    0.635E-02
DAV:  22    -0.101485897112E+04   -0.85541E-03   -0.78299E-03  6480   0.290E-01    0.435E-02
DAV:  23    -0.101485913305E+04   -0.16193E-03   -0.72535E-04  4740   0.123E-01    0.420E-02
DAV:  24    -0.101485915648E+04   -0.23423E-04   -0.50168E-05  2940   0.582E-02
   1 F= -.10148592E+04 E0= -.10148592E+04  d E =-.284619E-31

  FREE ENERGIE OF THE ION-ELECTRON SYSTEM (eV)
  ---------------------------------------------------
  free  energy   TOTEN  =     -1014.85915648 eV

  energy  without entropy=    -1014.85915648  energy(sigma->0) =    -1014.85915648

 dipolmoment           0.000000      0.000000      0.396222 electrons x Angstroem

 POSITION                                       TOTAL-FORCE (eV/Angst)
 -----------------------------------------------------------------------------------
      0.51469      4.56636     23.52476        -0.021476     -0.021446      0.099975
      1.97993      5.27910     23.28919         0.015029      0.073884      0.097327
      0.73745      5.49751     22.20977        -0.014187      0.047552      0.021716
      1.19936      4.83012     22.82856         0.056026     -0.067250     -0.144836
      0.93366      7.16170      8.10822         0.086016      0.044927      0.023633
      1.92474      1.45367      8.17868         0.073715      0.048665      0.088117
      3.66161      7.58934      8.50577        -0.141030     -0.001125      0.068245
      4.64353      1.73676      8.74434        -0.174176     -0.004190      0.020550
     -0.53577      9.73403      9.28778         0.024691     -0.051543      0.043574
      0.20403      3.99314      9.44433         0.071935     -0.047766      0.028681
      2.32387      5.72888     10.12903         0.009293     -0.027618      0.087807
      3.08840      0.01945     10.34548        -0.046022      0.014451      0.008516
      1.73938      8.55688     10.35299        -0.045724      0.045488     -0.020804
      2.70175      2.90673     10.39969        -0.062640      0.009553     -0.040946
      5.90507      7.05520     10.75493         0.054369      0.000909     -0.015387
     -0.15869      1.25542     10.98380         0.071182     -0.021750     -0.015832
     -0.36993      9.85726     11.97820         0.040784      0.000020     -0.026471
      0.87406      4.30953     12.04977         0.027247     -0.030131     -0.099875
      5.20756      2.77546     12.49101         0.059192     -0.105180     -0.194739
      4.53428      5.57070     12.59089        -0.078022      0.059218     -0.101926
      4.20137      8.43438     12.61504         0.045949     -0.030077     -0.162280
      3.77905     11.29797     12.78892         0.023900      0.135619     -0.179594
     -0.57348      7.16089     13.34307         0.034925      0.033646      0.076743
      0.26016      1.62933     13.63749        -0.117878      0.015345     -0.209728
      3.32305      3.68976     14.31865         0.058326      0.001811     -0.103608
      2.57203      9.44689     14.72266        -0.006748      0.007383     -0.083552
      5.22078      9.95798     14.72537        -0.066520     -0.006759     -0.153772
      5.92939      4.32872     14.74622        -0.115546     -0.051023     -0.222369
      1.47851      5.98258     15.36519        -0.041776     -0.037980     -0.197392
      2.58357      0.49089     15.36774        -0.135083     -0.036376     -0.249331
      4.08500      6.66104     15.67163         0.049464      0.029167     -0.129194
      5.21041      0.82735     16.00317         0.054322     -0.027267     -0.122062
      0.04429      8.73188     16.50357        -0.129157     -0.018652     -0.179629
      0.87848      2.96006     16.62173        -0.133009     -0.062522     -0.322082
      2.95490      4.71231     17.42031         0.157199      0.278848     -0.153936
      2.00595     10.39390     17.60067         0.076054      0.113862     -0.136477
      2.25505      7.50486     17.61306         0.107213     -0.134859     -0.167900
      3.28836      1.86716     17.68585         0.077363     -0.203494     -0.110565
     -0.72953      6.01242     17.85418         0.103458      0.039606     -0.253578
      0.42819      0.26067     18.21962         0.115845     -0.029704     -0.246693
      0.21331      8.89600     19.19382        -0.131258      0.043884     -0.086165
      1.39713      3.32699     19.23276         0.065871     -0.014963     -0.233140
      5.76541      1.67410     19.73157         0.105135     -0.133600     -0.010224
      5.23120      4.53477     19.79005         0.044286      0.217631     -0.162937
      4.92890      7.36175     19.76607        -0.044758      0.030835      0.000841
      4.53161     10.24748     20.14376         0.029648     -0.014052     -0.087371
      0.17912      6.12616     20.41952         0.101630      0.084195     -0.021479
      0.93402      0.77688     20.83613        -0.017236      0.022934     -0.019838
      3.71607      2.74454     21.29341        -0.036592     -0.046065     -0.007391
      3.17457      8.26079     21.80515        -0.096698     -0.031060      0.099155
      5.81619      8.65299     22.06189         0.075825     -0.020151      0.049886
      6.25821      3.17855     22.08228         0.025493     -0.082461     -0.007096
      4.98390      4.47553     10.06139        -0.017764      0.000901      0.027264
      2.77243      1.37838     12.87068         0.010218      0.042485      0.014557
      1.99663      6.67870     12.87332         0.018118      0.000526      0.048373
      5.60694      3.43412     17.22319         0.026178     -0.074968      0.152375
      3.35272      0.33947     20.03921         0.004992      0.054332      0.084409
      2.72709      5.59705     20.06649        -0.000338     -0.024206      0.102141
      2.17294      7.24787      9.17766         0.040465     -0.061072     -0.052739
      3.09077      1.52202      9.32347         0.149896     -0.082745     -0.036575
      0.51849      9.86180     10.51463        -0.009401     -0.010169      0.038224
      1.44052      4.20565     10.50919        -0.060156      0.084379      0.035413
      5.41419      7.11556     12.32878        -0.019941      0.005429      0.046073
      6.39121      1.42002     12.45782        -0.016086     -0.010378      0.356236
      4.74904      4.10823     13.61105         0.019116     -0.029677      0.457614
      3.94341      9.79450     13.74847         0.006158     -0.003738      0.294628
      2.70813      6.20539     16.44604        -0.037723      0.013051      0.369572
      3.69846      0.51033     16.57166         0.043107      0.148328      0.455241
      1.09126      8.86151     17.72823         0.089461      0.034114      0.092102
      2.06572      3.18846     17.74648        -0.227159     -0.148553      0.249468
      6.13606      6.05304     19.45511        -0.180188     -0.141632      0.250179
      7.04494      0.40813     19.72923        -0.169224     -0.019694      0.161796
      5.26554      3.04030     20.80881        -0.040571      0.072129      0.063169
      4.64452      8.65990     20.99525        -0.009084      0.131266     -0.098908
      4.13173     10.17160     10.06548        -0.009862     -0.001811      0.023900
      4.68718      9.11286     17.31322         0.015422      0.032102      0.306249
      5.99085      7.52550      8.51091         0.000888      0.062381     -0.073008
      6.96452      1.83506      8.72250        -0.028029     -0.062528     -0.092794
      0.94836      3.81756     14.41636         0.012038      0.025953      0.108000
     -0.80260      6.62490     15.60208         0.019545     -0.002201      0.135102
      0.29923      0.65764     15.81153         0.007622      0.013387      0.279231
      1.38715      2.91038     21.59994        -0.036875     -0.021903      0.091074
      0.99714      9.63859     13.46489         0.049813      0.007779     -0.033954
      1.65325      8.59048     20.56777         0.063510     -0.073636      0.011020
 -----------------------------------------------------------------------------------
    total drift:                                0.012579      0.013942      0.095404
```

For NH₃ alone:

```
  FREE ENERGIE OF THE ION-ELECTRON SYSTEM (eV)
  ---------------------------------------------------
  free  energy   TOTEN  =       -20.19720939 eV

  energy  without entropy=      -20.19720939  energy(sigma->0) =      -20.19720939
```

So E = −1014.8592 − (−993.6814) − (−20.1972) = −0.981 eV, against PET-MAD's −1.058. The largest force on the molecule's atoms is 0.17 eV/Å.

With H₂O:

```
       N       E                     dE             d eps       ncg     rms          rms(c)
DAV:   1    -0.100959978155E+04   -0.10096E+04   -0.91821E-04  5325   0.137E-01    0.155E-01
DAV:   2    -0.100959976981E+04    0.11736E-04   -0.66645E-05  2940   0.771E-02    0.173E-01
DAV:   3    -0.100959979579E+04   -0.25978E-04   -0.34244E-05  2835   0.672E-02    0.208E-01
DAV:   4    -0.100959977126E+04    0.24527E-04   -0.34702E-05  2700   0.925E-02    0.115E-01
DAV:   5    -0.100959977871E+04   -0.74441E-05   -0.41021E-05  2820   0.357E-02
   1 F= -.10095998E+04 E0= -.10095998E+04  d E =-.334903E-38

  FREE ENERGIE OF THE ION-ELECTRON SYSTEM (eV)
  ---------------------------------------------------
  free  energy   TOTEN  =     -1009.59977871 eV

  energy  without entropy=    -1009.59977871  energy(sigma->0) =    -1009.59977871

 dipolmoment           0.000000      0.000000      0.455010 electrons x Angstroem

 POSITION                                       TOTAL-FORCE (eV/Angst)
 -----------------------------------------------------------------------------------
      0.71657      5.52918     21.95431        -0.010674     -0.048697      0.048068
      1.16503      5.17577     23.40041        -0.001302     -0.022014      0.075571
      0.93366      7.16170      8.10822         0.085590      0.044464      0.024795
      1.92474      1.45367      8.17868         0.068506      0.048997      0.087759
      3.66161      7.58934      8.50577        -0.140902     -0.002191      0.067616
      4.64353      1.73676      8.74434        -0.168294     -0.002693      0.021759
     -0.53577      9.73403      9.28778         0.021475     -0.054473      0.038782
      0.20403      3.99314      9.44433         0.068394     -0.046481      0.025341
      2.32387      5.72888     10.12903         0.011951     -0.018093      0.083254
      3.08840      0.01945     10.34548        -0.045015      0.011565      0.010826
      1.73938      8.55688     10.35299        -0.040649      0.037542     -0.024595
      2.70175      2.90673     10.39969        -0.062254      0.012180     -0.039478
      5.90507      7.05520     10.75493         0.055353      0.000588     -0.023176
     -0.15869      1.25542     10.98380         0.072403     -0.022294     -0.020302
     -0.36993      9.85726     11.97820         0.040130     -0.000379     -0.028533
      0.87406      4.30953     12.04977         0.027923     -0.028385     -0.099434
      5.20756      2.77546     12.49101         0.057942     -0.103033     -0.194852
      4.53428      5.57070     12.59089        -0.078914      0.059409     -0.103568
      4.20137      8.43438     12.61504         0.046991     -0.034947     -0.167019
      3.77905     11.29797     12.78892         0.024310      0.137983     -0.182409
     -0.57348      7.16089     13.34307         0.036071      0.034147      0.072549
      0.26016      1.62933     13.63749        -0.113318      0.012202     -0.197261
      3.32305      3.68976     14.31865         0.058346      0.001608     -0.104965
      2.57203      9.44689     14.72266        -0.007136      0.008018     -0.085773
      5.22078      9.95798     14.72537        -0.069990     -0.009123     -0.160870
      5.92939      4.32872     14.74622        -0.111995     -0.050375     -0.217034
      1.47851      5.98258     15.36519        -0.055662     -0.040899     -0.207734
      2.58357      0.49089     15.36774        -0.122797     -0.036031     -0.250543
      4.08500      6.66104     15.67163         0.062437      0.029713     -0.134308
      5.21041      0.82735     16.00317         0.033341     -0.023376     -0.120862
      0.04429      8.73188     16.50357        -0.109335     -0.021704     -0.204254
      0.87848      2.96006     16.62173        -0.121341     -0.044507     -0.287639
      2.95490      4.71231     17.42031         0.139011      0.236731     -0.157740
      2.00595     10.39390     17.60067         0.062877      0.141477     -0.115412
      2.25505      7.50486     17.61306         0.092280     -0.113550     -0.189539
      3.28836      1.86716     17.68585         0.053330     -0.175405     -0.085491
     -0.72953      6.01242     17.85418         0.049268      0.038427     -0.192126
      0.40780      0.27313     18.18444         0.097680     -0.027408     -0.213340
      0.19871      8.88191     19.18581        -0.153429      0.049158     -0.093086
      1.40360      3.32976     19.23720         0.043814     -0.021838     -0.219731
      5.74861      1.67550     19.73308         0.098425     -0.102879      0.006986
      5.21017      4.52233     19.77130         0.044019      0.158159     -0.131264
      4.90140      7.34692     19.76375        -0.043968      0.021775     -0.035557
      4.50183     10.23881     20.07627         0.028882      0.029701     -0.084100
      0.13550      6.11668     20.43589         0.082420      0.073806     -0.052107
      0.91734      0.70917     20.80996        -0.037631      0.044784     -0.007390
      3.73929      2.76030     21.36111        -0.007474     -0.023455     -0.026486
      3.16816      8.32990     21.79583        -0.076502     -0.043583      0.161334
      5.81475      8.69422     22.02520         0.057714     -0.013143      0.026196
      6.35293      3.19335     22.01894         0.044503     -0.075906     -0.007026
      1.42589      5.09661     22.48053         0.058560      0.033360     -0.074168
      4.98390      4.47553     10.06139        -0.017847      0.002725      0.028067
      2.77243      1.37838     12.87068         0.011916      0.041051      0.017499
      1.99663      6.67870     12.87332         0.019504      0.001938      0.051890
      5.60694      3.43412     17.22319         0.016499     -0.089884      0.122357
      3.35512      0.34689     20.05425         0.011250      0.034308      0.064250
      2.73780      5.59403     20.15603         0.000285      0.003406      0.063605
      2.17294      7.24787      9.17766         0.037818     -0.062637     -0.036123
      3.09077      1.52202      9.32347         0.146525     -0.081955     -0.024613
      0.51849      9.86180     10.51463        -0.002581     -0.007178      0.044538
      1.44052      4.20565     10.50919        -0.051408      0.082737      0.040469
      5.41419      7.11556     12.32878        -0.026718      0.007589      0.053762
      6.39121      1.42002     12.45782        -0.025269     -0.012703      0.355832
      4.74904      4.10823     13.61105         0.018020     -0.029004      0.458223
      3.94341      9.79450     13.74847         0.006871     -0.005095      0.302415
      2.70813      6.20539     16.44604        -0.039027      0.013219      0.450983
      3.69846      0.51033     16.57166         0.050922      0.118659      0.440754
      1.09126      8.86151     17.72823         0.058226     -0.026465      0.081297
      2.06572      3.18846     17.74648        -0.144659     -0.048693      0.232608
      6.10593      6.04588     19.44670        -0.111342     -0.080918      0.237063
      7.02237      0.39689     19.69528        -0.123760     -0.057268      0.127717
      5.27564      3.04484     20.81160        -0.090641      0.054510      0.050900
      4.63318      8.67547     20.96963        -0.001937      0.092788     -0.088585
      4.13173     10.17160     10.06548        -0.011763     -0.003284      0.026422
      4.68718      9.11286     17.31322         0.007204      0.004284      0.255913
      5.99085      7.52550      8.51091         0.001637      0.060509     -0.078691
      6.96452      1.83506      8.72250        -0.025514     -0.058218     -0.091351
      0.94836      3.81756     14.41636         0.011243      0.030538      0.104720
     -0.80260      6.62490     15.60208         0.017914      0.003802      0.126514
      0.29923      0.65764     15.81153         0.001962      0.014159      0.230908
      1.37926      2.85460     21.56102        -0.002368      0.003398      0.166763
      0.99714      9.63859     13.46489         0.053305      0.007191     -0.030985
      1.63879      8.60479     20.56240         0.058369     -0.072442      0.003216
 -----------------------------------------------------------------------------------
    total drift:                               -0.010634      0.005907      0.010329
```

For H₂O alone:

```
  FREE ENERGIE OF THE ION-ELECTRON SYSTEM (eV)
  ---------------------------------------------------
  free  energy   TOTEN  =       -15.06444121 eV

  energy  without entropy=      -15.06444121  energy(sigma->0) =      -15.06444121
```

So E = −1009.5998 − (−993.6814) − (−15.0644) = −0.854 eV, against PET-MAD's −0.874. The largest force on the molecule's atoms is 0.10 eV/Å.

With CO₂:

```
       N       E                     dE             d eps       ncg     rms          rms(c)
DAV:   1    -0.461628278435E+05   -0.46163E+05   -0.33186E+05  6345   0.215E+03    0.591E+03
DAV:   2    -0.660525923187E+05   -0.19890E+05   -0.15716E+06  6975   0.699E+03    0.414E+04
DAV:   3    -0.102994916390E+06   -0.36942E+05   -0.26395E+05  7200   0.481E+03    0.425E+04
DAV:   4    -0.628154756234E+05    0.40179E+05   -0.53303E+04  7200   0.269E+03    0.274E+04
DAV:   5    -0.217533184406E+05    0.41062E+05   -0.92058E+05  6930   0.429E+03    0.375E+04
DAV:   6    -0.488433637875E+05   -0.27090E+05   -0.18021E+05  7200   0.256E+03    0.250E+04
DAV:   7    -0.202999871160E+05    0.28543E+05   -0.17467E+05  6735   0.300E+03    0.989E+03
DAV:   8    -0.106771865241E+05    0.96228E+04   -0.53407E+04  6930   0.150E+03    0.480E+03
DAV:   9    -0.683291038927E+04    0.38443E+04   -0.21108E+04  7095   0.731E+02    0.450E+03
DAV:  10    -0.814716010217E+04   -0.13142E+04   -0.12091E+04  7200   0.509E+02    0.389E+03
DAV:  11    -0.863680522959E+04   -0.48965E+03   -0.22573E+03  7020   0.280E+02    0.365E+03
DAV:  12    -0.628071505142E+04    0.23561E+04   -0.21064E+03  6615   0.360E+02    0.423E+03
DAV:  13    -0.565907834379E+04    0.62164E+03   -0.27623E+03  6420   0.507E+02    0.491E+03
DAV:  14    -0.441216764268E+04    0.12469E+04   -0.16553E+03  7170   0.155E+02    0.930E+03
DAV:  15    -0.452139007726E+04   -0.10922E+03   -0.11921E+03  6870   0.133E+02    0.608E+03
DAV:  16    -0.537112571214E+04   -0.84974E+03   -0.75665E+02  6135   0.166E+02    0.553E+03
DAV:  17    -0.573209465757E+04   -0.36097E+03   -0.46737E+02  6765   0.135E+02    0.612E+03
DAV:  18    -0.649105334147E+04   -0.75896E+03   -0.36324E+02  6360   0.948E+01    0.698E+03
DAV:  19    -0.764841812650E+04   -0.11574E+04   -0.31957E+02  6600   0.113E+02    0.768E+03
DAV:  20    -0.803192938127E+04   -0.38351E+03   -0.15684E+02  7065   0.536E+01    0.800E+03
DAV:  21    -0.816029570554E+04   -0.12837E+03   -0.68979E+01  7095   0.336E+01    0.805E+03
DAV:  22    -0.881066981213E+04   -0.65037E+03   -0.14859E+02  6675   0.361E+01    0.845E+03
DAV:  23    -0.881782825039E+04   -0.71584E+01   -0.48049E+01  7185   0.241E+01    0.917E+03
DAV:  24    -0.880699719603E+04    0.10831E+02   -0.70814E+01  6795   0.332E+01    0.123E+04
DAV:  25    -0.897969242061E+04   -0.17270E+03   -0.15241E+02  7080   0.320E+01    0.400E+04
DAV:  26    -0.114419625709E+05   -0.24623E+04   -0.61768E+02  6375   0.115E+02    0.138E+04
DAV:  27    -0.108634833311E+05    0.57848E+03   -0.60103E+02  6030   0.272E+02    0.101E+04
DAV:  28    -0.110717828567E+05   -0.20830E+03   -0.52702E+02  6135   0.164E+02    0.929E+03
DAV:  29    -0.102084762027E+05    0.86331E+03   -0.13910E+02  6510   0.111E+02    0.836E+03
DAV:  30    -0.927615190346E+04    0.93232E+03   -0.25585E+02  6855   0.860E+01    0.784E+03
DAV:  31    -0.849391087310E+04    0.78224E+03   -0.56946E+01  7110   0.599E+01    0.754E+03
DAV:  32    -0.829358081370E+04    0.20033E+03   -0.33680E+01  7095   0.294E+01    0.749E+03
DAV:  33    -0.841215201226E+04   -0.11857E+03   -0.13368E+02  6870   0.198E+01    0.751E+03
DAV:  34    -0.834512241418E+04    0.67030E+02   -0.86765E+00  7155   0.112E+01    0.750E+03
DAV:  35    -0.871284028891E+04   -0.36772E+03   -0.25381E+02  6420   0.240E+01    0.761E+03
DAV:  36    -0.878026226955E+04   -0.67422E+02   -0.26149E+01  6735   0.304E+01    0.760E+03
DAV:  37    -0.820562004574E+04    0.57464E+03   -0.18967E+02  6420   0.842E+01    0.737E+03
DAV:  38    -0.706805426388E+04    0.11376E+04   -0.73819E+02  7050   0.105E+02    0.740E+03
DAV:  39    -0.733012913706E+04   -0.26207E+03   -0.51168E+02  6960   0.642E+01    0.730E+03
DAV:  40    -0.643083951682E+04    0.89929E+03   -0.99115E+02  6705   0.785E+01    0.839E+03
DAV:  41    -0.650376634227E+04   -0.72927E+02   -0.98224E+02  7200   0.891E+01    0.836E+03
DAV:  42    -0.640612538497E+04    0.97641E+02   -0.64664E+02  7170   0.727E+01    0.834E+03
DAV:  43    -0.615582883423E+04    0.25030E+03   -0.55629E+02  6780   0.796E+01    0.707E+03
DAV:  44    -0.566950507390E+04    0.48632E+03   -0.44659E+02  6900   0.755E+01    0.648E+03
DAV:  45    -0.531297507934E+04    0.35653E+03   -0.35405E+02  7185   0.681E+01    0.625E+03
DAV:  46    -0.492085199932E+04    0.39212E+03   -0.35886E+02  6630   0.668E+01    0.595E+03
DAV:  47    -0.242918906808E+04    0.24917E+04   -0.56954E+04  6765   0.643E+02    0.317E+03
DAV:  48    -0.510139268161E+04   -0.26722E+04   -0.45721E+04  7170   0.102E+03    0.153E+03
DAV:  49    -0.294772015885E+04    0.21537E+04   -0.15011E+04  7170   0.856E+02    0.506E+02
DAV:  50    -0.221408157380E+04    0.73364E+03   -0.86377E+03  6810   0.705E+02    0.816E+02
DAV:  51    -0.228946567407E+04   -0.75384E+02   -0.35704E+03  6495   0.356E+02    0.133E+03
DAV:  52    -0.357594903396E+04   -0.12865E+04   -0.40688E+03  6495   0.318E+02    0.736E+02
DAV:  53    -0.330757599708E+04    0.26837E+03   -0.18459E+03  7035   0.240E+02    0.603E+02
DAV:  54    -0.295489585599E+04    0.35268E+03   -0.10233E+03  7140   0.152E+02    0.643E+02
DAV:  55    -0.279967050279E+04    0.15523E+03   -0.90291E+02  7140   0.104E+02    0.587E+02
DAV:  56    -0.234164812891E+04    0.45802E+03   -0.74176E+02  6660   0.126E+02    0.539E+02
DAV:  57    -0.198330845529E+04    0.35834E+03   -0.43259E+02  6810   0.143E+02    0.480E+02
DAV:  58    -0.168792619043E+04    0.29538E+03   -0.65273E+02  7020   0.819E+01    0.354E+02
DAV:  59    -0.146839744455E+04    0.21953E+03   -0.42441E+02  6885   0.921E+01    0.334E+02
DAV:  60    -0.150935991544E+04   -0.40962E+02   -0.38737E+02  7140   0.521E+01    0.448E+02
DAV:  61    -0.151024654887E+04   -0.88663E+00   -0.15928E+02  6735   0.464E+01    0.562E+02
DAV:  62    -0.146991490132E+04    0.40332E+02   -0.43004E+02  6630   0.914E+01    0.549E+02
DAV:  63    -0.153356680700E+04   -0.63652E+02   -0.37131E+02  7065   0.802E+01    0.459E+02
DAV:  64    -0.133820846162E+04    0.19536E+03   -0.26310E+02  6885   0.576E+01    0.276E+02
DAV:  65    -0.124980388077E+04    0.88405E+02   -0.25916E+02  6855   0.581E+01    0.239E+02
DAV:  66    -0.118243698481E+04    0.67367E+02   -0.21222E+02  6765   0.683E+01    0.203E+02
DAV:  67    -0.122079982501E+04   -0.38363E+02   -0.31062E+02  7020   0.549E+01    0.219E+02
DAV:  68    -0.118573413171E+04    0.35066E+02   -0.30728E+02  7140   0.642E+01    0.215E+02
DAV:  69    -0.120390290847E+04   -0.18169E+02   -0.24309E+02  6810   0.462E+01    0.220E+02
DAV:  70    -0.115178157278E+04    0.52121E+02   -0.11853E+02  7095   0.353E+01    0.244E+02
DAV:  71    -0.114392729921E+04    0.78543E+01   -0.52434E+01  7140   0.201E+01    0.236E+02
DAV:  72    -0.109458578580E+04    0.49342E+02   -0.19272E+02  6795   0.369E+01    0.178E+02
DAV:  73    -0.107860327546E+04    0.15983E+02   -0.65571E+01  7095   0.249E+01    0.163E+02
DAV:  74    -0.106963726669E+04    0.89660E+01   -0.20308E+01  6840   0.199E+01    0.163E+02
DAV:  75    -0.106298847602E+04    0.66488E+01   -0.16925E+01  6915   0.174E+01    0.174E+02
DAV:  76    -0.105434671023E+04    0.86418E+01   -0.41680E+01  7020   0.132E+01    0.174E+02
DAV:  77    -0.105073172470E+04    0.36150E+01   -0.10977E+02  6660   0.547E+01    0.158E+02
DAV:  78    -0.105424944215E+04   -0.35177E+01   -0.12596E+02  6870   0.317E+01    0.155E+02
DAV:  79    -0.105779125238E+04   -0.35418E+01   -0.50302E+01  6900   0.210E+01    0.150E+02
DAV:  80    -0.105316325993E+04    0.46280E+01   -0.17876E+01  6960   0.138E+01    0.149E+02
DAV:  81    -0.105581429775E+04   -0.26510E+01   -0.57419E+01  6690   0.145E+01    0.153E+02
DAV:  82    -0.106840416112E+04   -0.12590E+02   -0.42667E+02  6405   0.782E+01    0.185E+02
DAV:  83    -0.106538275416E+04    0.30214E+01   -0.27712E+02  6870   0.667E+01    0.176E+02
DAV:  84    -0.107377945387E+04   -0.83967E+01   -0.13949E+02  6915   0.441E+01    0.156E+02
DAV:  85    -0.108187787639E+04   -0.80984E+01   -0.24524E+02  6780   0.393E+01    0.155E+02
DAV:  86    -0.107223796004E+04    0.96399E+01   -0.20292E+02  6735   0.248E+01    0.146E+02
DAV:  87    -0.134469287311E+04   -0.27245E+03   -0.53975E+02  6735   0.783E+01    0.210E+02
DAV:  88    -0.110227336121E+04    0.24242E+03   -0.41533E+02  6750   0.937E+01    0.188E+02
DAV:  89    -0.115231685151E+04   -0.50043E+02   -0.26674E+02  6795   0.572E+01    0.181E+02
DAV:  90    -0.112847385867E+04    0.23843E+02   -0.11977E+02  6915   0.489E+01    0.156E+02
DAV:  91    -0.111739026317E+04    0.11084E+02   -0.10439E+02  7005   0.347E+01    0.143E+02
DAV:  92    -0.111871169000E+04   -0.13214E+01   -0.36886E+02  6795   0.837E+01    0.113E+02
DAV:  93    -0.110194596213E+04    0.16766E+02   -0.46209E+02  6795   0.855E+01    0.863E+01
DAV:  94    -0.109431703099E+04    0.76289E+01   -0.19316E+02  6900   0.492E+01    0.832E+01
DAV:  95    -0.109327129930E+04    0.10457E+01   -0.20699E+02  7140   0.327E+01    0.805E+01
DAV:  96    -0.107676788617E+04    0.16503E+02   -0.98060E+01  6960   0.307E+01    0.785E+01
DAV:  97    -0.107492373745E+04    0.18441E+01   -0.11164E+02  6825   0.445E+01    0.839E+01
DAV:  98    -0.105823195797E+04    0.16692E+02   -0.24063E+02  6765   0.455E+01    0.639E+01
DAV:  99    -0.105644536316E+04    0.17866E+01   -0.98308E+01  6780   0.298E+01    0.695E+01
DAV: 100    -0.104562003986E+04    0.10825E+02   -0.10915E+02  7110   0.228E+01    0.464E+01
DAV: 101    -0.103830999474E+04    0.73100E+01   -0.19018E+01  6855   0.188E+01    0.347E+01
DAV: 102    -0.103557319084E+04    0.27368E+01   -0.12406E+01  7005   0.196E+01    0.290E+01
DAV: 103    -0.103438463419E+04    0.11886E+01   -0.27111E+01  7020   0.154E+01    0.250E+01
DAV: 104    -0.103312337712E+04    0.12613E+01   -0.94765E+00  7020   0.858E+00    0.209E+01
DAV: 105    -0.103166642724E+04    0.14569E+01   -0.92686E-01  6930   0.651E+00    0.188E+01
DAV: 106    -0.102907203407E+04    0.25944E+01   -0.12753E+00  6540   0.901E+00    0.160E+01
DAV: 107    -0.102560421264E+04    0.34678E+01   -0.32557E+00  6735   0.143E+01    0.119E+01
DAV: 108    -0.102446347138E+04    0.11407E+01   -0.24867E+00  6945   0.824E+00    0.974E+00
DAV: 109    -0.102367558010E+04    0.78789E+00   -0.64246E-01  7035   0.498E+00    0.846E+00
DAV: 110    -0.102264930410E+04    0.10263E+01   -0.55781E-01  6765   0.509E+00    0.698E+00
DAV: 111    -0.102205290067E+04    0.59640E+00   -0.52025E-01  6960   0.376E+00    0.616E+00
DAV: 112    -0.102138209272E+04    0.67081E+00   -0.38155E-01  6885   0.465E+00    0.524E+00
DAV: 113    -0.102100097723E+04    0.38112E+00   -0.34374E-01  6780   0.346E+00    0.451E+00
DAV: 114    -0.102073507258E+04    0.26590E+00   -0.15500E-01  7080   0.239E+00    0.392E+00
DAV: 115    -0.102048068541E+04    0.25439E+00   -0.93726E-02  6975   0.180E+00    0.338E+00
DAV: 116    -0.102017717735E+04    0.30351E+00   -0.11653E-01  6600   0.230E+00    0.273E+00
DAV: 117    -0.101973237580E+04    0.44480E+00   -0.50663E-01  6300   0.575E+00    0.156E+00
DAV: 118    -0.101970932438E+04    0.23051E-01   -0.43336E-01  6975   0.255E+00    0.131E+00
DAV: 119    -0.101968119938E+04    0.28125E-01   -0.55857E-02  7200   0.113E+00    0.118E+00
DAV: 120    -0.101963235720E+04    0.48842E-01   -0.22762E-02  6435   0.125E+00    0.103E+00
DAV: 121    -0.101959520138E+04    0.37156E-01   -0.33411E-02  6780   0.125E+00    0.859E-01
DAV: 122    -0.101957975761E+04    0.15444E-01   -0.27841E-02  6585   0.124E+00    0.722E-01
DAV: 123    -0.101955381972E+04    0.25938E-01   -0.96405E-03  6765   0.937E-01    0.649E-01
DAV: 124    -0.101952984976E+04    0.23970E-01   -0.11193E-02  6570   0.996E-01    0.568E-01
DAV: 125    -0.101950535119E+04    0.24499E-01   -0.10143E-02  6630   0.105E+00    0.515E-01
DAV: 126    -0.101949229738E+04    0.13054E-01   -0.14117E-02  6405   0.679E-01    0.471E-01
DAV: 127    -0.101948030228E+04    0.11995E-01   -0.40702E-03  5910   0.534E-01    0.451E-01
DAV: 128    -0.101946763662E+04    0.12666E-01   -0.27368E-03  6015   0.558E-01    0.436E-01
DAV: 129    -0.101945152332E+04    0.16113E-01   -0.28589E-03  5775   0.778E-01    0.411E-01
DAV: 130    -0.101943575759E+04    0.15766E-01   -0.58289E-03  6150   0.846E-01    0.379E-01
DAV: 131    -0.101942531535E+04    0.10442E-01   -0.86857E-03  6120   0.653E-01    0.342E-01
DAV: 132    -0.101937915593E+04    0.46159E-01   -0.17566E-02  6660   0.336E+00    0.340E-01
DAV: 133    -0.101937864420E+04    0.51173E-03   -0.43732E-02  6705   0.623E-01    0.277E-01
DAV: 134    -0.101937767557E+04    0.96863E-03   -0.64886E-03  5880   0.331E-01    0.248E-01
DAV: 135    -0.101937546736E+04    0.22082E-02   -0.10875E-03  3945   0.238E-01    0.227E-01
DAV: 136    -0.101937140864E+04    0.40587E-02   -0.61949E-04  3930   0.461E-01    0.190E-01
DAV: 137    -0.101936520628E+04    0.62024E-02   -0.31208E-03  4920   0.956E-01    0.149E-01
DAV: 138    -0.101936397842E+04    0.12279E-02   -0.12361E-02  5940   0.499E-01    0.126E-01
DAV: 139    -0.101936416669E+04   -0.18827E-03   -0.45257E-03  5460   0.236E-01    0.115E-01
DAV: 140    -0.101936391110E+04    0.25560E-03   -0.19357E-04  3150   0.133E-01    0.102E-01
DAV: 141    -0.101936365754E+04    0.25356E-03   -0.42921E-04  3990   0.129E-01    0.841E-02
DAV: 142    -0.101936255285E+04    0.11047E-02   -0.89769E-04  3675   0.778E-01    0.630E-02
DAV: 143    -0.101936285466E+04   -0.30181E-03   -0.41146E-03  5940   0.151E-01    0.455E-02
DAV: 144    -0.101936287613E+04   -0.21471E-04   -0.49197E-04  4230   0.104E-01
   1 F= -.10193629E+04 E0= -.10193629E+04  d E =-.808909E-47

  FREE ENERGIE OF THE ION-ELECTRON SYSTEM (eV)
  ---------------------------------------------------
  free  energy   TOTEN  =     -1019.36287613 eV

  energy  without entropy=    -1019.36287613  energy(sigma->0) =    -1019.36287613

 dipolmoment           0.000000      0.000000      0.575146 electrons x Angstroem

 POSITION                                       TOTAL-FORCE (eV/Angst)
 -----------------------------------------------------------------------------------
      0.75437      5.70313     23.19081         0.088791     -0.166319     -0.055983
      0.93366      7.16170      8.10822         0.088174      0.044340      0.020400
      1.92474      1.45367      8.17868         0.070781      0.048352      0.083937
      3.66161      7.58934      8.50577        -0.143850     -0.002048      0.064563
      4.64353      1.73676      8.74434        -0.170175     -0.003229      0.018033
     -0.53577      9.73403      9.28778         0.022114     -0.053150      0.039074
      0.20403      3.99314      9.44433         0.070480     -0.044889      0.026713
      2.32387      5.72888     10.12903         0.010511     -0.020549      0.082230
      3.08840      0.01945     10.34548        -0.045968      0.010178      0.009588
      1.73938      8.55688     10.35299        -0.041585      0.037841     -0.026950
      2.70175      2.90673     10.39969        -0.064217      0.014924     -0.039470
      5.90507      7.05520     10.75493         0.055405      0.000015     -0.023878
     -0.15869      1.25542     10.98380         0.071184     -0.022145     -0.015680
     -0.36993      9.85726     11.97820         0.038957      0.000011     -0.029334
      0.87406      4.30953     12.04977         0.027220     -0.029384     -0.101141
      5.20756      2.77546     12.49101         0.059301     -0.105074     -0.195829
      4.53428      5.57070     12.59089        -0.079573      0.054185     -0.103338
      4.20137      8.43438     12.61504         0.045885     -0.031657     -0.165861
      3.77905     11.29797     12.78892         0.026037      0.141854     -0.183250
     -0.57348      7.16089     13.34307         0.033082      0.032736      0.073591
      0.26016      1.62933     13.63749        -0.109162      0.012705     -0.189564
      3.32305      3.68976     14.31865         0.053056     -0.001879     -0.102291
      2.57203      9.44689     14.72266        -0.006052      0.010212     -0.088703
      5.22078      9.95798     14.72537        -0.075371     -0.008905     -0.169273
      5.92939      4.32872     14.74622        -0.112372     -0.055229     -0.221125
      1.47851      5.98258     15.36519        -0.052599     -0.045597     -0.214019
      2.58357      0.49089     15.36774        -0.118107     -0.031530     -0.247896
      4.08500      6.66104     15.67163         0.049457      0.023783     -0.138334
      5.21041      0.82735     16.00317         0.022322     -0.016564     -0.118747
      0.04429      8.73188     16.50357        -0.087244     -0.018800     -0.225992
      0.87848      2.96006     16.62173        -0.120020     -0.046399     -0.224491
      2.95490      4.71231     17.42031         0.115956      0.158884     -0.110255
      2.00595     10.39390     17.60067         0.085025      0.181275     -0.141717
      2.25505      7.50486     17.61306         0.100002     -0.130417     -0.190974
      3.28836      1.86716     17.68585         0.028962     -0.131949     -0.070996
     -0.72953      6.01242     17.85418         0.039290      0.028995     -0.194075
      0.39136      0.25030     18.16843         0.066614     -0.023605     -0.175715
      0.18850      8.90423     19.17685        -0.153380      0.020804     -0.026663
      1.41846      3.31834     19.24692         0.017744      0.002356     -0.207575
      5.77415      1.67240     19.74738         0.103350     -0.091053      0.011184
      5.24532      4.50774     19.79630         0.017835      0.120240     -0.123809
      4.90323      7.34008     19.77865        -0.016235     -0.002453     -0.037713
      4.46476     10.22913     20.06471         0.057583      0.055252     -0.079894
      0.17049      6.13082     20.40796         0.171617      0.065014      0.062486
      0.93920      0.64402     20.78962        -0.051485      0.023409     -0.022635
      3.81732      2.77709     21.43766         0.072386     -0.017206     -0.055890
      3.14027      8.28850     21.79721        -0.095969     -0.047762      0.150539
      5.78102      8.71465     22.02479         0.068446      0.008035      0.032018
      6.50570      3.20155     21.97428         0.016592     -0.064853      0.001106
     -0.12709      6.27576     23.65674        -0.304822      0.198938      0.087638
      1.66366      5.11244     22.75532         0.204699     -0.045568     -0.066247
      4.98390      4.47553     10.06139        -0.017315      0.003723      0.027740
      2.77243      1.37838     12.87068         0.011503      0.040980      0.017589
      1.99663      6.67870     12.87332         0.019413      0.002248      0.054488
      5.60694      3.43412     17.22319         0.010718     -0.065384      0.137778
      3.39899      0.33079     20.06758         0.024694      0.038911      0.055363
      2.73109      5.58963     20.19265         0.020390     -0.012962      0.030046
      2.17294      7.24787      9.17766         0.039327     -0.061138     -0.047135
      3.09077      1.52202      9.32347         0.149807     -0.083484     -0.037016
      0.51849      9.86180     10.51463        -0.007462     -0.007802      0.039538
      1.44052      4.20565     10.50919        -0.058812      0.083049      0.034669
      5.41419      7.11556     12.32878        -0.019604      0.009948      0.055305
      6.39121      1.42002     12.45782        -0.025922     -0.015425      0.350726
      4.74904      4.10823     13.61105         0.020769     -0.024169      0.458949
      3.94341      9.79450     13.74847         0.011182     -0.009709      0.307981
      2.70813      6.20539     16.44604        -0.041419      0.060640      0.465193
      3.69846      0.51033     16.57166         0.046423      0.069419      0.425978
      1.09126      8.86151     17.72823         0.006193     -0.005238      0.024691
      2.06572      3.18846     17.74648        -0.021397     -0.048132      0.195106
      6.13075      6.04932     19.45684        -0.201759     -0.079648      0.116944
      7.02505      0.36536     19.68757        -0.128822     -0.051385      0.117589
      5.34713      3.04583     20.83291        -0.108759      0.093363      0.076988
      4.60291      8.66569     20.97049         0.040348      0.089999     -0.062593
      4.13173     10.17160     10.06548        -0.009101     -0.003679      0.027014
      4.68718      9.11286     17.31322         0.004687     -0.042114      0.246645
      5.99085      7.52550      8.51091         0.000318      0.060284     -0.077704
      6.96452      1.83506      8.72250        -0.027578     -0.059607     -0.091395
      0.94836      3.81756     14.41636         0.013251      0.036940      0.110495
     -0.80260      6.62490     15.60208         0.021414      0.001531      0.160584
      0.29923      0.65764     15.81153         0.004579      0.011141      0.217777
      1.48409      2.78777     21.52594        -0.018065     -0.002007      0.189041
      0.99714      9.63859     13.46489         0.049365      0.006423     -0.023243
      1.61786      8.59594     20.55988         0.040962     -0.072836      0.017079
 -----------------------------------------------------------------------------------
    total drift:                                0.018752      0.018195      0.257386
```

For CO₂ alone:

```
  FREE ENERGIE OF THE ION-ELECTRON SYSTEM (eV)
  ---------------------------------------------------
  free  energy   TOTEN  =       -25.19075556 eV

  energy  without entropy=      -25.19075556  energy(sigma->0) =      -25.19075556
```

So E = −1019.3629 − (−993.6814) − (−25.1908) = −0.491 eV, against PET-MAD's −0.572. The largest force on the molecule's atoms is 0.37 eV/Å.

With H₂O, split:

```
       N       E                     dE             d eps       ncg     rms          rms(c)
DAV:   1    -0.821025832879E+04   -0.82103E+04   -0.27152E+04  6960   0.704E+02    0.139E+03
DAV:   2    -0.519791512147E+05   -0.43769E+05   -0.78585E+05  7185   0.397E+03    0.459E+04
DAV:   3    -0.728935332443E+05   -0.20914E+05   -0.15660E+05  7200   0.348E+03    0.418E+04
DAV:   4    -0.569825880438E+05    0.15911E+05   -0.53346E+04  7200   0.185E+03    0.159E+04
DAV:   5     0.429988451138E+04    0.61282E+05   -0.88525E+04  7140   0.122E+03    0.907E+03
DAV:   6    -0.142125837154E+04   -0.57211E+04   -0.40897E+04  7200   0.108E+03    0.321E+03
DAV:   7     0.110649516467E+04    0.25278E+04   -0.24070E+04  7155   0.826E+02    0.300E+03
DAV:   8    -0.139021859509E+04   -0.24967E+04   -0.14809E+04  6690   0.720E+02    0.100E+03
DAV:   9    -0.970492551506E+03    0.41973E+03   -0.82235E+03  6780   0.675E+02    0.139E+03
DAV:  10    -0.239179590448E+04   -0.14213E+04   -0.42035E+03  6735   0.447E+02    0.472E+02
DAV:  11    -0.304670278585E+04   -0.65491E+03   -0.14611E+04  6840   0.695E+02    0.205E+03
DAV:  12    -0.410652562487E+04   -0.10598E+04   -0.13515E+04  7125   0.508E+02    0.912E+02
DAV:  13    -0.789877496761E+03    0.33166E+04   -0.61739E+03  5895   0.827E+02    0.574E+02
DAV:  14    -0.959531216407E+03   -0.16965E+03   -0.35377E+03  6960   0.241E+02    0.549E+02
DAV:  15    -0.112287756805E+04   -0.16335E+03   -0.18592E+03  7005   0.154E+02    0.309E+02
DAV:  16    -0.113870823502E+04   -0.15831E+02   -0.40603E+02  7020   0.835E+01    0.290E+02
DAV:  17    -0.113475290439E+04    0.39553E+01   -0.80432E+01  7080   0.356E+01    0.287E+02
DAV:  18    -0.123531168829E+04   -0.10056E+03   -0.21632E+02  6930   0.473E+01    0.284E+02
DAV:  19    -0.115265586723E+04    0.82656E+02   -0.20494E+02  7035   0.451E+01    0.271E+02
DAV:  20    -0.113465386642E+04    0.18002E+02   -0.76740E+01  6990   0.210E+01    0.265E+02
DAV:  21    -0.113076563544E+04    0.38882E+01   -0.22981E+02  6705   0.291E+01    0.261E+02
DAV:  22    -0.140125444958E+04   -0.27049E+03   -0.87886E+02  6480   0.101E+02    0.262E+02
DAV:  23    -0.132478778911E+04    0.76467E+02   -0.19066E+02  6915   0.615E+01    0.272E+02
DAV:  24    -0.130011366903E+04    0.24674E+02   -0.34684E+01  7155   0.225E+01    0.467E+02
DAV:  25    -0.171143361512E+04   -0.41132E+03   -0.16058E+02  6720   0.508E+01    0.741E+03
DAV:  26    -0.174118626928E+04   -0.29753E+02   -0.20985E+02  6915   0.236E+01    0.728E+04
DAV:  27    -0.590942340118E+04   -0.41682E+04   -0.62409E+03  6345   0.560E+02    0.493E+03
DAV:  28    -0.327573702810E+04    0.26337E+04   -0.37494E+03  5910   0.553E+02    0.655E+02
DAV:  29    -0.237902964216E+04    0.89671E+03   -0.24991E+03  7035   0.288E+02    0.600E+02
DAV:  30    -0.253646940764E+04   -0.15744E+03   -0.16189E+03  6915   0.258E+02    0.526E+02
DAV:  31    -0.249994201887E+04    0.36527E+02   -0.11009E+03  7095   0.163E+02    0.488E+02
DAV:  32    -0.215132742188E+04    0.34861E+03   -0.73380E+02  6990   0.135E+02    0.436E+02
DAV:  33    -0.212650470229E+04    0.24823E+02   -0.34409E+02  7080   0.753E+01    0.416E+02
DAV:  34    -0.198569346070E+04    0.14081E+03   -0.20477E+02  6720   0.987E+01    0.382E+02
DAV:  35    -0.179583618849E+04    0.18986E+03   -0.19451E+02  6855   0.930E+01    0.363E+02
DAV:  36    -0.178763129919E+04    0.82049E+01   -0.11397E+02  6765   0.901E+01    0.408E+02
DAV:  37    -0.189693728551E+04   -0.10931E+03   -0.35217E+01  7200   0.282E+01    0.443E+02
DAV:  38    -0.159563100033E+04    0.30131E+03   -0.72268E+01  6675   0.659E+01    0.607E+02
DAV:  39    -0.160900010410E+04   -0.13369E+02   -0.58724E+01  6765   0.352E+01    0.724E+02
DAV:  40    -0.153000356324E+04    0.78997E+02   -0.60189E+01  6900   0.232E+01    0.117E+03
DAV:  41    -0.141442147937E+04    0.11558E+03   -0.10890E+02  6795   0.595E+01    0.259E+03
DAV:  42    -0.141420080531E+04    0.22067E+00   -0.64692E+01  7020   0.298E+01    0.436E+04
DAV:  43    -0.348174479837E+04   -0.20675E+04   -0.24960E+03  6570   0.408E+02    0.549E+03
DAV:  44    -0.293306401500E+04    0.54868E+03   -0.14053E+03  6285   0.376E+02    0.387E+04
DAV:  45    -0.336195054167E+04   -0.42889E+03   -0.88126E+02  6525   0.389E+02    0.261E+03
DAV:  46    -0.264550884827E+04    0.71644E+03   -0.73096E+02  6435   0.280E+02    0.544E+02
DAV:  47    -0.219763783108E+04    0.44787E+03   -0.94588E+02  6810   0.246E+02    0.381E+02
DAV:  48    -0.178056750072E+04    0.41707E+03   -0.15998E+03  6930   0.198E+02    0.291E+02
DAV:  49    -0.186188717323E+04   -0.81320E+02   -0.28699E+03  6960   0.256E+02    0.305E+02
DAV:  50    -0.217284530898E+04   -0.31096E+03   -0.12974E+03  7200   0.171E+02    0.276E+02
DAV:  51    -0.225659936521E+04   -0.83754E+02   -0.62210E+02  6915   0.119E+02    0.257E+02
DAV:  52    -0.240140811850E+04   -0.14481E+03   -0.34724E+02  6705   0.964E+01    0.250E+02
DAV:  53    -0.220312046206E+04    0.19829E+03   -0.50043E+02  6885   0.725E+01    0.226E+02
DAV:  54    -0.185264127861E+04    0.35048E+03   -0.33106E+02  6780   0.891E+01    0.214E+02
DAV:  55    -0.169721725507E+04    0.15542E+03   -0.20310E+02  7080   0.980E+01    0.216E+02
DAV:  56    -0.156864496463E+04    0.12857E+03   -0.24997E+02  7125   0.911E+01    0.201E+02
DAV:  57    -0.145400041793E+04    0.11464E+03   -0.19264E+03  6690   0.227E+02    0.523E+02
DAV:  58    -0.171708789217E+04   -0.26309E+03   -0.19846E+03  7200   0.160E+02    0.381E+02
DAV:  59    -0.138286030281E+04    0.33423E+03   -0.13919E+03  6795   0.169E+02    0.272E+02
DAV:  60    -0.139894940515E+04   -0.16089E+02   -0.42758E+02  6915   0.855E+01    0.337E+02
DAV:  61    -0.137127729186E+04    0.27672E+02   -0.42867E+02  6780   0.107E+02    0.415E+02
DAV:  62    -0.122179268187E+04    0.14948E+03   -0.93125E+02  6840   0.141E+02    0.216E+02
DAV:  63    -0.116236321550E+04    0.59429E+02   -0.74872E+02  6900   0.122E+02    0.162E+02
DAV:  64    -0.114057892821E+04    0.21784E+02   -0.30483E+02  6735   0.806E+01    0.139E+02
DAV:  65    -0.113473611530E+04    0.58428E+01   -0.20457E+02  7080   0.533E+01    0.133E+02
DAV:  66    -0.110989147337E+04    0.24845E+02   -0.21523E+02  7095   0.375E+01    0.116E+02
DAV:  67    -0.108711712936E+04    0.22774E+02   -0.13446E+02  6855   0.555E+01    0.102E+02
DAV:  68    -0.108705806116E+04    0.59068E-01   -0.11137E+02  6900   0.463E+01    0.106E+02
DAV:  69    -0.106674963214E+04    0.20308E+02   -0.71525E+01  6945   0.372E+01    0.956E+01
DAV:  70    -0.106698784473E+04   -0.23821E+00   -0.68346E+01  7050   0.348E+01    0.921E+01
DAV:  71    -0.105017685688E+04    0.16811E+02   -0.70810E+01  6990   0.293E+01    0.114E+02
DAV:  72    -0.104975100522E+04    0.42585E+00   -0.54576E+01  6840   0.296E+01    0.238E+02
DAV:  73    -0.104921183290E+04    0.53917E+00   -0.39411E+01  6900   0.245E+01    0.388E+02
DAV:  74    -0.104685216149E+04    0.23597E+01   -0.65190E+01  6855   0.150E+01    0.175E+03
DAV:  75    -0.104475493840E+04    0.20972E+01   -0.31169E+01  6930   0.965E+00    0.289E+03
DAV:  76    -0.109221281417E+04   -0.47458E+02   -0.19244E+02  6855   0.102E+01    0.119E+05
DAV:  77    -0.250550219404E+04   -0.14133E+04   -0.28188E+03  6675   0.425E+02    0.138E+03
DAV:  78    -0.180904716782E+04    0.69646E+03   -0.38272E+03  6345   0.625E+02    0.917E+02
DAV:  79    -0.146386000138E+04    0.34519E+03   -0.13597E+03  6900   0.297E+02    0.646E+02
DAV:  80    -0.136298117478E+04    0.10088E+03   -0.66330E+02  6855   0.200E+02    0.614E+02
DAV:  81    -0.128137563089E+04    0.81606E+02   -0.62684E+02  6900   0.124E+02    0.538E+02
DAV:  82    -0.118931449473E+04    0.92061E+02   -0.54274E+02  6840   0.130E+02    0.382E+02
DAV:  83    -0.114367184090E+04    0.45643E+02   -0.54024E+02  7080   0.738E+01    0.270E+02
DAV:  84    -0.111888844603E+04    0.24783E+02   -0.17904E+02  6900   0.638E+01    0.241E+02
DAV:  85    -0.109679842241E+04    0.22090E+02   -0.26386E+02  6960   0.565E+01    0.190E+02
DAV:  86    -0.107704655032E+04    0.19752E+02   -0.86368E+01  6825   0.424E+01    0.166E+02
DAV:  87    -0.106606061298E+04    0.10986E+02   -0.40383E+01  6930   0.322E+01    0.159E+02
DAV:  88    -0.105245616730E+04    0.13604E+02   -0.57724E+01  6930   0.264E+01    0.144E+02
DAV:  89    -0.105134411823E+04    0.11120E+01   -0.11100E+02  6765   0.328E+01    0.730E+01
DAV:  90    -0.103866561452E+04    0.12679E+02   -0.58705E+01  6675   0.268E+01    0.487E+01
DAV:  91    -0.103071414177E+04    0.79515E+01   -0.21622E+01  6720   0.195E+01    0.309E+01
DAV:  92    -0.102724233114E+04    0.34718E+01   -0.39294E+01  6825   0.174E+01    0.287E+01
DAV:  93    -0.102286549487E+04    0.43768E+01   -0.30274E+01  6990   0.139E+01    0.301E+01
DAV:  94    -0.102026561492E+04    0.25999E+01   -0.73025E+00  6990   0.124E+01    0.295E+01
DAV:  95    -0.101837567440E+04    0.18899E+01   -0.74509E+00  6840   0.847E+00    0.299E+01
DAV:  96    -0.101640550688E+04    0.19702E+01   -0.20686E+00  6930   0.830E+00    0.292E+01
DAV:  97    -0.101516306620E+04    0.12424E+01   -0.26535E+00  7020   0.745E+00    0.272E+01
DAV:  98    -0.101383908877E+04    0.13240E+01   -0.38142E+00  6870   0.800E+00    0.265E+01
DAV:  99    -0.101317470352E+04    0.66439E+00   -0.16173E+00  6975   0.452E+00    0.255E+01
DAV: 100    -0.101194805228E+04    0.12267E+01   -0.15935E+00  6750   0.710E+00    0.253E+01
DAV: 101    -0.101096522237E+04    0.98283E+00   -0.39609E+00  6900   0.657E+00    0.241E+01
DAV: 102    -0.100924202929E+04    0.17232E+01   -0.30638E+00  6630   0.163E+01    0.240E+01
DAV: 103    -0.100924191095E+04    0.11833E-03   -0.23165E+00  6915   0.668E+00    0.244E+01
DAV: 104    -0.100919509953E+04    0.46811E-01   -0.37579E-01  7080   0.411E+00    0.244E+01
DAV: 105    -0.100912498306E+04    0.70116E-01   -0.29545E-01  6855   0.467E+00    0.247E+01
DAV: 106    -0.100911448370E+04    0.10499E-01   -0.34840E-01  6720   0.447E+00    0.253E+01
DAV: 107    -0.100905854736E+04    0.55936E-01   -0.25975E-01  6645   0.411E+00    0.252E+01
DAV: 108    -0.100907176271E+04   -0.13215E-01   -0.15312E-01  6900   0.213E+00    0.253E+01
DAV: 109    -0.100907885658E+04   -0.70939E-02   -0.35132E-02  6945   0.132E+00    0.253E+01
DAV: 110    -0.100907074719E+04    0.81094E-02   -0.35407E-02  6780   0.133E+00    0.253E+01
DAV: 111    -0.100905794049E+04    0.12807E-01   -0.19798E-02  6975   0.923E-01    0.253E+01
DAV: 112    -0.100904796512E+04    0.99754E-02   -0.91440E-03  6825   0.701E-01    0.252E+01
DAV: 113    -0.100904240612E+04    0.55590E-02   -0.45792E-03  6810   0.441E-01    0.252E+01
DAV: 114    -0.100903281164E+04    0.95945E-02   -0.28358E-03  6630   0.450E-01    0.252E+01
DAV: 115    -0.100901359883E+04    0.19213E-01   -0.53517E-03  6285   0.853E-01    0.252E+01
DAV: 116    -0.100899673850E+04    0.16860E-01   -0.12421E-02  6780   0.868E-01    0.251E+01
DAV: 117    -0.100898240692E+04    0.14332E-01   -0.99939E-03  6600   0.871E-01    0.250E+01
DAV: 118    -0.100897987281E+04    0.25341E-02   -0.81182E-03  6720   0.372E-01    0.250E+01
DAV: 119    -0.100897874711E+04    0.11257E-02   -0.87021E-04  5025   0.141E-01    0.250E+01
DAV: 120    -0.100897705700E+04    0.16901E-02   -0.85098E-05  3015   0.116E-01    0.250E+01
DAV: 121    -0.100896713862E+04    0.99184E-02   -0.10086E-03  4035   0.673E-01    0.250E+01
DAV: 122    -0.100912494292E+04   -0.15780E+00   -0.14898E-01  6540   0.642E+00    0.244E+01
DAV: 123    -0.100906942729E+04    0.55516E-01   -0.21976E-01  6660   0.489E+00    0.238E+01
DAV: 124    -0.100907674139E+04   -0.73141E-02   -0.10682E-01  6930   0.124E+00    0.236E+01
DAV: 125    -0.100908028267E+04   -0.35413E-02   -0.12909E-02  6735   0.515E-01    0.237E+01
DAV: 126    -0.100908475782E+04   -0.44752E-02   -0.34138E-03  5880   0.385E-01    0.236E+01
DAV: 127    -0.100907057479E+04    0.14183E-01   -0.21653E-01  6390   0.478E+00    0.235E+01
DAV: 128    -0.100908376198E+04   -0.13187E-01   -0.19411E-01  6825   0.295E+00    0.222E+01
DAV: 129    -0.100910893296E+04   -0.25171E-01   -0.13385E-01  6945   0.196E+00    0.210E+01
DAV: 130    -0.100910585968E+04    0.30733E-02   -0.37315E-02  7065   0.883E-01    0.211E+01
DAV: 131    -0.100911012712E+04   -0.42674E-02   -0.26892E-02  6570   0.149E+00    0.201E+01
DAV: 132    -0.101120149179E+04   -0.20914E+01   -0.45128E+00  6630   0.210E+01    0.122E+01
DAV: 133    -0.101086493145E+04    0.33656E+00   -0.26020E+00  6615   0.783E+00    0.103E+01
DAV: 134    -0.101081605244E+04    0.48879E-01   -0.72528E-01  6675   0.770E+00    0.809E+00
DAV: 135    -0.101065313789E+04    0.16291E+00   -0.10922E+00  6795   0.497E+00    0.638E+00
DAV: 136    -0.101057267620E+04    0.80462E-01   -0.31346E-01  6960   0.287E+00    0.547E+00
DAV: 137    -0.101010483128E+04    0.46784E+00   -0.10134E-01  6930   0.534E+00    0.490E+00
DAV: 138    -0.100981847387E+04    0.28636E+00   -0.21665E-01  6870   0.339E+00    0.405E+00
DAV: 139    -0.100949579966E+04    0.32267E+00   -0.15395E-01  6765   0.413E+00    0.327E+00
DAV: 140    -0.100938076683E+04    0.11503E+00   -0.19689E-01  7005   0.224E+00    0.280E+00
DAV: 141    -0.100936889091E+04    0.11876E-01   -0.45560E-02  6900   0.946E-01    0.274E+00
DAV: 142    -0.100886055428E+04    0.50834E+00   -0.52975E-01  6585   0.154E+01    0.189E+00
DAV: 143    -0.100892281676E+04   -0.62262E-01   -0.86834E-01  6795   0.227E+00    0.710E-01
DAV: 144    -0.100892913210E+04   -0.63153E-02   -0.86044E-02  6900   0.111E+00    0.539E-01
DAV: 145    -0.100893093537E+04   -0.18033E-02   -0.18851E-02  6885   0.558E-01    0.353E-01
DAV: 146    -0.100893228085E+04   -0.13455E-02   -0.47124E-03  6495   0.430E-01    0.265E-01
DAV: 147    -0.100893429597E+04   -0.20151E-02   -0.36946E-03  6555   0.378E-01    0.254E-01
DAV: 148    -0.100893535079E+04   -0.10548E-02   -0.17238E-03  5820   0.226E-01    0.194E-01
DAV: 149    -0.100893619044E+04   -0.83965E-03   -0.39318E-04  4065   0.136E-01    0.144E-01
DAV: 150    -0.100893680539E+04   -0.61495E-03   -0.19692E-04  3510   0.153E-01    0.110E-01
DAV: 151    -0.100893746395E+04   -0.65855E-03   -0.98862E-04  4875   0.113E-01    0.945E-02
DAV: 152    -0.100893774812E+04   -0.28418E-03   -0.84158E-05  2985   0.893E-02    0.758E-02
DAV: 153    -0.100893794255E+04   -0.19443E-03   -0.92674E-05  2880   0.712E-02    0.507E-02
DAV: 154    -0.100893833095E+04   -0.38839E-03   -0.12974E-04  3060   0.100E-01    0.280E-02
DAV: 155    -0.100893864850E+04   -0.31755E-03   -0.69345E-04  4935   0.736E-02    0.343E-02
DAV: 156    -0.100893869785E+04   -0.49355E-04   -0.33705E-05  2760   0.539E-02
   1 F= -.10089387E+04 E0= -.10089387E+04  d E =-.860872E-28

  FREE ENERGIE OF THE ION-ELECTRON SYSTEM (eV)
  ---------------------------------------------------
  free  energy   TOTEN  =     -1008.93869785 eV

  energy  without entropy=    -1008.93869785  energy(sigma->0) =    -1008.93869785

 dipolmoment           0.000000      0.000000      0.417568 electrons x Angstroem

 POSITION                                       TOTAL-FORCE (eV/Angst)
 -----------------------------------------------------------------------------------
     -0.73643      9.05830     22.71030         0.061141      0.001441      0.107214
     -0.99370     10.99698     21.53015         0.008971     -0.095568      0.028519
      0.93366      7.16170      8.10822         0.086230      0.045159      0.023706
      1.92474      1.45367      8.17868         0.069417      0.047986      0.087656
      3.66161      7.58934      8.50577        -0.141958     -0.000674      0.067363
      4.64353      1.73676      8.74434        -0.169833     -0.003607      0.021924
     -0.53577      9.73403      9.28778         0.020361     -0.053817      0.040164
      0.20403      3.99314      9.44433         0.071134     -0.046631      0.029106
      2.32387      5.72888     10.12903         0.009974     -0.024897      0.088295
      3.08840      0.01945     10.34548        -0.044923      0.017394      0.009444
      1.73938      8.55688     10.35299        -0.040093      0.036241     -0.026132
      2.70175      2.90673     10.39969        -0.064629      0.014506     -0.034787
      5.90507      7.05520     10.75493         0.056540      0.000933     -0.025118
     -0.15869      1.25542     10.98380         0.072317     -0.021565     -0.016272
     -0.36993      9.85726     11.97820         0.039973      0.000250     -0.031367
      0.87406      4.30953     12.04977         0.027091     -0.029654     -0.096299
      5.20756      2.77546     12.49101         0.053797     -0.094992     -0.187825
      4.53428      5.57070     12.59089        -0.080845      0.041613     -0.095863
      4.20137      8.43438     12.61504         0.052649     -0.045418     -0.172997
      3.77905     11.29797     12.78892         0.030824      0.160858     -0.189005
     -0.57348      7.16089     13.34307         0.033746      0.031532      0.071221
      0.26016      1.62933     13.63749        -0.101648      0.009740     -0.170489
      3.32305      3.68976     14.31865         0.046545     -0.003218     -0.093034
      2.57203      9.44689     14.72266        -0.012201      0.011667     -0.089441
      5.22078      9.95798     14.72537        -0.089283     -0.005496     -0.201444
      5.92939      4.32872     14.74622        -0.107034     -0.057380     -0.210748
      1.47851      5.98258     15.36519        -0.047288     -0.052829     -0.206314
      2.58357      0.49089     15.36774        -0.094649     -0.021721     -0.239680
      4.08500      6.66104     15.67163         0.027460     -0.003487     -0.131462
      5.21041      0.82735     16.00317        -0.003844     -0.000154     -0.108918
      0.04429      8.73188     16.50357        -0.104060     -0.035667     -0.227964
      0.87848      2.96006     16.62173        -0.052937      0.007660     -0.136822
      2.95490      4.71231     17.42031         0.078097      0.042378      0.026074
      2.00595     10.39390     17.60067         0.020208      0.242613     -0.266937
      2.25505      7.50486     17.61306         0.124757     -0.201038     -0.170166
      3.28836      1.86716     17.68585        -0.041285     -0.007431     -0.118367
     -0.72953      6.01242     17.85418        -0.020398      0.030318     -0.127512
      0.38837      0.29758     18.13262         0.039941     -0.028097     -0.200455
      0.19210      8.93545     19.17640        -0.140733      0.010851     -0.091279
      1.43267      3.26688     19.26244         0.005203      0.015990     -0.202243
      5.73876      1.75193     19.67623         0.064734     -0.069014     -0.040535
      5.28142      4.53108     19.84109         0.010161      0.154391     -0.112514
      5.02063      7.39324     19.85018         0.020576     -0.002216     -0.104472
      4.31983     10.41587     19.81044        -0.026659     -0.049303     -0.042512
      0.27435      6.12009     20.36117         0.133192      0.024062      0.021784
      0.87743      0.37791     20.93037        -0.062207      0.082265     -0.023998
      3.78884      2.79296     21.42929         0.133483      0.008916     -0.032687
      3.10809      8.29198     21.77873        -0.146557      0.029181      0.106035
      5.14795      6.80045     22.45349         0.001507      0.002614     -0.014119
      6.55702      3.07902     21.93613        -0.092441     -0.029635      0.042642
      5.87747      9.39216     22.08943        -0.089981     -0.009942     -0.132597
      4.98390      4.47553     10.06139        -0.018123      0.004700      0.023032
      2.77243      1.37838     12.87068         0.011146      0.034471      0.006241
      1.99663      6.67870     12.87332         0.016698      0.009519      0.043138
      5.60694      3.43412     17.22319         0.001284     -0.039528      0.145026
      3.39806      0.36077     20.00948        -0.005606      0.032351      0.059176
      2.76977      5.55098     20.24261         0.026462      0.019608      0.038501
      2.17294      7.24787      9.17766         0.037780     -0.055485     -0.047383
      3.09077      1.52202      9.32347         0.151361     -0.087558     -0.036901
      0.51849      9.86180     10.51463        -0.011415     -0.013390      0.049393
      1.44052      4.20565     10.50919        -0.057830      0.086179      0.036102
      5.41419      7.11556     12.32878        -0.021044      0.025490      0.057988
      6.39121      1.42002     12.45782        -0.034418     -0.030494      0.343899
      4.74904      4.10823     13.61105         0.021175     -0.021802      0.437057
      3.94341      9.79450     13.74847         0.025844     -0.014949      0.331663
      2.70813      6.20539     16.44604        -0.051128      0.181917      0.445944
      3.69846      0.51033     16.57166         0.078106     -0.064196      0.329850
      1.09126      8.86151     17.72823         0.081429      0.117800     -0.079999
      2.06572      3.18846     17.74648         0.024233     -0.204158      0.172466
      6.19195      6.05945     19.47201        -0.179712     -0.037410      0.142580
      6.90712      0.35944     19.59935        -0.041606      0.076719      0.155760
      5.34219      3.05287     20.83320        -0.036517      0.015141      0.068607
      4.77330      8.03177     21.52199         0.147234      0.006094      0.083749
      4.13173     10.17160     10.06548        -0.012233     -0.005942      0.025026
      4.68718      9.11286     17.31322         0.004787     -0.080992      0.406383
      5.99085      7.52550      8.51091         0.002421      0.064433     -0.077446
      6.96452      1.83506      8.72250        -0.026352     -0.060010     -0.094067
      0.94836      3.81756     14.41636         0.009325      0.037637      0.079499
     -0.80260      6.62490     15.60208         0.017075      0.013066      0.132096
      0.29923      0.65764     15.81153         0.002427      0.002392      0.118132
      1.48370      2.75687     21.53156        -0.001380     -0.034813      0.165642
      0.99714      9.63859     13.46489         0.049059      0.003575     -0.034033
      1.62938      8.65273     20.53408         0.164973     -0.057473      0.074108
 -----------------------------------------------------------------------------------
    total drift:                                0.002323      0.003033     -0.090690
```

So E = −1008.9387 − (−993.6814) − (−15.0644) = −0.193 eV, against PET-MAD's −0.187. The largest force on the molecule's atoms is 0.16 eV/Å.

### Result

| Molecule | PET-MAD (eV) | DFT at that geometry, where checked (eV) | Closest contacts (Å) |
| --- | --- | --- | --- |
| NH₃ | −1.06 | −0.98 | H–O 1.98, N–Ag 2.29 |
| H₂O | −0.87 | −0.85 | H–O 1.73, O–Ag 2.42 |
| CO | −0.66 |  | C–Ag 2.07, O–O 3.14 |
| CO₂ | −0.57 | −0.49 | O–Ag 2.64, C–O 2.88 |
| H₂O, split | −0.19 | −0.19 | H–O 0.99, O–V 1.84 |

DFT differs from PET-MAD by +0.08, +0.02, +0.08 and −0.01 eV. The largest in size, 0.08 eV, is taken as PET-MAD's error bar for the molecules that were checked.

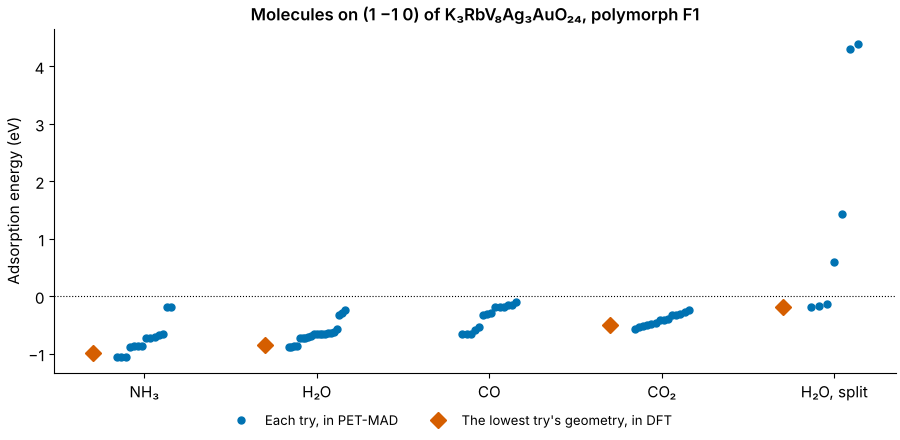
The adsorption energy at the end of each try that counts. Below zero the molecule is bound.

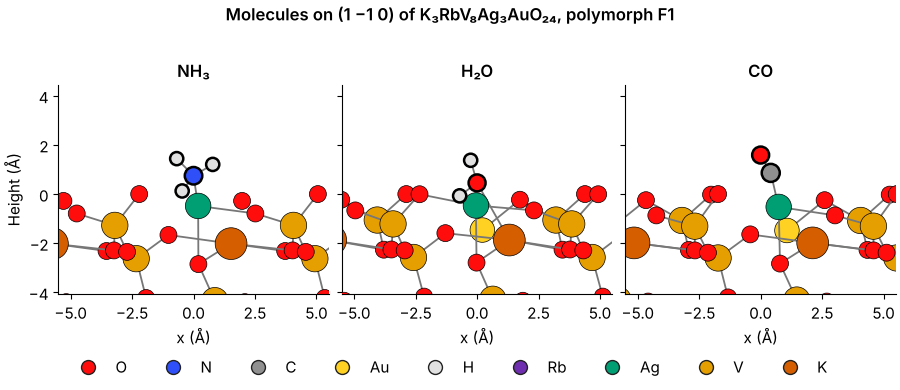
The geometries of the most strongly bound molecules in PET-MAD, seen along y, with a slice of the slab 7.2 Å deep. The molecule's atoms have heavy outlines and are drawn in front, and heights are from the face's outermost atom, which can lie outside the slice.

### Limits

These are static energies at 0 K for one molecule in each cell, with no zero-point energy or entropy. No barrier to splitting was calculated, and a search from random starts can miss the lowest site. Molecules with a spin, such as O₂, were left out, as PET-MAD has none. CO₂ was only started straight, and its lowest try stayed nearly so. Bent and bonded to the face, it might bind far more strongly. Under H₂O, split, an atom of the face moves 2.1 Å. Spin–orbit coupling is left out, though it is strong in Au.
